# Simulated properties of LiSn2Pd2Cl9, polymorph S1 (part 1 of 2)

The nominal charges in LiSn2Pd2Cl9 are Li +1, Sn +2, Pd +2 and Cl -1. A structure search gave the polymorphs and their orderings their names. “The learned potential” is the interatomic potential of that search. PET-MAD and PET-OMat are open learned potentials, and are named wherever they're used. Our DFT code, like VASP, is a plane-wave DFT code. These logs supplement a report on the compound, whose other calculations supply the inputs that aren't derived here.

S1, an ordered state, as relaxed in r²SCAN+rVV10 with no U, in fractional coordinates:
P1; a 6.299, b 6.609, c 9.771, α 79.4, β 72.0, γ 73.2
Li 0.242 0.304 0.751
Sn 0.077 0.820 0.896
Sn 0.573 0.242 0.348
Pd 0.859 0.818 0.158
Pd 0.901 0.314 0.141
Cl 0.889 0.191 0.826
Cl 0.604 0.324 0.567
Cl 0.585 0.868 0.409
Cl 0.039 0.692 0.696
Cl 0.651 0.634 0.093
Cl 0.178 0.392 0.379
Cl 0.258 0.400 0.973
Cl 0.111 0.978 0.204
Cl 0.444 0.890 0.802
Li has 5 Cl at 2.40–2.69 Å; Sn has 3 or 4 Cl at 2.34–2.74 Å; Pd has 3 Cl at 2.31–2.54 Å; Sn–Pd contacts of 2.50–2.51 Å.
By those neighbours, no two Li share an anion; no two Sn share an anion; the Pd polyhedra share corners with one another and form chains. All the bonds between cations and anions together form sheets.

A calculation below may use another cell or other axes, or relax the structure again.

## Magnetism of LiSn2Pd2Cl9, polymorph S1

The report has this polymorph's magnetic study, which fixed its Hubbard U as follows.

Our DFT code, linear response in r²SCAN+U, polymorph S1, in a first state, with U in = Pd 4.0 eV, cell repeated 2×1×1
Crystal: 28 atoms, lattice volume = 736.525 Å³
Pd (atom 10 and its equivalents): n₀ = 9.2683, χ₀ = -0.1817 eV⁻¹, χ = -0.0933 eV⁻¹, U = 5.213 eV
Pd (atom 11 and its equivalents): n₀ = 9.1966, χ₀ = -0.1752 eV⁻¹, χ = -0.0939 eV⁻¹, U = 4.942 eV

U by element, polymorph S1. The U used comes from the state before the last search, as the mean over that element's sites, and the last column is how far it moves when recalculated in that search's lowest state
element  U used (eV)  from             change (eV)
Pd       5.08         linear response  no usable value

## Elastic constants of LiSn2Pd2Cl9, polymorph S1

The elastic tensor says how hard the crystal is to deform in each way, and so whether it is mechanically stable, how stiff a polycrystal or a film of it would be, and how fast sound travels in it. It is found here by straining the cell a little, relaxing the atoms and reading the stress.

### The set-up

The calculations are in VASP, with the projector augmented-wave method, plane waves up to 600 eV and r²SCAN+rVV10. The cell has 14 atoms, and its k-mesh is 5×4×3, centred on Γ. There is no spin polarisation or spin–orbit coupling. Every distorted cell keeps that mesh and the same Fourier grids, of which the finer is 160×180×250, so that the errors of the grids cancel between cells. VASP calculates one fixed geometry at a time, which is called a point, and a quasi-Newton optimiser outside it moves the atoms between points, with a first guess at the curvatures that it corrects as it goes. The first point of a run starts from rough orbitals in PBE.

These settings move the minimum a little, so the cell was relaxed again, from where an earlier relaxation had ended, and then the atoms alone. The points' volumes were 368.26, 375.67, 367.43, 367.58, 367.58, 367.58, 367.58, 367.58, 367.58, 367.58, 367.58 and 367.58 Å³. The second is a deliberate change, which tests the stress against the energy. A soft crystal's stress depends strongly on where its atoms sit, so the limit on forces is 3 meV/Å, or 6 after eight points. A relaxation that never meets its limits ends by calculating its best geometry again. VASP's input for the last of these points was:

```
ENCUT = 600
PREC = Normal
LASPH = True
GGA_COMPAT = False
LMAXMIX = 6
LREAL = False
ISIF = 2
ALGO = Normal
EDIFF = 7e-07
NELM = 100
NELMIN = 14
NBANDS = 78
ISMEAR = 0
SIGMA = 0.03
NGXF = 160
NGYF = 180
NGZF = 250
NGX = 40
NGY = 48
NGZ = 64
AMIX = 0.4
AMIX_MAG = 0.6
BMIX_MAG = 0.3
AMIN = 0.1
METAGGA = R2SCAN
LUSE_VDW = True
IVDW_NL = 2
BPARAM = 11.95
CPARAM = 0.0093
```

At the first point the electrons settled in these cycles, whose columns are the step, the energy in eV, its change, the change of the band energy, the number of evaluations, and the residuals of the orbitals and of the density:

```
DAV:   1    -0.161887613522E+03   -0.16189E+03   -0.31490E+00  8920   0.160E+01    0.302E+00
DAV:   2    -0.161870705468E+03    0.16908E-01   -0.30525E-01  9368   0.791E+00    0.183E+00
DAV:   3    -0.161873416853E+03   -0.27114E-02   -0.75531E-02  9504   0.345E+00    0.979E-01
DAV:   4    -0.161876051927E+03   -0.26351E-02   -0.22216E-02  9408   0.152E+00    0.349E-01
DAV:   5    -0.161875955681E+03    0.96246E-04   -0.30693E-03  9280   0.558E-01    0.182E-01
DAV:   6    -0.161875821512E+03    0.13417E-03   -0.75932E-04  9528   0.225E-01    0.100E-01
DAV:   7    -0.161875797994E+03    0.23518E-04   -0.19796E-04  9232   0.109E-01    0.349E-02
DAV:   8    -0.161875762864E+03    0.35130E-04   -0.27621E-05  9008   0.494E-02    0.160E-02
DAV:   9    -0.161875758721E+03    0.41426E-05   -0.49616E-06  6816   0.207E-02    0.680E-03
DAV:  10    -0.161875758441E+03    0.28097E-06   -0.90059E-07  4048   0.176E-02
```

For each point the next listing has VASP's last cycle, its energy in eV and its stress, and then the largest force. The stress is in kbar, in the order xx, yy, zz, xy, yz, zx, and is positive in compression. Below, stresses are multiplied by −0.1, to be in GPa and positive in tension, and are put in the order xx, yy, zz, yz, xz, xy.

```
point 1
DAV:  10    -0.161875758441E+03    0.28097E-06   -0.90059E-07  4048   0.176E-02
   1 F= -.16187576E+03 E0= -.16187576E+03  d E =-.131645E-14
  in kB      -1.38224    -1.45209    -1.47485    -0.02133    -0.01123     0.04183
  largest force 13.8 meV/Å
point 2
DAV:  13    -0.161870152247E+03    0.26732E-06   -0.78092E-07  3488   0.149E-02
   1 F= -.16187015E+03 E0= -.16187015E+03  d E =-.147943E-92
  in kB      -3.46016    -3.70852    -3.59673    -0.06673    -0.07543     0.12251
  largest force 17.6 meV/Å
point 3
DAV:  12    -0.161875749271E+03   -0.33964E-06   -0.67730E-07  3592   0.202E-02
   1 F= -.16187575E+03 E0= -.16187575E+03  d E =-.892185E-12
  in kB      -1.29742    -1.27928    -1.29972    -0.00505    -0.01644     0.02457
  largest force 16.2 meV/Å
point 4
DAV:   9    -0.161875850847E+03   -0.49013E-06   -0.59552E-06  6720   0.200E-02
   1 F= -.16187585E+03 E0= -.16187585E+03  d E =-.619508E-12
  in kB      -1.35929    -1.31838    -1.28236    -0.00366    -0.01080     0.00573
  largest force 11.9 meV/Å
point 5
DAV:   5    -0.161875851336E+03    0.44984E-08   -0.12156E-07  3208   0.895E-03
   1 F= -.16187585E+03 E0= -.16187585E+03  d E =-.656815E-12
  in kB      -1.34805    -1.30341    -1.27232    -0.00648    -0.01359     0.00605
  largest force 13.1 meV/Å
point 6
DAV:   8    -0.161875747186E+03   -0.38971E-06   -0.23987E-06  5096   0.180E-02
   1 F= -.16187575E+03 E0= -.16187575E+03  d E =-.148015E-11
  in kB      -1.24819    -1.19809    -1.20918    -0.01855    -0.00131    -0.00392
  largest force 16.5 meV/Å
point 7
DAV:   8    -0.161875905218E+03   -0.12884E-06   -0.58175E-07  3336   0.103E-02
   1 F= -.16187591E+03 E0= -.16187591E+03  d E =-.882835E-12
  in kB      -1.29164    -1.22688    -1.18613    -0.00830    -0.02710    -0.00401
  largest force 4.6 meV/Å
point 8
DAV:   8    -0.161875887834E+03    0.46732E-06   -0.24281E-06  4072   0.178E-02
   1 F= -.16187589E+03 E0= -.16187589E+03  d E =-.104536E-11
  in kB      -1.25768    -1.22572    -1.19030     0.01533     0.00590    -0.00042
  largest force 5.7 meV/Å
point 9
DAV:  14    -0.161875907749E+03   -0.43816E-07   -0.68570E-08  3128   0.583E-03
   1 F= -.16187591E+03 E0= -.16187591E+03  d E =-.893580E-12
  in kB      -1.28643    -1.23383    -1.19799     0.01041    -0.01170    -0.00246
  largest force 4.6 meV/Å
point 10
DAV:  14    -0.161875897129E+03   -0.82728E-07   -0.76994E-08  3224   0.826E-03
   1 F= -.16187590E+03 E0= -.16187590E+03  d E =-.843097E-12
  in kB      -1.31043    -1.25390    -1.24654    -0.01957     0.00282    -0.01364
  largest force 9.7 meV/Å
point 11
DAV:  14    -0.161875907419E+03    0.69955E-07   -0.43952E-08  3008   0.575E-03
   1 F= -.16187591E+03 E0= -.16187591E+03  d E =-.852379E-12
  in kB      -1.28511    -1.23676    -1.20899    -0.01294    -0.00326    -0.00846
  largest force 2.4 meV/Å
point 12
DAV:  14    -0.161875907358E+03   -0.87311E-09   -0.92564E-09  2840   0.247E-03
   1 F= -.16187591E+03 E0= -.16187591E+03  d E =-.851595E-12
  in kB      -1.28488    -1.23767    -1.20815    -0.01232    -0.00367    -0.00882
  largest force 2.3 meV/Å
```

The last point's cell, and its atoms' positions in Å and forces in eV/Å, follow. The atoms are in the order 1 Li, 9 Cl, 2 Pd and 2 Sn.

```
  volume of cell :      367.58
      direct lattice vectors                 reciprocal lattice vectors
     6.293784395 -0.006438091  0.001813062     0.158851415 -0.047935041 -0.046974966
     1.906940243  6.320858715 -0.001500076     0.000166499  0.158152232 -0.016387104
     3.019563950  0.953977952  9.237538110    -0.000031151  0.000035090  0.108260510

 POSITION                                       TOTAL-FORCE (eV/Angst)
 -----------------------------------------------------------------------------------
      4.37263      2.63579      6.94213        -0.000616     -0.000336      0.000358
      8.45975      1.99033      7.63394        -0.000308     -0.000093      0.000007
      6.13765      2.58274      5.23643        -0.000034     -0.000655      0.000166
      6.56209      5.86944      3.78006         0.000072      0.000120      0.000072
      3.67499      5.03391      6.42647        -0.000011      0.000384      0.000092
      5.58207      4.08813      0.85022         0.000112      0.000006      0.000306
      3.00969      2.84117      3.50641        -0.000059      0.000099      0.000728
      5.33094      3.45687      8.98885        -0.000111      0.000250      0.000223
      3.17682      6.37426      1.88627         0.000380     -0.000447     -0.000385
      6.92154      6.39340      7.40989         0.000181     -0.001133      0.000344
      7.43600      5.32007      1.46191         0.000114      0.000532      0.000088
      6.69432      2.11492      1.30422        -0.000083      0.001033     -0.002014
      4.75932      6.03673      8.27734         0.000482      0.000009     -0.000525
      5.11452      1.85815      3.21770        -0.000119      0.000230      0.000540
 -----------------------------------------------------------------------------------
    total drift:                               -0.003432     -0.000568     -0.008963
```

This is the unstrained structure of polymorph S1. Reduced by its symmetry, with the conventional cell in Å and degrees and one atom of each site, it is:

```
P1; a 6.294, b 6.602, c 9.765, α 79.5, β 72.0, γ 73.3
Li 0.242 0.304 0.752
Sn 0.078 0.820 0.896
Sn 0.572 0.242 0.348
Pd 0.858 0.819 0.158
Pd 0.901 0.314 0.141
Cl 0.890 0.191 0.826
Cl 0.605 0.324 0.567
Cl 0.583 0.867 0.409
Cl 0.041 0.691 0.696
Cl 0.651 0.634 0.092
Cl 0.177 0.392 0.380
Cl 0.259 0.400 0.973
Cl 0.110 0.978 0.204
Cl 0.445 0.891 0.802
Li has 5 Cl at 2.40–2.68 Å; Sn has 3 or 4 Cl at 2.34–2.74 Å; Pd has 3 Cl at 2.31–2.54 Å; Sn–Pd contacts of 2.49–2.50 Å.
```

Tensors and directions refer to the frame that has x along a and y in the plane of a and b. In it the conventional cell's vectors, in Å, are:

```
a = 6.2938 -0.0064 0.0018
b = 1.9069 6.3209 -0.0015
c = 3.0196 0.9540 9.2375
```

### The strained cells

Hooke's law in Voigt's notation is σ = C ε, where the indices 1 to 6 stand for xx, yy, zz, yz, xz and xy, and a shear is the engineering strain, twice the tensor's entry. The symmetry of this cell leaves 21 independent constants. Each strain gives six stresses, and 6 strains fix them all. Each is taken with both signs, and half the difference of the two stresses is used, which cancels the stress at rest and the term of second order. In each run the first point has the atoms carried along by the strain, and the later ones relax them at a fixed cell. The last geometry is calculated again, from its own orbitals, since the stress settles later than the energy. The forces' change between such repeats is their noise, and can take them a little over the limit.

Strain 1 is ε₁ = 1%.

```
point 1
DAV:  12    -0.161865163549E+03    0.25090E-06   -0.39164E-07  3560   0.129E-02
   1 F= -.16186516E+03 E0= -.16186516E+03  d E =-.164366E-26
  in kB     -10.68552    -4.57678    -4.35387    -0.22981    -0.23239     0.99223
  largest force 230.4 meV/Å
point 2
DAV:  10    -0.161873927057E+03    0.66086E-07   -0.39348E-07  3576   0.108E-02
   1 F= -.16187393E+03 E0= -.16187393E+03  d E =-.905030E-92
  in kB      -2.33290    -1.85737    -1.96120     0.22772     0.09131     0.12248
  largest force 20.8 meV/Å
point 3
DAV:  11    -0.161873863630E+03    0.77087E-07   -0.21997E-06  4296   0.181E-02
   1 F= -.16187386E+03 E0= -.16187386E+03  d E =-.460324E-24
  in kB      -2.81004    -1.95526    -1.86708     0.21161     0.03515     0.17092
  largest force 20.9 meV/Å
point 4
DAV:  10    -0.161874122335E+03    0.32148E-06   -0.37651E-06  4792   0.233E-02
   1 F= -.16187412E+03 E0= -.16187412E+03  d E =-.342772E-23
  in kB      -3.02004    -2.05628    -2.00802     0.19255     0.05420     0.14875
  largest force 14.0 meV/Å
point 5
DAV:  14    -0.161873939245E+03   -0.12631E-06   -0.15722E-06  3832   0.172E-02
   1 F= -.16187394E+03 E0= -.16187394E+03  d E =-.983720E-24
  in kB      -3.64761    -2.22678    -1.98049     0.14122     0.00176     0.19414
  largest force 27.9 meV/Å
point 6
DAV:  14    -0.161874123009E+03   -0.16080E-08   -0.75697E-08  3216   0.624E-03
   1 F= -.16187412E+03 E0= -.16187412E+03  d E =-.287265E-23
  in kB      -3.09768    -2.07458    -1.97329     0.17438     0.03624     0.16019
  largest force 14.9 meV/Å
point 7
DAV:  14    -0.161874128361E+03    0.10539E-06   -0.63618E-07  3248   0.148E-02
   1 F= -.16187413E+03 E0= -.16187413E+03  d E =-.359625E-23
  in kB      -3.05075    -2.06413    -2.02807     0.18648     0.08992     0.20428
  largest force 15.7 meV/Å
point 8
DAV:  14    -0.161873853197E+03   -0.31543E-07   -0.52566E-07  3440   0.124E-02
   1 F= -.16187385E+03 E0= -.16187385E+03  d E =-.456441E-23
  in kB      -2.87374    -2.00003    -2.11494     0.21014     0.19974     0.26291
  largest force 20.6 meV/Å
point 9
DAV:  14    -0.161874105749E+03    0.32032E-08   -0.22360E-07  3208   0.104E-02
   1 F= -.16187411E+03 E0= -.16187411E+03  d E =-.383387E-23
  in kB      -2.90489    -2.02404    -2.04576     0.19602     0.12002     0.20442
  largest force 29.5 meV/Å
point 10
DAV:  14    -0.161874128186E+03   -0.36578E-07   -0.20024E-07  3184   0.106E-02
   1 F= -.16187413E+03 E0= -.16187413E+03  d E =-.400340E-23
  in kB      -2.90807    -2.01896    -2.01952     0.19387     0.10995     0.19438
  largest force 4.9 meV/Å
point 11
DAV:  14    -0.161874114601E+03   -0.53946E-07   -0.20664E-07  3184   0.110E-02
   1 F= -.16187411E+03 E0= -.16187411E+03  d E =-.560035E-23
  in kB      -3.07437    -2.09956    -2.03491     0.17904     0.07322     0.20373
  largest force 8.3 meV/Å
point 12
DAV:  14    -0.161874131751E+03    0.65411E-08   -0.10960E-07  3200   0.842E-03
   1 F= -.16187413E+03 E0= -.16187413E+03  d E =-.427366E-23
  in kB      -2.92644    -2.04819    -2.02162     0.18246     0.07388     0.18020
  largest force 4.6 meV/Å
point 13
DAV:  14    -0.161874131817E+03   -0.18335E-08   -0.18353E-08  2840   0.394E-03
   1 F= -.16187413E+03 E0= -.16187413E+03  d E =-.429888E-23
  in kB      -2.92024    -2.04204    -2.01718     0.18192     0.07401     0.18006
  largest force 5.4 meV/Å
```

The last point's cell, positions and forces are:

```
  volume of cell :      371.26
      direct lattice vectors                 reciprocal lattice vectors
     6.356722200 -0.006438100  0.001813100     0.157278630 -0.047935041 -0.046974966
     1.926009600  6.320858700 -0.001500100     0.000164851  0.158152232 -0.016387105
     3.049759600  0.953978000  9.237538100    -0.000030843  0.000035091  0.108260510

 POSITION                                       TOTAL-FORCE (eV/Angst)
 -----------------------------------------------------------------------------------
      4.41164      2.63656      6.94206         0.000901      0.001536     -0.001418
      8.55578      1.99166      7.62879        -0.001384     -0.000210     -0.000406
      6.18992      2.58357      5.24178        -0.001032     -0.001034      0.001343
      6.64025      5.87182      3.77769         0.001040     -0.000297      0.000453
      3.70827      5.03619      6.43231        -0.000153      0.000168     -0.001100
      5.65392      4.09618      0.85167        -0.000122     -0.001489      0.000089
      3.06208      2.83296      3.49812        -0.002027     -0.001911      0.000047
      5.36668      3.45356      8.99191         0.000682     -0.000294     -0.000090
      3.19270      6.37352      1.88483         0.002159      0.000512      0.000537
      6.97096      6.38032      7.41102         0.002049     -0.000796     -0.000919
      7.51321      5.32223      1.46115        -0.001168      0.000562     -0.003398
      6.75986      2.11795      1.30646        -0.001008      0.003984      0.003469
      4.80550      6.03761      8.27664        -0.001317      0.000312      0.002439
      5.17389      1.86174      3.21742         0.001380     -0.001044     -0.001047
 -----------------------------------------------------------------------------------
    total drift:                                0.000030      0.003152     -0.005727
```

Strain 1 reversed is ε₁ = −1%.

```
point 1
DAV:  10    -0.161864232868E+03    0.55577E-06   -0.10169E-06  4056   0.215E-02
   1 F= -.16186423E+03 E0= -.16186423E+03  d E =-.199208E-24
  in kB       8.79401     2.28892     2.11951     0.26641     0.26673    -1.14032
  largest force 251.9 meV/Å
point 2
DAV:  10    -0.161873471461E+03   -0.46234E-06   -0.47549E-07  3592   0.124E-02
   1 F= -.16187347E+03 E0= -.16187347E+03  d E =-.119695E-17
  in kB       0.60243    -0.49548    -0.39769    -0.19406    -0.06390    -0.23683
  largest force 7.8 meV/Å
point 3
DAV:  10    -0.161873484211E+03   -0.11094E-06   -0.13085E-06  3840   0.166E-02
   1 F= -.16187348E+03 E0= -.16187348E+03  d E =-.386683E-15
  in kB       0.67493    -0.29698    -0.27403    -0.18799    -0.10714    -0.24312
  largest force 9.3 meV/Å
point 4
DAV:   9    -0.161873515693E+03   -0.17998E-06   -0.81471E-07  3224   0.165E-02
   1 F= -.16187352E+03 E0= -.16187352E+03  d E =-.111232E-14
  in kB       0.68536    -0.31436    -0.27955    -0.20401    -0.08729    -0.22505
  largest force 6.4 meV/Å
point 5
DAV:  14    -0.161873514002E+03   -0.98889E-07   -0.55289E-07  3208   0.119E-02
   1 F= -.16187351E+03 E0= -.16187351E+03  d E =-.175545E-14
  in kB       0.66986    -0.32570    -0.29760    -0.21090    -0.09167    -0.23992
  largest force 15.0 meV/Å
point 6
DAV:  14    -0.161873513777E+03    0.18243E-07   -0.13565E-07  3224   0.101E-02
   1 F= -.16187351E+03 E0= -.16187351E+03  d E =-.199124E-14
  in kB       0.65396    -0.31496    -0.29525    -0.19321    -0.10556    -0.21521
  largest force 8.7 meV/Å
point 7
DAV:  14    -0.161873448567E+03   -0.70746E-07   -0.19353E-07  3224   0.108E-02
   1 F= -.16187345E+03 E0= -.16187345E+03  d E =-.238568E-14
  in kB       0.65391    -0.28925    -0.33089    -0.19429    -0.04230    -0.19484
  largest force 17.5 meV/Å
point 8
DAV:  14    -0.161873522256E+03    0.16142E-07   -0.12508E-07  3224   0.747E-03
   1 F= -.16187352E+03 E0= -.16187352E+03  d E =-.171292E-14
  in kB       0.66344    -0.29853    -0.30393    -0.20089    -0.08004    -0.20556
  largest force 6.2 meV/Å
point 9
DAV:  14    -0.161873480203E+03   -0.48314E-07   -0.46836E-07  3224   0.154E-02
   1 F= -.16187348E+03 E0= -.16187348E+03  d E =-.161200E-14
  in kB       0.64068    -0.31401    -0.33222    -0.19222    -0.02186    -0.20191
  largest force 19.9 meV/Å
point 10
DAV:  14    -0.161873514296E+03    0.16552E-06   -0.32466E-07  3176   0.133E-02
   1 F= -.16187351E+03 E0= -.16187351E+03  d E =-.207210E-14
  in kB       0.65325    -0.30114    -0.30445    -0.19485    -0.06436    -0.20446
  largest force 5.2 meV/Å
point 11
DAV:  14    -0.161873514391E+03   -0.63465E-08   -0.53156E-08  2776   0.502E-03
   1 F= -.16187351E+03 E0= -.16187351E+03  d E =-.206713E-14
  in kB       0.65617    -0.29971    -0.30378    -0.19558    -0.06503    -0.20435
  largest force 6.2 meV/Å
```

The last point's cell, positions and forces are:

```
  volume of cell :      363.90
      direct lattice vectors                 reciprocal lattice vectors
     6.230846600 -0.006438100  0.001813100     0.160455974 -0.047935040 -0.046974967
     1.887870800  6.320858700 -0.001500100     0.000168181  0.158152232 -0.016387105
     2.989368400  0.953978000  9.237538100    -0.000031466  0.000035091  0.108260510

 POSITION                                       TOTAL-FORCE (eV/Angst)
 -----------------------------------------------------------------------------------
      4.33687      2.63671      6.94596         0.000041     -0.004302      0.001267
      8.36520      1.98892      7.63830         0.000027     -0.000298     -0.000728
      6.08415      2.58177      5.23066        -0.000303      0.000092     -0.000389
      6.48247      5.86786      3.78237        -0.000324     -0.000299     -0.000350
      3.64104      5.03063      6.42164         0.000198     -0.000689     -0.000140
      5.51022      4.07933      0.84922        -0.000415     -0.000756     -0.000467
      2.95865      2.85416      3.51158         0.000019      0.000176     -0.000404
      5.29540      3.45997      8.98695         0.000610     -0.000181      0.000709
      3.16068      6.37392      1.88650        -0.000545     -0.000592     -0.000084
      6.87142      6.40469      7.40916        -0.000211     -0.000058     -0.000217
      7.35881      5.31654      1.46321        -0.002478      0.003673     -0.002343
      6.62818      2.11041      1.30090         0.003082      0.004500      0.003050
      4.71253      6.03587      8.27824         0.000055      0.000328     -0.000314
      5.05438      1.85510      3.21714         0.000245     -0.001593      0.000409
 -----------------------------------------------------------------------------------
    total drift:                                0.002989      0.001387      0.000891
```

Strain 2 is ε₂ = 1%.

```
point 1
DAV:  10    -0.161865773384E+03   -0.75132E-07   -0.96165E-07  3936   0.233E-02
   1 F= -.16186577E+03 E0= -.16186577E+03  d E =-.176967E-37
  in kB      -4.62434   -10.06672    -3.73807     0.60032     0.94563    -0.54954
  largest force 182.7 meV/Å
point 2
DAV:  10    -0.161873679308E+03   -0.39907E-06   -0.33387E-06  5728   0.210E-02
   1 F= -.16187368E+03 E0= -.16187368E+03  d E =-.998950E-20
  in kB      -1.98345    -2.95701    -1.97642    -0.32107    -0.12268     0.15707
  largest force 16.6 meV/Å
point 3
DAV:  10    -0.161873722182E+03    0.24872E-06   -0.29714E-07  3224   0.830E-03
   1 F= -.16187372E+03 E0= -.16187372E+03  d E =-.964560E-16
  in kB      -2.03321    -3.21390    -1.92207    -0.21527     0.00197     0.11109
  largest force 11.1 meV/Å
point 4
DAV:   8    -0.161873758442E+03   -0.58495E-06   -0.61049E-06  5344   0.241E-02
   1 F= -.16187376E+03 E0= -.16187376E+03  d E =-.559572E-15
  in kB      -2.13903    -3.46800    -1.89372    -0.10521    -0.02167     0.08489
  largest force 10.4 meV/Å
point 5
DAV:  14    -0.161873776576E+03    0.13247E-06   -0.22715E-07  3224   0.113E-02
   1 F= -.16187378E+03 E0= -.16187378E+03  d E =-.294622E-14
  in kB      -2.04951    -3.24553    -1.90551    -0.18758    -0.04846     0.10473
  largest force 5.3 meV/Å
point 6
DAV:  14    -0.161873769084E+03   -0.50513E-07   -0.95075E-08  3224   0.738E-03
   1 F= -.16187377E+03 E0= -.16187377E+03  d E =-.411704E-14
  in kB      -2.01511    -3.07072    -1.88791    -0.23188    -0.06581     0.13258
  largest force 6.6 meV/Å
point 7
DAV:  14    -0.161873776927E+03   -0.20458E-07   -0.64832E-08  3224   0.645E-03
   1 F= -.16187378E+03 E0= -.16187378E+03  d E =-.316020E-14
  in kB      -2.07317    -3.22049    -1.88258    -0.17849    -0.03839     0.10888
  largest force 3.8 meV/Å
point 8
DAV:  14    -0.161873785324E+03   -0.44603E-07   -0.10157E-07  3168   0.803E-03
   1 F= -.16187379E+03 E0= -.16187379E+03  d E =-.317460E-14
  in kB      -2.06139    -3.26152    -1.88663    -0.17359    -0.04755     0.11267
  largest force 10.3 meV/Å
point 9
DAV:  14    -0.161873777002E+03    0.77278E-07   -0.29318E-07  3152   0.124E-02
   1 F= -.16187378E+03 E0= -.16187378E+03  d E =-.391213E-14
  in kB      -2.05589    -3.20338    -1.90517    -0.19243    -0.05788     0.11149
  largest force 3.7 meV/Å
point 10
DAV:  14    -0.161873777154E+03   -0.39054E-08   -0.33911E-08  2816   0.411E-03
   1 F= -.16187378E+03 E0= -.16187378E+03  d E =-.390535E-14
  in kB      -2.05435    -3.20236    -1.90423    -0.19253    -0.05854     0.11203
  largest force 3.6 meV/Å
```

The last point's cell, positions and forces are:

```
  volume of cell :      371.26
      direct lattice vectors                 reciprocal lattice vectors
     6.293784400 -0.006502500  0.001813100     0.158851415 -0.047460436 -0.046974966
     1.906940200  6.384067300 -0.001500100     0.000166500  0.156586368 -0.016387105
     3.019564000  0.963517800  9.237538100    -0.000031152  0.000034744  0.108260510

 POSITION                                       TOTAL-FORCE (eV/Angst)
 -----------------------------------------------------------------------------------
      4.36833      2.66143      6.96040         0.001316     -0.000776      0.003247
      8.46217      1.98359      7.63009         0.000899      0.000644     -0.000045
      6.12308      2.61056      5.23792         0.001259     -0.001007      0.000407
      6.56346      5.95008      3.77008        -0.000466     -0.001409     -0.000508
      3.67713      5.07484      6.43435         0.000514      0.000033     -0.000594
      5.59216      4.12333      0.86761        -0.001207      0.000795     -0.000571
      3.00464      2.86033      3.49609        -0.000066     -0.000589      0.000422
      5.33192      3.50147      8.99286         0.000318      0.000558     -0.000218
      3.16967      6.45377      1.86417        -0.000589     -0.001126     -0.000457
      6.92772      6.45480      7.41497        -0.000110      0.000478      0.000205
      7.43913      5.37520      1.45861        -0.001140      0.001741     -0.000672
      6.69639      2.14165      1.30416        -0.001217      0.000854      0.000110
      4.76443      6.09168      8.27560        -0.000173     -0.000190     -0.000352
      5.11212      1.87911      3.21491         0.000661     -0.000006     -0.000975
 -----------------------------------------------------------------------------------
    total drift:                               -0.004055     -0.006160      0.008784
```

Strain 2 reversed is ε₂ = −1%.

```
point 1
DAV:  12    -0.161864745376E+03    0.20324E-07   -0.59558E-07  3648   0.185E-02
   1 F= -.16186475E+03 E0= -.16186475E+03  d E =-.847106E-19
  in kB       2.26546     8.38039     1.43975    -0.74774    -1.13537     0.58487
  largest force 205.8 meV/Å
point 2
DAV:  10    -0.161872853722E+03   -0.55876E-06   -0.33495E-06  5608   0.184E-02
   1 F= -.16187285E+03 E0= -.16187285E+03  d E =-.389182E-15
  in kB      -0.60250     0.87515    -0.59077     0.23219    -0.11069    -0.12579
  largest force 17.4 meV/Å
point 3
DAV:   8    -0.161872855783E+03    0.53494E-06   -0.26567E-06  5088   0.252E-02
   1 F= -.16187286E+03 E0= -.16187286E+03  d E =-.204598E-13
  in kB      -0.46093     0.88622    -0.36986     0.31079    -0.03678    -0.12342
  largest force 16.2 meV/Å
point 4
DAV:   9    -0.161872921463E+03   -0.10056E-06   -0.47375E-07  3224   0.141E-02
   1 F= -.16187292E+03 E0= -.16187292E+03  d E =-.192976E-92
  in kB      -0.37655     1.00507    -0.33930     0.29846    -0.00861    -0.12857
  largest force 8.0 meV/Å
point 5
DAV:  14    -0.161872921536E+03   -0.57442E-07   -0.25665E-07  3216   0.118E-02
   1 F= -.16187292E+03 E0= -.16187292E+03  d E =-.325322E-23
  in kB      -0.38136     1.06591    -0.33625     0.25343    -0.07364    -0.09410
  largest force 11.4 meV/Å
point 6
DAV:  14    -0.161872508483E+03   -0.90437E-07   -0.47130E-07  3216   0.172E-02
   1 F= -.16187251E+03 E0= -.16187251E+03  d E =-.123752E-23
  in kB      -0.44948     1.07041    -0.36611     0.18134    -0.19128     0.00400
  largest force 16.3 meV/Å
point 7
DAV:  14    -0.161872895125E+03   -0.10039E-06   -0.76354E-07  3448   0.163E-02
   1 F= -.16187290E+03 E0= -.16187290E+03  d E =-.228990E-23
  in kB      -0.41143     1.02920    -0.33136     0.24312    -0.09783    -0.07484
  largest force 25.0 meV/Å
point 8
DAV:  14    -0.161872914655E+03   -0.17459E-07   -0.17481E-07  3216   0.857E-03
   1 F= -.16187291E+03 E0= -.16187291E+03  d E =-.196352E-23
  in kB      -0.41842     1.02470    -0.33676     0.25765    -0.09976    -0.10222
  largest force 8.7 meV/Å
point 9
DAV:  14    -0.161872903520E+03    0.41871E-07   -0.21815E-07  3224   0.113E-02
   1 F= -.16187290E+03 E0= -.16187290E+03  d E =-.339223E-23
  in kB      -0.40777     1.02399    -0.36788     0.26387    -0.03346    -0.08776
  largest force 8.3 meV/Å
point 10
DAV:  14    -0.161872935534E+03   -0.87202E-08   -0.25944E-07  3208   0.108E-02
   1 F= -.16187294E+03 E0= -.16187294E+03  d E =-.235663E-23
  in kB      -0.39418     1.04521    -0.33574     0.25866    -0.08576    -0.09966
  largest force 15.8 meV/Å
point 11
DAV:  14    -0.161872933903E+03   -0.26715E-07   -0.11303E-07  3200   0.914E-03
   1 F= -.16187293E+03 E0= -.16187293E+03  d E =-.260430E-23
  in kB      -0.44170     1.00167    -0.35391     0.26211    -0.06324    -0.09016
  largest force 6.0 meV/Å
point 12
DAV:  15    -0.161872933436E+03    0.21794E-06   -0.15227E-07  3216   0.969E-03
   1 F= -.16187293E+03 E0= -.16187293E+03  d E =-.508143E-35
  in kB      -0.42576     1.01726    -0.33894     0.26169    -0.06045    -0.08791
  largest force 4.9 meV/Å
point 13
DAV:  14    -0.161872911015E+03   -0.29126E-07   -0.38161E-07  3200   0.156E-02
   1 F= -.16187291E+03 E0= -.16187291E+03  d E =-.221117E-12
  in kB      -0.37606     1.04571    -0.35583     0.27071    -0.03270    -0.13458
  largest force 18.5 meV/Å
point 14
DAV:  14    -0.161872943550E+03   -0.78162E-08   -0.30169E-07  3224   0.130E-02
   1 F= -.16187294E+03 E0= -.16187294E+03  d E =-.386964E-24
  in kB      -0.38688     1.04909    -0.32241     0.27052    -0.06550    -0.10531
  largest force 5.3 meV/Å
point 15
DAV:  14    -0.161872874005E+03   -0.23183E-07   -0.20836E-07  3224   0.125E-02
   1 F= -.16187287E+03 E0= -.16187287E+03  d E =-.103842E-23
  in kB      -0.37283     1.05644    -0.29925     0.26915    -0.07755    -0.12236
  largest force 17.1 meV/Å
point 16
DAV:  14    -0.161872948838E+03    0.34179E-08   -0.22665E-07  3208   0.104E-02
   1 F= -.16187295E+03 E0= -.16187295E+03  d E =-.241658E-23
  in kB      -0.39993     1.02365    -0.34070     0.27537    -0.06332    -0.11231
  largest force 9.4 meV/Å
point 17
DAV:  14    -0.161872930611E+03   -0.11732E-08   -0.12653E-07  3208   0.829E-03
   1 F= -.16187293E+03 E0= -.16187293E+03  d E =-.225009E-23
  in kB      -0.39004     1.03469    -0.31339     0.28982    -0.07660    -0.11003
  largest force 22.1 meV/Å
point 18
DAV:  14    -0.161872946062E+03   -0.12273E-06   -0.22978E-07  3120   0.113E-02
   1 F= -.16187295E+03 E0= -.16187295E+03  d E =-.212879E-23
  in kB      -0.39775     1.04115    -0.33079     0.28395    -0.05778    -0.10664
  largest force 4.8 meV/Å
point 19
DAV:  14    -0.161872946144E+03   -0.14152E-07   -0.35825E-08  2872   0.410E-03
   1 F= -.16187295E+03 E0= -.16187295E+03  d E =-.214175E-23
  in kB      -0.39713     1.04476    -0.32864     0.28212    -0.05720    -0.10757
  largest force 4.5 meV/Å
```

The last point's cell, positions and forces are:

```
  volume of cell :      363.90
      direct lattice vectors                 reciprocal lattice vectors
     6.293784400 -0.006373700  0.001813100     0.158851415 -0.048419233 -0.046974966
     1.906940200  6.257650100 -0.001500100     0.000166499  0.159749730 -0.016387104
     3.019564000  0.944438200  9.237538100    -0.000031152  0.000035446  0.108260510

 POSITION                                       TOTAL-FORCE (eV/Angst)
 -----------------------------------------------------------------------------------
      4.37923      2.60233      6.93869        -0.003542     -0.000646     -0.002586
      8.45656      1.99477      7.63389        -0.000729     -0.000994      0.000917
      6.14767      2.55495      5.23641         0.000087     -0.000302      0.000544
      6.55980      5.79163      3.78625         0.000221      0.000887     -0.000057
      3.67370      4.98831      6.41936        -0.000365      0.000426     -0.000245
      5.57326      4.05503      0.83109        -0.000337      0.000392      0.000104
      3.01254      2.82485      3.51286         0.000351      0.000255      0.000432
      5.33357      3.41262      8.98894        -0.000933     -0.001090     -0.001437
      3.18386      6.29711      1.90677        -0.000203      0.000647     -0.000165
      6.91574      6.32823      7.40234         0.000043     -0.000198     -0.000473
      7.43343      5.26730      1.46304         0.004404      0.000742      0.000889
      6.69349      2.09114      1.30514         0.002013     -0.001091      0.002188
      4.75419      5.98068      8.27734        -0.000992      0.001128      0.000150
      5.11530      1.84097      3.21973        -0.000020     -0.000156     -0.000262
 -----------------------------------------------------------------------------------
    total drift:                               -0.003850     -0.000587      0.003399
```

Strain 3 is ε₃ = 1%.

```
point 1
DAV:  12    -0.161866454466E+03    0.32433E-06   -0.36573E-07  3504   0.132E-02
   1 F= -.16186645E+03 E0= -.16186645E+03  d E =-.173294E-14
  in kB      -4.41764    -3.75892    -9.59118    -0.64105    -0.81190     0.51733
  largest force 171.2 meV/Å
point 2
DAV:  14    -0.161873783496E+03    0.21529E-06   -0.62120E-07  3312   0.143E-02
   1 F= -.16187378E+03 E0= -.16187378E+03  d E =-.400372E-11
  in kB      -2.03163    -1.86782    -2.96068     0.01093    -0.26428     0.36073
  largest force 13.2 meV/Å
point 3
DAV:  11    -0.161873825686E+03   -0.41755E-06   -0.71400E-07  3216   0.187E-02
   1 F= -.16187383E+03 E0= -.16187383E+03  d E =-.860125E-11
  in kB      -2.17286    -1.91679    -3.30741    -0.00653    -0.17828     0.42996
  largest force 12.8 meV/Å
point 4
DAV:  11    -0.161873855211E+03    0.14970E-07   -0.23266E-06  4488   0.189E-02
   1 F= -.16187386E+03 E0= -.16187386E+03  d E =-.805402E-11
  in kB      -2.17125    -1.89926    -3.30322     0.01395    -0.25480     0.40966
  largest force 14.2 meV/Å
point 5
DAV:  14    -0.161873828831E+03   -0.70886E-08   -0.18386E-07  3216   0.898E-03
   1 F= -.16187383E+03 E0= -.16187383E+03  d E =-.113922E-10
  in kB      -2.09733    -1.85299    -3.15491     0.02831    -0.25961     0.37255
  largest force 6.3 meV/Å
point 6
DAV:  14    -0.161873839773E+03    0.46288E-07   -0.17161E-07  3192   0.106E-02
   1 F= -.16187384E+03 E0= -.16187384E+03  d E =-.794280E-11
  in kB      -2.11185    -1.82880    -3.08956     0.00464    -0.22507     0.39800
  largest force 9.4 meV/Å
point 7
DAV:  14    -0.161873559659E+03   -0.68230E-07   -0.68984E-07  3248   0.191E-02
   1 F= -.16187356E+03 E0= -.16187356E+03  d E =-.381221E-11
  in kB      -2.17163    -1.91897    -3.14390    -0.01775    -0.20284     0.44605
  largest force 18.6 meV/Å
point 8
DAV:  15    -0.161873829881E+03   -0.67190E-07   -0.44611E-07  3216   0.139E-02
   1 F= -.16187383E+03 E0= -.16187383E+03  d E =-.621586E-11
  in kB      -2.15204    -1.88956    -3.19918    -0.01210    -0.23295     0.42113
  largest force 18.0 meV/Å
point 9
DAV:  14    -0.161873864726E+03    0.22195E-06   -0.29767E-07  3224   0.118E-02
   1 F= -.16187386E+03 E0= -.16187386E+03  d E =-.732857E-11
  in kB      -2.17551    -1.89146    -3.27453     0.00161    -0.24196     0.41924
  largest force 5.5 meV/Å
point 10
DAV:  14    -0.161873861840E+03   -0.69987E-07   -0.27626E-07  3224   0.114E-02
   1 F= -.16187386E+03 E0= -.16187386E+03  d E =-.783651E-11
  in kB      -2.12971    -1.84059    -3.11364     0.01756    -0.22802     0.40424
  largest force 7.3 meV/Å
point 11
DAV:  14    -0.161873847350E+03   -0.17581E-07   -0.29220E-07  3208   0.160E-02
   1 F= -.16187385E+03 E0= -.16187385E+03  d E =-.749508E-11
  in kB      -2.08554    -1.83756    -3.02279     0.02212    -0.22355     0.35574
  largest force 5.1 meV/Å
point 12
DAV:  14    -0.161873480643E+03   -0.11401E-07   -0.31133E-07  3224   0.133E-02
   1 F= -.16187348E+03 E0= -.16187348E+03  d E =-.990865E-11
  in kB      -2.03541    -1.85072    -3.01426     0.06450    -0.23024     0.25715
  largest force 20.8 meV/Å
point 13
DAV:  14    -0.161873840451E+03   -0.32574E-07   -0.46150E-07  3200   0.144E-02
   1 F= -.16187384E+03 E0= -.16187384E+03  d E =-.862211E-11
  in kB      -2.10634    -1.86012    -3.13144     0.03275    -0.23382     0.34978
  largest force 16.2 meV/Å
point 14
DAV:  14    -0.161873851475E+03    0.99571E-08   -0.54672E-08  3208   0.610E-03
   1 F= -.16187385E+03 E0= -.16187385E+03  d E =-.946401E-11
  in kB      -2.12536    -1.86677    -3.21082     0.03876    -0.25360     0.37019
  largest force 8.4 meV/Å
point 15
DAV:  14    -0.161873862414E+03    0.50561E-07   -0.29286E-07  3224   0.104E-02
   1 F= -.16187386E+03 E0= -.16187386E+03  d E =-.751929E-11
  in kB      -2.11805    -1.85662    -3.15458     0.02976    -0.22407     0.38506
  largest force 8.6 meV/Å
point 16
DAV:  14    -0.161873863729E+03   -0.20058E-07   -0.46610E-07  3224   0.130E-02
   1 F= -.16187386E+03 E0= -.16187386E+03  d E =-.906374E-11
  in kB      -2.12889    -1.86076    -3.12933     0.02303    -0.23575     0.36560
  largest force 16.0 meV/Å
point 17
DAV:  14    -0.161873851337E+03    0.27274E-07   -0.16221E-07  3224   0.942E-03
   1 F= -.16187385E+03 E0= -.16187385E+03  d E =-.864882E-11
  in kB      -2.14314    -1.86168    -3.22254     0.02675    -0.24336     0.38753
  largest force 8.9 meV/Å
point 18
DAV:  14    -0.161873869088E+03   -0.64789E-07   -0.11773E-07  3016   0.724E-03
   1 F= -.16187387E+03 E0= -.16187387E+03  d E =-.829498E-11
  in kB      -2.14581    -1.85731    -3.16961     0.01224    -0.22247     0.39706
  largest force 5.2 meV/Å
point 19
DAV:  14    -0.161873869161E+03   -0.14152E-08   -0.18807E-08  2624   0.334E-03
   1 F= -.16187387E+03 E0= -.16187387E+03  d E =-.829649E-11
  in kB      -2.14488    -1.85523    -3.16923     0.01123    -0.22227     0.39723
  largest force 4.5 meV/Å
```

The last point's cell, positions and forces are:

```
  volume of cell :      371.26
      direct lattice vectors                 reciprocal lattice vectors
     6.293784400 -0.006438100  0.001831200     0.158851415 -0.047935040 -0.046509867
     1.906940200  6.320858700 -0.001515100     0.000166499  0.158152232 -0.016224856
     3.019564000  0.953978000  9.329913500    -0.000031151  0.000035091  0.107188624

 POSITION                                       TOTAL-FORCE (eV/Angst)
 -----------------------------------------------------------------------------------
      4.38716      2.62556      7.03787        -0.003324     -0.001313      0.002732
      8.45662      1.98973      7.71115         0.000386     -0.000378     -0.000575
      6.12729      2.56712      5.28181        -0.000123      0.000813     -0.000180
      6.56799      5.86891      3.78748        -0.000299      0.000346     -0.000495
      3.67956      5.02584      6.51625        -0.000853     -0.000236     -0.000162
      5.58066      4.09203      0.85945        -0.000008      0.000558     -0.000082
      3.01322      2.84573      3.52218         0.000768      0.001756     -0.001179
      5.32284      3.45810      9.08952         0.001129     -0.000281     -0.000178
      3.17554      6.37885      1.89024         0.000001      0.000354     -0.000186
      6.91793      6.39068      7.49614         0.000136     -0.000624     -0.001647
      7.43552      5.32636      1.46250         0.000004     -0.002219      0.000630
      6.69350      2.12211      1.32268         0.000998      0.000978      0.003174
      4.75366      6.04055      8.36713         0.000280      0.000392     -0.000868
      5.12087      1.86430      3.24666         0.000906     -0.000145     -0.000983
 -----------------------------------------------------------------------------------
    total drift:                                0.002275      0.005955      0.015679
```

Strain 3 reversed is ε₃ = −1%.

```
point 1
DAV:  12    -0.161865240552E+03    0.25288E-06   -0.40428E-07  3688   0.151E-02
   1 F= -.16186524E+03 E0= -.16186524E+03  d E =-.164518E-23
  in kB       2.10080     1.41122     7.84268     0.67148     0.96343    -0.59952
  largest force 185.3 meV/Å
point 2
DAV:  11    -0.161872618751E+03   -0.11637E-06   -0.86949E-07  3824   0.119E-02
   1 F= -.16187262E+03 E0= -.16187262E+03  d E =-.183537E-14
  in kB      -0.45258    -0.54472     1.06748     0.02385     0.42821    -0.38160
  largest force 11.2 meV/Å
point 3
DAV:  11    -0.161872583470E+03    0.16090E-06   -0.73865E-07  3224   0.203E-02
   1 F= -.16187258E+03 E0= -.16187258E+03  d E =-.300142E-13
  in kB      -0.39970    -0.30348     1.11545     0.04913     0.29211    -0.32142
  largest force 17.8 meV/Å
point 4
DAV:   9    -0.161872663597E+03   -0.30105E-06   -0.68082E-07  3384   0.137E-02
   1 F= -.16187266E+03 E0= -.16187266E+03  d E =-.608935E-13
  in kB      -0.39186    -0.35180     1.09938     0.03012     0.36146    -0.36639
  largest force 8.1 meV/Å
point 5
DAV:  14    -0.161872637219E+03    0.21112E-06   -0.14838E-07  3216   0.953E-03
   1 F= -.16187264E+03 E0= -.16187264E+03  d E =-.580642E-13
  in kB      -0.37148    -0.37346     1.07990     0.03757     0.33286    -0.38787
  largest force 14.7 meV/Å
point 6
DAV:  14    -0.161872689836E+03    0.52170E-07   -0.16575E-07  3224   0.846E-03
   1 F= -.16187269E+03 E0= -.16187269E+03  d E =-.469732E-13
  in kB      -0.38676    -0.37603     1.07914     0.03578     0.33195    -0.37628
  largest force 6.6 meV/Å
point 7
DAV:  14    -0.161872723268E+03   -0.52034E-07   -0.10787E-07  3224   0.694E-03
   1 F= -.16187272E+03 E0= -.16187272E+03  d E =-.409588E-13
  in kB      -0.43907    -0.39402     1.11568     0.04217     0.25759    -0.36183
  largest force 12.1 meV/Å
point 8
DAV:  14    -0.161872735726E+03    0.71324E-07   -0.81544E-08  3224   0.654E-03
   1 F= -.16187274E+03 E0= -.16187274E+03  d E =-.587430E-13
  in kB      -0.39950    -0.38374     1.13765     0.04351     0.28607    -0.35747
  largest force 12.1 meV/Å
point 9
DAV:  14    -0.161872772599E+03    0.91302E-07   -0.20026E-07  3224   0.100E-02
   1 F= -.16187277E+03 E0= -.16187277E+03  d E =-.321729E-13
  in kB      -0.39955    -0.36476     1.15432     0.03573     0.24853    -0.37041
  largest force 6.4 meV/Å
point 10
DAV:  14    -0.161872763858E+03   -0.36638E-07   -0.20790E-07  3200   0.972E-03
   1 F= -.16187276E+03 E0= -.16187276E+03  d E =-.394375E-13
  in kB      -0.42713    -0.41942     1.11990     0.04191     0.28004    -0.36044
  largest force 8.6 meV/Å
point 11
DAV:  14    -0.161872756587E+03   -0.24320E-07   -0.20836E-07  3224   0.103E-02
   1 F= -.16187276E+03 E0= -.16187276E+03  d E =-.540999E-13
  in kB      -0.37650    -0.36357     1.15379     0.06166     0.25808    -0.37377
  largest force 5.4 meV/Å
point 12
DAV:  14    -0.161872756154E+03   -0.14137E-06   -0.23552E-07  3216   0.112E-02
   1 F= -.16187276E+03 E0= -.16187276E+03  d E =-.266718E-44
  in kB      -0.38058    -0.36885     1.14578     0.06287     0.25980    -0.37264
  largest force 5.5 meV/Å
point 13
DAV:  14    -0.161872756573E+03   -0.42019E-08   -0.41655E-08  3224   0.527E-03
   1 F= -.16187276E+03 E0= -.16187276E+03  d E =-.163383E-15
  in kB      -0.37500    -0.36400     1.15407     0.06171     0.25904    -0.37420
  largest force 4.9 meV/Å
```

The last point's cell, positions and forces are:

```
  volume of cell :      363.90
      direct lattice vectors                 reciprocal lattice vectors
     6.293784400 -0.006438100  0.001795000     0.158851416 -0.047935040 -0.047449461
     1.906940200  6.320858700 -0.001485100     0.000166499  0.158152232 -0.016552631
     3.019564000  0.953978000  9.145162700    -0.000031152  0.000035091  0.109354051

 POSITION                                       TOTAL-FORCE (eV/Angst)
 -----------------------------------------------------------------------------------
      4.36964      2.63973      6.86953        -0.002305     -0.002957     -0.003094
      8.46287      1.99208      7.55124         0.001283     -0.000347     -0.000919
      6.14133      2.59718      5.18839         0.000388      0.001097     -0.000034
      6.55459      5.86952      3.76806         0.000039      0.000261      0.000941
      3.67207      5.03759      6.33806         0.001966     -0.001177      0.000620
      5.58356      4.08482      0.83935        -0.000592      0.000679     -0.000472
      3.00089      2.83545      3.48292        -0.000290      0.000690      0.000497
      5.34461      3.45897      8.89543         0.001595      0.000024      0.000724
      3.17793      6.37004      1.87941         0.000151      0.000410      0.000761
      6.92620      6.39782      7.32567         0.000996      0.000737      0.001085
      7.43599      5.31551      1.45871        -0.002877      0.001288     -0.001894
      6.69558      2.10909      1.28553        -0.001872     -0.000085     -0.000129
      4.76351      6.03566      8.18522         0.000194      0.000168      0.001814
      5.10356      1.85245      3.18510         0.001325     -0.000787      0.000102
 -----------------------------------------------------------------------------------
    total drift:                               -0.006906     -0.007516      0.000532
```

Strain 4 is ε₄ = 1.5%.

```
point 1
DAV:  12    -0.161870634785E+03    0.26790E-06   -0.63175E-07  3608   0.191E-02
   1 F= -.16187063E+03 E0= -.16187063E+03  d E =-.559377E-23
  in kB      -1.60020     0.40895    -2.48861    -0.54528    -3.09295    -1.01494
  largest force 119.3 meV/Å
point 2
DAV:  12    -0.161874137089E+03    0.28353E-06   -0.36217E-06  5328   0.195E-02
   1 F= -.16187414E+03 E0= -.16187414E+03  d E =-.647151E-13
  in kB      -1.20245    -1.28840    -1.68160     0.38466    -0.96653    -0.04044
  largest force 12.4 meV/Å
point 3
DAV:  10    -0.161874157705E+03    0.59301E-06   -0.43803E-07  3216   0.139E-02
   1 F= -.16187416E+03 E0= -.16187416E+03  d E =-.106581E-92
  in kB      -1.13800    -1.14982    -1.51636     0.40018    -1.01443    -0.04907
  largest force 18.7 meV/Å
point 4
DAV:   9    -0.161874022380E+03    0.75197E-08   -0.62559E-07  3376   0.131E-02
   1 F= -.16187402E+03 E0= -.16187402E+03  d E =-.543309E-24
  in kB      -1.13960    -1.03871    -1.53089     0.38543    -0.99813    -0.09673
  largest force 21.8 meV/Å
point 5
DAV:  14    -0.161874165563E+03    0.28301E-06   -0.18327E-07  3224   0.104E-02
   1 F= -.16187417E+03 E0= -.16187417E+03  d E =-.228364E-91
  in kB      -1.15720    -1.12137    -1.60098     0.38006    -1.02147    -0.07508
  largest force 8.2 meV/Å
point 6
DAV:  14    -0.161874189428E+03    0.12532E-06   -0.56452E-08  3224   0.723E-03
   1 F= -.16187419E+03 E0= -.16187419E+03  d E =-.312930E-24
  in kB      -1.18423    -1.14150    -1.61315     0.38322    -1.01239    -0.10228
  largest force 3.2 meV/Å
point 7
DAV:  14    -0.161874191663E+03   -0.15343E-07   -0.23111E-07  3200   0.118E-02
   1 F= -.16187419E+03 E0= -.16187419E+03  d E =-.321226E-24
  in kB      -1.17999    -1.16426    -1.58358     0.36985    -0.96170    -0.07097
  largest force 6.8 meV/Å
point 8
DAV:  14    -0.161874196321E+03   -0.41915E-07   -0.27445E-07  3120   0.126E-02
   1 F= -.16187420E+03 E0= -.16187420E+03  d E =-.326964E-24
  in kB      -1.17065    -1.14265    -1.58156     0.37997    -0.98822    -0.07863
  largest force 8.2 meV/Å
point 9
DAV:  14    -0.161874192902E+03    0.37489E-08   -0.97770E-08  3176   0.652E-03
   1 F= -.16187419E+03 E0= -.16187419E+03  d E =-.277428E-24
  in kB      -1.16801    -1.13680    -1.58817     0.38412    -0.98605    -0.07492
  largest force 7.1 meV/Å
point 10
DAV:  14    -0.161874190516E+03    0.21957E-07   -0.22926E-07  3152   0.979E-03
   1 F= -.16187419E+03 E0= -.16187419E+03  d E =-.347004E-24
  in kB      -1.17523    -1.16714    -1.59927     0.37279    -0.95644    -0.07488
  largest force 5.6 meV/Å
point 11
DAV:  14    -0.161874190610E+03   -0.36871E-08   -0.35391E-08  2832   0.426E-03
   1 F= -.16187419E+03 E0= -.16187419E+03  d E =-.347401E-24
  in kB      -1.17604    -1.16695    -1.60048     0.37249    -0.95641    -0.07499
  largest force 3.3 meV/Å
```

The last point's cell, positions and forces are:

```
  volume of cell :      367.56
      direct lattice vectors                 reciprocal lattice vectors
     6.293784400 -0.006424500  0.001764800     0.158851415 -0.047585405 -0.046618076
     1.906940200  6.320847400  0.045906300     0.000166499  0.158284040 -0.017574235
     3.019564000  1.023259500  9.244692900    -0.000031151 -0.000776906  0.108266337

 POSITION                                       TOTAL-FORCE (eV/Angst)
 -----------------------------------------------------------------------------------
      4.37482      2.72003      6.95857         0.001306     -0.001430      0.002695
      8.46243      2.06909      7.64707        -0.000463     -0.000588      0.000121
      6.13153      2.60974      5.24310         0.000437      0.001549     -0.000399
      6.56516      5.86928      3.82806         0.001993      0.001238      0.000418
      3.68406      5.12004      6.46070        -0.000356     -0.002021      0.000513
      5.58175      4.09332      0.88311        -0.000748      0.000888      0.000320
      3.00350      2.83846      3.52741         0.000569      0.000863     -0.000143
      5.33085      3.52978      9.01464        -0.000160     -0.000200     -0.000500
      3.17523      6.37159      1.93624         0.000156      0.000282     -0.001258
      6.92362      6.46832      7.46407        -0.000369     -0.000880     -0.000338
      7.43573      5.32019      1.50440        -0.000524     -0.000056     -0.000280
      6.69341      2.11614      1.32147        -0.001967     -0.000534     -0.000279
      4.76011      6.11070      8.32559        -0.000174     -0.000130     -0.000181
      5.11015      1.86111      3.23188         0.000299      0.001020     -0.000690
 -----------------------------------------------------------------------------------
    total drift:                                0.002006      0.002713      0.003276
```

Strain 4 reversed is ε₄ = −1.5%.

```
point 1
DAV:  12    -0.161870539291E+03    0.16532E-06   -0.56117E-07  3576   0.181E-02
   1 F= -.16187054E+03 E0= -.16187054E+03  d E =-.138753E-37
  in kB      -0.85570    -2.72557     0.16065     0.54403     3.08542     1.04919
  largest force 126.5 meV/Å
point 2
DAV:  13    -0.161874021359E+03    0.50202E-06   -0.34611E-06  5376   0.212E-02
   1 F= -.16187402E+03 E0= -.16187402E+03  d E =-.195841E-15
  in kB      -1.42897    -1.19790    -0.80314    -0.37379     0.93860     0.07492
  largest force 9.2 meV/Å
point 3
DAV:  10    -0.161874086558E+03    0.18666E-06   -0.71997E-07  3224   0.207E-02
   1 F= -.16187409E+03 E0= -.16187409E+03  d E =-.541088E-14
  in kB      -1.40397    -1.26044    -0.81894    -0.35546     0.99130     0.03101
  largest force 10.7 meV/Å
point 4
DAV:   7    -0.161874078928E+03   -0.58879E-06   -0.23162E-06  5176   0.163E-02
   1 F= -.16187408E+03 E0= -.16187408E+03  d E =-.937017E-14
  in kB      -1.32481    -1.26147    -0.74019    -0.31672     1.01664     0.03241
  largest force 3.7 meV/Å
point 5
DAV:  14    -0.161874076547E+03    0.55632E-07   -0.89604E-08  3224   0.642E-03
   1 F= -.16187408E+03 E0= -.16187408E+03  d E =-.105910E-13
  in kB      -1.36516    -1.23251    -0.74906    -0.32257     0.98303     0.04366
  largest force 6.5 meV/Å
point 6
DAV:  14    -0.161874084521E+03   -0.83219E-08   -0.25965E-07  3208   0.717E-03
   1 F= -.16187408E+03 E0= -.16187408E+03  d E =-.123152E-13
  in kB      -1.37514    -1.23006    -0.77983    -0.34655     0.99013     0.04827
  largest force 10.2 meV/Å
point 7
DAV:  14    -0.161874082750E+03   -0.10166E-06   -0.12560E-07  3224   0.807E-03
   1 F= -.16187408E+03 E0= -.16187408E+03  d E =-.116429E-13
  in kB      -1.36123    -1.23881    -0.75984    -0.35147     0.99688     0.05444
  largest force 7.2 meV/Å
point 8
DAV:  14    -0.161874097697E+03    0.55514E-07   -0.61806E-08  3208   0.517E-03
   1 F= -.16187410E+03 E0= -.16187410E+03  d E =-.975491E-14
  in kB      -1.38651    -1.22297    -0.75045    -0.33580     0.98067     0.04866
  largest force 4.3 meV/Å
point 9
DAV:  14    -0.161874100302E+03   -0.45840E-07   -0.13238E-07  3096   0.893E-03
   1 F= -.16187410E+03 E0= -.16187410E+03  d E =-.113448E-13
  in kB      -1.39618    -1.23451    -0.78183    -0.34812     0.99764     0.06011
  largest force 5.6 meV/Å
point 10
DAV:  14    -0.161874100364E+03   -0.18026E-08   -0.29017E-08  2768   0.440E-03
   1 F= -.16187410E+03 E0= -.16187410E+03  d E =-.113352E-13
  in kB      -1.39230    -1.23126    -0.77974    -0.34832     0.99706     0.05965
  largest force 2.9 meV/Å
```

The last point's cell, positions and forces are:

```
  volume of cell :      367.56
      direct lattice vectors                 reciprocal lattice vectors
     6.293784400 -0.006451700  0.001861400     0.158851415 -0.048290068 -0.047337142
     1.906940200  6.320870000 -0.048906500     0.000166499  0.158038217 -0.015201819
     3.019564000  0.884696500  9.230383300    -0.000031152  0.000847092  0.108266863

 POSITION                                       TOTAL-FORCE (eV/Angst)
 -----------------------------------------------------------------------------------
      4.37189      2.55415      6.92779        -0.000637     -0.002268     -0.000905
      8.45829      1.91324      7.61905        -0.000658     -0.000419     -0.001597
      6.14344      2.55237      5.22972        -0.000698      0.000389      0.000244
      6.55799      5.86803      3.73106         0.001226     -0.000453      0.001129
      3.66643      4.94986      6.39167        -0.000293     -0.001750      0.000712
      5.58235      4.08275      0.81750        -0.000695     -0.000369      0.000866
      3.01437      2.84139      3.48590        -0.000385     -0.000156     -0.001944
      5.33108      3.38509      8.96445         0.000213      0.000416      0.000846
      3.17831      6.37675      1.83542        -0.000119     -0.000832     -0.000782
      6.92035      6.31684      7.35645        -0.000636      0.000755      0.001375
      7.43581      5.32061      1.41854         0.000120      0.002886     -0.000539
      6.69556      2.11420      1.28795         0.001533      0.001909     -0.000042
      4.75872      5.96474      8.22843         0.000720      0.000154      0.000316
      5.11776      1.85395      3.20344         0.000309     -0.000262      0.000321
 -----------------------------------------------------------------------------------
    total drift:                               -0.003714      0.001688     -0.008712
```

Strain 5 is ε₅ = 1.5%.

```
point 1
DAV:  12    -0.161867477773E+03    0.12084E-06   -0.62662E-07  3576   0.196E-02
   1 F= -.16186748E+03 E0= -.16186748E+03  d E =-.931094E-24
  in kB       0.47151    -2.03925    -0.19738    -0.33925    -1.02336    -4.86692
  largest force 211.7 meV/Å
point 2
DAV:  10    -0.161873650964E+03   -0.39279E-06   -0.66300E-06  6584   0.241E-02
   1 F= -.16187365E+03 E0= -.16187365E+03  d E =-.361136E-13
  in kB      -0.94871    -1.09321    -0.65804     0.04521    -0.06401    -1.14386
  largest force 8.4 meV/Å
point 3
DAV:  10    -0.161873749666E+03    0.16765E-06   -0.44631E-07  3216   0.172E-02
   1 F= -.16187375E+03 E0= -.16187375E+03  d E =-.128699E-11
  in kB      -0.96608    -0.94880    -0.60405     0.04418    -0.12235    -1.13777
  largest force 14.5 meV/Å
point 4
DAV:  11    -0.161873788323E+03   -0.17123E-06   -0.44935E-07  3216   0.148E-02
   1 F= -.16187379E+03 E0= -.16187379E+03  d E =-.185902E-11
  in kB      -1.02163    -0.87590    -0.60281     0.04246    -0.12156    -1.15490
  largest force 17.8 meV/Å
point 5
DAV:  14    -0.161873758010E+03    0.12031E-06   -0.20361E-07  3224   0.982E-03
   1 F= -.16187376E+03 E0= -.16187376E+03  d E =-.503265E-11
  in kB      -0.96616    -0.99970    -0.61231     0.05602    -0.10705    -1.16398
  largest force 14.4 meV/Å
point 6
DAV:  14    -0.161873833696E+03   -0.30261E-07   -0.13179E-07  3224   0.927E-03
   1 F= -.16187383E+03 E0= -.16187383E+03  d E =-.369586E-11
  in kB      -0.98322    -0.99452    -0.57997     0.05720    -0.14890    -1.12991
  largest force 5.8 meV/Å
point 7
DAV:  14    -0.161873837925E+03   -0.29237E-07   -0.80841E-08  3224   0.673E-03
   1 F= -.16187384E+03 E0= -.16187384E+03  d E =-.344640E-11
  in kB      -0.99136    -0.94060    -0.57033     0.05443    -0.14692    -1.13055
  largest force 6.1 meV/Å
point 8
DAV:  14    -0.161873844617E+03   -0.34819E-07   -0.12145E-07  3208   0.629E-03
   1 F= -.16187384E+03 E0= -.16187384E+03  d E =-.296971E-11
  in kB      -0.98064    -0.94415    -0.56820     0.05118    -0.16408    -1.14091
  largest force 6.6 meV/Å
point 9
DAV:  14    -0.161873846579E+03   -0.64427E-07   -0.17915E-07  3168   0.100E-02
   1 F= -.16187385E+03 E0= -.16187385E+03  d E =-.309449E-11
  in kB      -0.99125    -0.98106    -0.58943     0.05598    -0.14287    -1.14187
  largest force 14.1 meV/Å
point 10
DAV:  14    -0.161873832531E+03   -0.16114E-07   -0.17772E-07  3224   0.711E-03
   1 F= -.16187383E+03 E0= -.16187383E+03  d E =-.350438E-11
  in kB      -1.00841    -0.96173    -0.59633     0.05717    -0.13322    -1.12373
  largest force 10.0 meV/Å
point 11
DAV:  14    -0.161873837216E+03   -0.73971E-07   -0.49597E-07  3208   0.146E-02
   1 F= -.16187384E+03 E0= -.16187384E+03  d E =-.303667E-11
  in kB      -0.99918    -0.90286    -0.57247     0.05287    -0.17354    -1.14003
  largest force 8.8 meV/Å
point 12
DAV:  14    -0.161873832799E+03   -0.22101E-07   -0.51069E-08  3224   0.595E-03
   1 F= -.16187383E+03 E0= -.16187383E+03  d E =-.259555E-11
  in kB      -0.98705    -0.96013    -0.58020     0.04413    -0.14950    -1.13211
  largest force 10.4 meV/Å
point 13
DAV:  14    -0.161873831278E+03   -0.17444E-07   -0.79841E-08  3176   0.559E-03
   1 F= -.16187383E+03 E0= -.16187383E+03  d E =-.355984E-11
  in kB      -0.99877    -0.96813    -0.58749     0.05502    -0.13413    -1.12122
  largest force 6.7 meV/Å
point 14
DAV:  14    -0.161873847501E+03   -0.16273E-07   -0.16821E-07  3120   0.914E-03
   1 F= -.16187385E+03 E0= -.16187385E+03  d E =-.296362E-11
  in kB      -0.99914    -0.92269    -0.58027     0.04506    -0.14549    -1.11972
  largest force 10.5 meV/Å
point 15
DAV:  14    -0.161873840146E+03    0.16689E-07   -0.33387E-07  3184   0.112E-02
   1 F= -.16187384E+03 E0= -.16187384E+03  d E =-.272794E-11
  in kB      -0.97758    -0.94786    -0.55812     0.05200    -0.15989    -1.13891
  largest force 14.0 meV/Å
point 16
DAV:  14    -0.161873846639E+03   -0.49253E-07   -0.21751E-07  3064   0.851E-03
   1 F= -.16187385E+03 E0= -.16187385E+03  d E =-.317434E-11
  in kB      -1.00436    -0.99572    -0.59283     0.05109    -0.12759    -1.14294
  largest force 11.3 meV/Å
point 17
DAV:  14    -0.161873844086E+03    0.11947E-06   -0.21151E-07  3224   0.981E-03
   1 F= -.16187384E+03 E0= -.16187384E+03  d E =-.325679E-11
  in kB      -0.99025    -0.94006    -0.55748     0.04992    -0.15112    -1.11682
  largest force 2.9 meV/Å
point 18
DAV:  14    -0.161873844231E+03   -0.53151E-08   -0.33950E-08  2648   0.409E-03
   1 F= -.16187384E+03 E0= -.16187384E+03  d E =-.326725E-11
  in kB      -0.99445    -0.94245    -0.56032     0.04948    -0.15053    -1.11816
  largest force 3.1 meV/Å
```

The last point's cell, positions and forces are:

```
  volume of cell :      367.56
      direct lattice vectors                 reciprocal lattice vectors
     6.293798000 -0.006438100  0.049016500     0.159212683 -0.047935039 -0.048169061
     1.906928900  6.320858700  0.012802000     0.000289419  0.158152232 -0.016389276
     3.088845500  0.953978000  9.260184800    -0.000843153  0.000035090  0.108266834

 POSITION                                       TOTAL-FORCE (eV/Angst)
 -----------------------------------------------------------------------------------
      4.44752      2.63339      6.99636         0.000436     -0.002222      0.002190
      8.52622      1.98564      7.68212         0.001065      0.000697     -0.000762
      6.17076      2.56910      5.26515        -0.000191      0.000080      0.000558
      6.55365      5.87019      3.83383        -0.000170      0.001094     -0.000960
      3.75233      5.02766      6.46174         0.000106     -0.000137     -0.000529
      5.58699      4.08979      0.89413        -0.000420      0.000170     -0.000049
      3.02188      2.85353      3.54108        -0.000196     -0.000635      0.000159
      5.41280      3.46134      9.02573        -0.000042      0.001657      0.000834
      3.17774      6.37548      1.90336         0.000440      0.000214     -0.000466
      7.00007      6.39462      7.46347        -0.000232     -0.000121     -0.000510
      7.43581      5.32417      1.51733         0.000290     -0.000759      0.000856
      6.70040      2.11668      1.34958        -0.000171     -0.001548     -0.002423
      4.83053      6.03895      8.30999        -0.000344      0.000242     -0.000205
      5.11757      1.85534      3.25719        -0.000572      0.001270      0.001306
 -----------------------------------------------------------------------------------
    total drift:                               -0.002567     -0.001379      0.008208
```

Strain 5 reversed is ε₅ = −1.5%.

```
point 1
DAV:  12    -0.161867681981E+03   -0.22157E-07   -0.37667E-07  3464   0.149E-02
   1 F= -.16186768E+03 E0= -.16186768E+03  d E =-.537861E-19
  in kB      -2.72937    -0.35049    -1.88314     0.37971     1.04198     4.75978
  largest force 204.0 meV/Å
point 2
DAV:  12    -0.161873690535E+03   -0.21533E-06   -0.13160E-06  3392   0.178E-02
   1 F= -.16187369E+03 E0= -.16187369E+03  d E =-.147370E-18
  in kB      -1.43384    -1.48681    -1.75274    -0.00078     0.08214     1.10831
  largest force 20.7 meV/Å
point 3
DAV:  11    -0.161873587955E+03   -0.10445E-06   -0.10220E-06  3328   0.157E-02
   1 F= -.16187359E+03 E0= -.16187359E+03  d E =-.784404E-15
  in kB      -1.52933    -1.42009    -1.56837    -0.00082    -0.12289     1.02451
  largest force 13.9 meV/Å
point 4
DAV:   9    -0.161873853828E+03    0.66672E-06   -0.96427E-07  3920   0.143E-02
   1 F= -.16187385E+03 E0= -.16187385E+03  d E =-.857508E-13
  in kB      -1.50188    -1.40380    -1.71885     0.02111     0.06561     1.19352
  largest force 7.5 meV/Å
point 5
DAV:  14    -0.161873694206E+03    0.46566E-09   -0.53714E-07  3216   0.166E-02
   1 F= -.16187369E+03 E0= -.16187369E+03  d E =-.921464E-13
  in kB      -1.61285    -1.32473    -1.61923    -0.04896    -0.01156     1.31813
  largest force 17.2 meV/Å
point 6
DAV:  14    -0.161873859310E+03   -0.64470E-07   -0.16169E-07  3224   0.973E-03
   1 F= -.16187386E+03 E0= -.16187386E+03  d E =-.116951E-12
  in kB      -1.53263    -1.39035    -1.67110    -0.02653     0.03850     1.20458
  largest force 5.3 meV/Å
point 7
DAV:  14    -0.161873758582E+03   -0.11367E-06   -0.46731E-07  3216   0.152E-02
   1 F= -.16187376E+03 E0= -.16187376E+03  d E =-.120350E-12
  in kB      -1.58172    -1.35598    -1.68122    -0.02359     0.07896     1.31513
  largest force 7.0 meV/Å
point 8
DAV:  14    -0.161873833948E+03    0.81578E-07   -0.29635E-07  3224   0.132E-02
   1 F= -.16187383E+03 E0= -.16187383E+03  d E =-.118341E-12
  in kB      -1.54455    -1.39450    -1.68576    -0.03458     0.05145     1.22884
  largest force 15.8 meV/Å
point 9
DAV:  14    -0.161873822176E+03   -0.18870E-07   -0.28112E-07  3200   0.116E-02
   1 F= -.16187382E+03 E0= -.16187382E+03  d E =-.134590E-12
  in kB      -1.56910    -1.36384    -1.70655    -0.00661     0.09590     1.30067
  largest force 9.3 meV/Å
point 10
DAV:  14    -0.161873831673E+03   -0.10585E-06   -0.18361E-07  3224   0.117E-02
   1 F= -.16187383E+03 E0= -.16187383E+03  d E =-.163751E-12
  in kB      -1.52962    -1.35221    -1.71508    -0.03818     0.08386     1.23005
  largest force 13.6 meV/Å
point 11
DAV:  14    -0.161873846839E+03    0.25140E-06   -0.25170E-07  3224   0.120E-02
   1 F= -.16187385E+03 E0= -.16187385E+03  d E =-.106356E-12
  in kB      -1.53234    -1.40943    -1.66931     0.00236     0.06495     1.22830
  largest force 10.9 meV/Å
point 12
DAV:  14    -0.161873855500E+03   -0.80399E-09   -0.18015E-07  3224   0.101E-02
   1 F= -.16187386E+03 E0= -.16187386E+03  d E =-.139947E-12
  in kB      -1.53835    -1.41134    -1.69470     0.00992     0.07380     1.21595
  largest force 8.5 meV/Å
point 13
DAV:  14    -0.161873806174E+03   -0.37069E-07   -0.17799E-07  3216   0.104E-02
   1 F= -.16187381E+03 E0= -.16187381E+03  d E =-.175196E-12
  in kB      -1.57068    -1.38890    -1.76697    -0.05194     0.14459     1.23985
  largest force 11.0 meV/Å
point 14
DAV:  14    -0.161873852162E+03    0.16081E-06   -0.29436E-07  3152   0.115E-02
   1 F= -.16187385E+03 E0= -.16187385E+03  d E =-.142996E-12
  in kB      -1.53852    -1.38870    -1.72512    -0.00486     0.09717     1.22133
  largest force 15.9 meV/Å
point 15
DAV:  14    -0.161873861683E+03   -0.73069E-08   -0.13417E-07  3216   0.809E-03
   1 F= -.16187386E+03 E0= -.16187386E+03  d E =-.156043E-12
  in kB      -1.53022    -1.34460    -1.70685    -0.01572     0.10326     1.23714
  largest force 6.6 meV/Å
point 16
DAV:  14    -0.161873870924E+03    0.27485E-08   -0.18244E-07  2896   0.961E-03
   1 F= -.16187387E+03 E0= -.16187387E+03  d E =-.157952E-12
  in kB      -1.54220    -1.39267    -1.70478    -0.00179     0.09850     1.22869
  largest force 4.3 meV/Å
point 17
DAV:  14    -0.161873870941E+03   -0.20082E-08   -0.29128E-08  2576   0.433E-03
   1 F= -.16187387E+03 E0= -.16187387E+03  d E =-.158395E-12
  in kB      -1.53804    -1.38886    -1.70023    -0.00204     0.09862     1.22754
  largest force 2.1 meV/Å
```

The last point's cell, positions and forces are:

```
  volume of cell :      367.56
      direct lattice vectors                 reciprocal lattice vectors
     6.293770800 -0.006438100 -0.045390300     0.158508019 -0.047935042 -0.045786156
     1.906951500  6.320858700 -0.015802200     0.000043599  0.158152232 -0.016386778
     2.950282500  0.953978000  9.214891400     0.000780846  0.000035092  0.108266366

 POSITION                                       TOTAL-FORCE (eV/Angst)
 -----------------------------------------------------------------------------------
      4.31243      2.63288      6.90537         0.000090      0.001702     -0.000824
      8.39947      1.99282      7.57957        -0.001234     -0.000744     -0.000454
      6.10128      2.59222      5.20383         0.000290     -0.000887      0.000210
      6.55756      5.87228      3.72006         0.001887     -0.000781      0.000192
      3.60264      5.03282      6.39471         0.000084     -0.001187     -0.000720
      5.57571      4.08670      0.80107        -0.000560      0.000796      0.000861
      2.99426      2.83985      3.46661        -0.000332     -0.001569      0.001430
      5.25590      3.45257      8.96107        -0.000820     -0.000103     -0.000266
      3.17110      6.37408      1.87154        -0.000131      0.000722     -0.001456
      6.84728      6.38871      7.35737        -0.000756      0.000349     -0.000259
      7.43183      5.31846      1.40390         0.001237      0.001325      0.000639
      6.68574      2.11439      1.25859         0.000115      0.000442      0.000323
      4.69115      6.03403      8.24453         0.000743     -0.000239      0.000333
      5.10410      1.86409      3.17438        -0.000611      0.000174     -0.000009
 -----------------------------------------------------------------------------------
    total drift:                               -0.000210      0.004046     -0.001489
```

Strain 6 is ε₆ = 1.5%.

```
point 1
DAV:  10    -0.161867958866E+03    0.12509E-06   -0.97778E-07  4128   0.196E-02
   1 F= -.16186796E+03 E0= -.16186796E+03  d E =-.213812E-24
  in kB      -1.54217    -0.13386    -2.19477    -4.62315    -0.55668    -0.35047
  largest force 174.4 meV/Å
point 2
DAV:  10    -0.161874249312E+03    0.63866E-06   -0.29565E-06  5048   0.208E-02
   1 F= -.16187425E+03 E0= -.16187425E+03  d E =-.870688E-13
  in kB      -0.81982    -1.56402    -1.26896    -0.69621     0.36394     0.05451
  largest force 11.4 meV/Å
point 3
DAV:  11    -0.161874306611E+03   -0.30649E-06   -0.71263E-07  3216   0.172E-02
   1 F= -.16187431E+03 E0= -.16187431E+03  d E =-.130295E-11
  in kB      -0.91057    -1.57235    -1.24859    -0.79844     0.43323     0.01774
  largest force 13.5 meV/Å
point 4
DAV:   9    -0.161874359203E+03   -0.57047E-06   -0.12505E-06  3336   0.209E-02
   1 F= -.16187436E+03 E0= -.16187436E+03  d E =-.782845E-12
  in kB      -0.96055    -1.56154    -1.23043    -0.85949     0.35196    -0.00588
  largest force 10.8 meV/Å
point 5
DAV:  14    -0.161874361766E+03   -0.33206E-07   -0.20200E-07  3208   0.921E-03
   1 F= -.16187436E+03 E0= -.16187436E+03  d E =-.113172E-11
  in kB      -0.92413    -1.59605    -1.25401    -0.85654     0.40352    -0.01055
  largest force 14.7 meV/Å
point 6
DAV:  14    -0.161874355726E+03   -0.39588E-07   -0.26190E-07  3224   0.117E-02
   1 F= -.16187436E+03 E0= -.16187436E+03  d E =-.110865E-11
  in kB      -0.93815    -1.59301    -1.25192    -0.85178     0.42975     0.03312
  largest force 7.7 meV/Å
point 7
DAV:  14    -0.161874330867E+03    0.65302E-09   -0.12332E-07  3208   0.769E-03
   1 F= -.16187433E+03 E0= -.16187433E+03  d E =-.783466E-12
  in kB      -0.97710    -1.59250    -1.25851    -0.86348     0.40631     0.04062
  largest force 8.2 meV/Å
point 8
DAV:  14    -0.161874354775E+03   -0.34019E-07   -0.11156E-07  3208   0.789E-03
   1 F= -.16187435E+03 E0= -.16187435E+03  d E =-.776531E-12
  in kB      -0.95962    -1.57678    -1.25170    -0.86683     0.38865     0.02102
  largest force 7.2 meV/Å
point 9
DAV:  14    -0.161874364477E+03    0.23119E-07   -0.10799E-07  3208   0.764E-03
   1 F= -.16187436E+03 E0= -.16187436E+03  d E =-.952414E-12
  in kB      -0.95286    -1.58953    -1.26324    -0.87198     0.39742     0.02608
  largest force 12.5 meV/Å
point 10
DAV:  14    -0.161874359680E+03   -0.14730E-07   -0.16015E-07  3016   0.857E-03
   1 F= -.16187436E+03 E0= -.16187436E+03  d E =-.890970E-12
  in kB      -0.95504    -1.57786    -1.25056    -0.86931     0.39462     0.03136
  largest force 12.5 meV/Å
point 11
DAV:  14    -0.161874365956E+03    0.42519E-07   -0.28409E-07  3064   0.122E-02
   1 F= -.16187437E+03 E0= -.16187437E+03  d E =-.946542E-12
  in kB      -0.95190    -1.57491    -1.24036    -0.86857     0.37423     0.02377
  largest force 10.2 meV/Å
point 12
DAV:  14    -0.161874363419E+03    0.19450E-06   -0.26511E-07  3176   0.102E-02
   1 F= -.16187436E+03 E0= -.16187436E+03  d E =-.896542E-12
  in kB      -0.96578    -1.59832    -1.28196    -0.87896     0.41288     0.03071
  largest force 4.8 meV/Å
point 13
DAV:  14    -0.161874251999E+03    0.34652E-07   -0.12858E-06  3656   0.141E-02
   1 F= -.16187425E+03 E0= -.16187425E+03  d E =-.831769E-12
  in kB      -0.98490    -1.62392    -1.35855    -0.89456     0.48978     0.04227
  largest force 4.8 meV/Å
point 14
DAV:  14    -0.161874332095E+03    0.37091E-07   -0.31221E-07  3200   0.137E-02
   1 F= -.16187433E+03 E0= -.16187433E+03  d E =-.853063E-12
  in kB      -0.96141    -1.59234    -1.30555    -0.87773     0.44092     0.03334
  largest force 10.7 meV/Å
point 15
DAV:  14    -0.161874352129E+03    0.53418E-07   -0.21530E-07  2880   0.103E-02
   1 F= -.16187435E+03 E0= -.16187435E+03  d E =-.895466E-12
  in kB      -0.97486    -1.61303    -1.29667    -0.88640     0.44021     0.03138
  largest force 3.8 meV/Å
point 16
DAV:  14    -0.161874365489E+03    0.73936E-07   -0.22483E-07  3224   0.122E-02
   1 F= -.16187437E+03 E0= -.16187437E+03  d E =-.954474E-12
  in kB      -0.95266    -1.57511    -1.24739    -0.85695     0.39720     0.03246
  largest force 5.1 meV/Å
point 17
DAV:  14    -0.161874365518E+03   -0.23174E-08   -0.36339E-08  2864   0.457E-03
   1 F= -.16187437E+03 E0= -.16187437E+03  d E =-.954816E-12
  in kB      -0.95204    -1.57541    -1.24856    -0.85656     0.39694     0.03222
  largest force 2.8 meV/Å
```

The last point's cell, positions and forces are:

```
  volume of cell :      367.56
      direct lattice vectors                 reciprocal lattice vectors
     6.293736100  0.040765300  0.001813100     0.159219885 -0.049129188 -0.046974966
     1.954346600  6.335160800 -0.001500100    -0.001019700  0.158159879 -0.016387104
     3.026718800  0.976624700  9.237538100    -0.000031417  0.000035327  0.108260510

 POSITION                                       TOTAL-FORCE (eV/Angst)
 -----------------------------------------------------------------------------------
      4.39746      2.66600      6.94887        -0.000647     -0.000188      0.000283
      8.47932      2.07003      7.63129        -0.001902      0.000094     -0.000553
      6.14903      2.61153      5.23562        -0.000002     -0.000881     -0.000042
      6.61329      5.92426      3.77866         0.000491     -0.000931     -0.000223
      3.71950      5.07331      6.42555        -0.000619     -0.000027     -0.000891
      5.61968      4.14877      0.86003         0.000937     -0.000128     -0.000090
      3.01584      2.87734      3.50439         0.000023     -0.002409      0.001016
      5.35594      3.48175      8.99642        -0.000141      0.000528     -0.000215
      3.22169      6.38384      1.88040         0.001173      0.000507      0.000831
      6.96858      6.41803      7.40520        -0.001190      0.001369     -0.001001
      7.47797      5.37915      1.46031         0.000066      0.000094     -0.000956
      6.71058      2.16542      1.30673         0.001314      0.001189      0.002145
      4.80510      6.07725      8.27436         0.001235     -0.001079      0.000188
      5.12283      1.89844      3.21401        -0.000739      0.001862     -0.000494
 -----------------------------------------------------------------------------------
    total drift:                                0.004478      0.006757     -0.009054
```

Strain 6 reversed is ε₆ = −1.5%.

```
point 1
DAV:  12    -0.161868014573E+03    0.97076E-07   -0.49156E-07  3616   0.154E-02
   1 F= -.16186801E+03 E0= -.16186801E+03  d E =-.549795E-23
  in kB      -0.79212    -2.14684    -0.20306     4.56258     0.53926     0.36924
  largest force 176.0 meV/Å
point 2
DAV:  10    -0.161874095429E+03   -0.17484E-06   -0.80585E-07  4072   0.137E-02
   1 F= -.16187410E+03 E0= -.16187410E+03  d E =-.579406E-14
  in kB      -1.39852    -0.70519    -1.23083     0.67171    -0.38560     0.00365
  largest force 24.5 meV/Å
point 3
DAV:  12    -0.161873964277E+03    0.11395E-06   -0.64798E-07  3336   0.145E-02
   1 F= -.16187396E+03 E0= -.16187396E+03  d E =-.602930E-12
  in kB      -1.55463    -0.63995    -1.06764     0.72246    -0.55294    -0.03647
  largest force 21.7 meV/Å
point 4
DAV:   9    -0.161874340746E+03   -0.10141E-06   -0.86280E-07  3808   0.128E-02
   1 F= -.16187434E+03 E0= -.16187434E+03  d E =-.373799E-11
  in kB      -1.52966    -0.84359    -1.14287     0.87896    -0.38569    -0.01676
  largest force 8.5 meV/Å
point 5
DAV:  14    -0.161874153530E+03   -0.49453E-07   -0.44368E-07  3192   0.160E-02
   1 F= -.16187415E+03 E0= -.16187415E+03  d E =-.197729E-11
  in kB      -1.61752    -0.76547    -1.01759     0.92244    -0.52570    -0.01603
  largest force 13.6 meV/Å
point 6
DAV:  14    -0.161874333777E+03   -0.34288E-07   -0.17317E-07  3224   0.108E-02
   1 F= -.16187433E+03 E0= -.16187433E+03  d E =-.383768E-11
  in kB      -1.53923    -0.79240    -1.07358     0.88618    -0.45939    -0.01499
  largest force 14.7 meV/Å
point 7
DAV:  14    -0.161874360006E+03    0.85924E-07   -0.27951E-07  3224   0.121E-02
   1 F= -.16187436E+03 E0= -.16187436E+03  d E =-.357823E-11
  in kB      -1.54681    -0.78608    -1.11760     0.89163    -0.43360    -0.00661
  largest force 4.5 meV/Å
point 8
DAV:  14    -0.161874319101E+03   -0.37700E-07   -0.39367E-07  3224   0.107E-02
   1 F= -.16187432E+03 E0= -.16187432E+03  d E =-.386976E-11
  in kB      -1.54294    -0.80544    -1.16327     0.89247    -0.39404     0.00616
  largest force 22.6 meV/Å
point 9
DAV:  14    -0.161874353009E+03    0.56894E-07   -0.23989E-07  3200   0.112E-02
   1 F= -.16187435E+03 E0= -.16187435E+03  d E =-.384582E-11
  in kB      -1.51779    -0.78220    -1.12427     0.89278    -0.43594    -0.01658
  largest force 6.7 meV/Å
point 10
DAV:  14    -0.161874322309E+03    0.74922E-07   -0.21111E-07  3224   0.115E-02
   1 F= -.16187432E+03 E0= -.16187432E+03  d E =-.420421E-11
  in kB      -1.55482    -0.85810    -1.08954     0.89654    -0.44240    -0.01340
  largest force 14.6 meV/Å
point 11
DAV:  14    -0.161874357968E+03   -0.13688E-06   -0.48806E-07  3152   0.921E-03
   1 F= -.16187436E+03 E0= -.16187436E+03  d E =-.381356E-11
  in kB      -1.53125    -0.80162    -1.11046     0.90085    -0.42612    -0.00883
  largest force 14.8 meV/Å
point 12
DAV:  14    -0.161874344256E+03    0.11278E-09   -0.26074E-07  3200   0.999E-03
   1 F= -.16187434E+03 E0= -.16187434E+03  d E =-.447706E-11
  in kB      -1.53781    -0.80725    -1.11153     0.89986    -0.44531    -0.00906
  largest force 4.6 meV/Å
point 13
DAV:  14    -0.161874288918E+03    0.61154E-07   -0.71788E-07  3440   0.137E-02
   1 F= -.16187429E+03 E0= -.16187429E+03  d E =-.503420E-11
  in kB      -1.50031    -0.81459    -1.06940     0.92788    -0.47553    -0.04161
  largest force 7.3 meV/Å
point 14
DAV:  14    -0.161874326926E+03    0.11998E-06   -0.21748E-07  3184   0.122E-02
   1 F= -.16187433E+03 E0= -.16187433E+03  d E =-.450698E-11
  in kB      -1.52418    -0.80845    -1.09779     0.90700    -0.45381    -0.01853
  largest force 6.0 meV/Å
point 15
DAV:  14    -0.161874300434E+03   -0.20118E-07   -0.37252E-07  3160   0.136E-02
   1 F= -.16187430E+03 E0= -.16187430E+03  d E =-.522052E-11
  in kB      -1.51031    -0.81322    -1.08864     0.92467    -0.47209    -0.03810
  largest force 20.3 meV/Å
point 16
DAV:  14    -0.161874332152E+03    0.17533E-06   -0.22671E-07  3168   0.106E-02
   1 F= -.16187433E+03 E0= -.16187433E+03  d E =-.483134E-11
  in kB      -1.51648    -0.82540    -1.11555     0.92815    -0.46205    -0.03341
  largest force 7.6 meV/Å
point 17
DAV:  14    -0.161874330436E+03   -0.83523E-07   -0.18485E-07  3128   0.103E-02
   1 F= -.16187433E+03 E0= -.16187433E+03  d E =-.554752E-11
  in kB      -1.51450    -0.81440    -1.12580     0.91731    -0.45858    -0.03629
  largest force 14.5 meV/Å
point 18
DAV:  14    -0.161874330409E+03   -0.85129E-08   -0.13974E-07  3040   0.897E-03
   1 F= -.16187433E+03 E0= -.16187433E+03  d E =-.574085E-11
  in kB      -1.50163    -0.77914    -1.09453     0.90659    -0.45612    -0.02221
  largest force 11.2 meV/Å
point 19
DAV:  14    -0.161874359905E+03    0.90742E-07   -0.30611E-07  3224   0.117E-02
   1 F= -.16187436E+03 E0= -.16187436E+03  d E =-.359604E-11
  in kB      -1.54101    -0.78332    -1.11523     0.88991    -0.43515    -0.00521
  largest force 12.6 meV/Å
point 20
DAV:  14    -0.161874360224E+03   -0.43583E-08   -0.43406E-08  2872   0.450E-03
   1 F= -.16187436E+03 E0= -.16187436E+03  d E =-.358910E-11
  in kB      -1.53941    -0.78043    -1.11160     0.89031    -0.43500    -0.00596
  largest force 3.8 meV/Å
```

The last point's cell, positions and forces are:

```
  volume of cell :      367.56
      direct lattice vectors                 reciprocal lattice vectors
     6.293832700 -0.053641500  0.001813100     0.158500818 -0.046746285 -0.046974966
     1.859533800  6.306556600 -0.001500100     0.001352718  0.158162379 -0.016387106
     3.012409200  0.931331300  9.237538100    -0.000030890  0.000034859  0.108260510

 POSITION                                       TOTAL-FORCE (eV/Angst)
 -----------------------------------------------------------------------------------
      4.35365      2.60223      6.93838         0.000468      0.003068      0.002110
      8.44412      1.90987      7.63345        -0.000040      0.000517      0.000077
      6.12708      2.55073      5.23657         0.000379     -0.000129      0.000055
      6.50440      5.81685      3.77867         0.000112     -0.000494      0.000146
      3.63375      4.99192      6.42774         0.000156      0.000626     -0.000903
      5.54342      4.02789      0.83847         0.000669     -0.000642     -0.000083
      3.00265      2.81053      3.50959         0.000109     -0.000305      0.000763
      5.30702      3.43123      8.98490        -0.000433      0.000157     -0.001179
      3.12879      6.36590      1.89284         0.000914     -0.001549      0.000690
      6.87668      6.36497      7.41574        -0.000021     -0.000601      0.000432
      7.39135      5.26272      1.46212        -0.001000     -0.000092      0.000253
      6.67707      2.06597      1.30246        -0.002591     -0.000134     -0.001904
      4.71464      5.99600      8.28016         0.000329     -0.000017     -0.000268
      5.10325      1.81982      3.22072         0.000947     -0.000404     -0.000189
 -----------------------------------------------------------------------------------
    total drift:                               -0.009226     -0.000972     -0.000955
```

### From the stresses to their changes

With a finite basis, VASP's normal stresses carry an offset, which its energies don't, and which falls as one over the volume. It can be read from any strain that changes the volume, provided that both its cells settled and stayed in the same state. Between the two signs, Simpson's rule gives the work per volume as (σ₊ + 4σ₀ + σ₋)·ε/3, and the excess of that over the rise in energy per volume, divided by the change in relative volume, is the offset.

| strain | work (MPa) | rise in energy (MPa) | change in relative volume | offset (GPa) |
| --- | --- | --- | --- | --- |
| 1 | 2.47 | -0.27 | 0.020 | 0.137 |
| 2 | 2.37 | -0.36 | 0.020 | 0.137 |
| 3 | 2.28 | -0.48 | 0.020 | 0.138 |

Their median, 0.137 GPa, times the unstrained volume over the cell's own, is taken off every normal stress from here on. The values span 0.002 GPa. That leaves the unstrained cell with a stress of -0.008 -0.013 -0.016 0.000 0.001 0.001 GPa.

Strain 1. Less the offset, the relaxed stress is 0.157 0.069 0.066 -0.007 -0.018 -0.018 GPa, and the opposite strain's -0.204 -0.108 -0.108 0.007 0.020 0.020. Half their difference is 0.180 0.088 0.087 -0.007 -0.019 -0.019 GPa. From the first points, with the atoms clamped, it is 0.975 0.345 0.325 0.025 -0.107 0.025 GPa. The atoms relaxed away from where the strain put them. Taking half the difference between the two signs, the root mean square and the largest shift of each element are, in mÅ: Li 6.6 and 6.6; Cl 16.8 and 25.0; Pd 4.5 and 4.8; Sn 6.6 and 9.2.

Strain 2. Less the offset, the relaxed stress is 0.070 0.185 0.055 0.006 -0.011 0.019 GPa, and the opposite strain's -0.099 -0.243 -0.105 0.006 0.011 -0.028. Half their difference is 0.084 0.214 0.080 0.000 -0.011 0.024 GPa. From the first points, with the atoms clamped, it is 0.346 0.924 0.260 -0.104 0.057 -0.067 GPa. The atoms relaxed away from where the strain put them. Taking half the difference between the two signs, the root mean square and the largest shift of each element are, in mÅ: Li 12.6 and 12.6; Cl 18.2 and 26.8; Pd 4.0 and 4.4; Sn 5.4 and 7.1.

Strain 3. Less the offset, the relaxed stress is 0.079 0.050 0.181 0.022 -0.040 -0.001 GPa, and the opposite strain's -0.101 -0.102 -0.254 -0.026 0.037 -0.006. Half their difference is 0.090 0.076 0.218 0.024 -0.039 0.003 GPa. From the first points, with the atoms clamped, it is 0.327 0.260 0.873 0.089 -0.056 0.066 GPa. The atoms relaxed away from where the strain put them. Taking half the difference between the two signs, the root mean square and the largest shift of each element are, in mÅ: Li 18.6 and 18.6; Cl 17.2 and 28.9; Pd 11.5 and 13.8; Sn 10.2 and 10.6.

Strain 4. Less the offset, the relaxed stress is -0.019 -0.020 0.023 0.096 0.007 -0.037 GPa, and the opposite strain's 0.002 -0.014 -0.059 -0.100 -0.006 0.035. Half their difference is -0.011 -0.003 0.041 0.098 0.007 -0.036 GPa. From the first points, with the atoms clamped, it is 0.037 -0.157 0.132 0.309 0.103 0.054 GPa. The atoms relaxed away from where the strain put them. Taking half the difference between the two signs, the root mean square and the largest shift of each element are, in mÅ: Li 31.2 and 31.2; Cl 22.5 and 38.1; Pd 10.3 and 11.6; Sn 16.8 and 20.9.

Strain 5. Less the offset, the relaxed stress is -0.037 -0.043 -0.081 0.015 0.112 -0.005 GPa, and the opposite strain's 0.017 0.002 0.033 -0.010 -0.123 0.000. Half their difference is -0.027 -0.022 -0.057 0.012 0.117 -0.003 GPa. From the first points, with the atoms clamped, it is -0.160 0.084 -0.084 0.103 0.481 0.036 GPa. The atoms relaxed away from where the strain put them. Taking half the difference between the two signs, the root mean square and the largest shift of each element are, in mÅ: Li 20.0 and 20.0; Cl 20.0 and 31.3; Pd 7.7 and 9.5; Sn 14.2 and 18.2.

Strain 6. Less the offset, the relaxed stress is -0.042 0.021 -0.012 -0.040 -0.003 0.086 GPa, and the opposite strain's 0.017 -0.059 -0.026 0.044 0.001 -0.089. Half their difference is -0.029 0.040 0.007 -0.042 -0.002 0.087 GPa. From the first points, with the atoms clamped, it is 0.038 -0.101 0.100 0.055 0.036 0.459 GPa. The atoms relaxed away from where the strain put them. Taking half the difference between the two signs, the root mean square and the largest shift of each element are, in mÅ: Li 5.7 and 5.7; Cl 18.2 and 26.0; Pd 3.5 and 4.3; Sn 5.6 and 5.7.

### Checks

The energies give a second estimate of each strain's stiffness, ε·Cε/|ε|², which owes nothing to the stresses. It can be much noisier, since the number of plane waves changes in steps with the cell, and so is only a check against gross errors. The sag is the work done on a cell, by the trapezoid rule, less its rise in energy, as a mean over the two signs. It is near zero if the response is linear, and large if the atoms or electrons fell into another state.

| strain | stiffness from the stresses (GPa) | from the energies (GPa) | mean sag (meV/atom) | largest shift of an atom (mÅ) | largest stress that the fit misses (GPa) |
| --- | --- | --- | --- | --- | --- |
| 1 | 18.0 | 18.2 | -0.001 | 25.2 | 0.002 |
| 2 | 21.4 | 22.2 | -0.007 | 28.1 | 0.003 |
| 3 | 21.8 | 22.6 | -0.007 | 31.8 | 0.002 |
| 4 | 6.5 | 6.8 | -0.006 | 39.2 | 0.003 |
| 5 | 7.8 | 7.9 | -0.002 | 37.1 | 0.003 |
| 6 | 5.8 | 6.0 | -0.003 | 27.7 | 0.003 |

To test the k-mesh, strain 1's relaxed cells were calculated again on a 6×6×4 mesh, without relaxing further. Less the offset, the stress came out, in GPa, as:

```
strain 1          0.1569 0.0691 0.0671 -0.0074 -0.0182 -0.0183
strain 1 reversed -0.2011 -0.1058 -0.1046 0.0066 0.0205 0.0199
```

Divided by the strain's smallest component, 1%, the change in half their difference moves a constant by at most 0.12 GPa.

To test the strain's size, strain 6 was repeated at half of it.

For ε₆ = 0.75%, the points were:

```
point 1
DAV:  12    -0.161873892171E+03    0.17350E-06   -0.59052E-07  3560   0.184E-02
   1 F= -.16187389E+03 E0= -.16187389E+03  d E =-.188409E-23
  in kB      -1.42802    -0.70013    -1.69177    -2.31177    -0.27675    -0.18195
  largest force 87.2 meV/Å
point 2
DAV:  10    -0.161875450896E+03    0.42075E-06   -0.84349E-07  3448   0.138E-02
   1 F= -.16187545E+03 E0= -.16187545E+03  d E =-.114390E-18
  in kB      -1.13002    -1.49824    -1.31671    -0.34999     0.18206     0.03149
  largest force 6.6 meV/Å
point 3
DAV:  11    -0.161875451365E+03   -0.15281E-06   -0.73955E-07  3208   0.178E-02
   1 F= -.16187545E+03 E0= -.16187545E+03  d E =-.479150E-12
  in kB      -1.12313    -1.44696    -1.24064    -0.37899     0.23967     0.02428
  largest force 13.2 meV/Å
point 4
DAV:   8    -0.161875485916E+03   -0.66259E-06   -0.31238E-06  4376   0.181E-02
   1 F= -.16187549E+03 E0= -.16187549E+03  d E =-.545789E-12
  in kB      -1.11980    -1.39800    -1.19470    -0.41947     0.19399     0.00071
  largest force 4.9 meV/Å
point 5
DAV:  14    -0.161875478818E+03    0.56787E-07   -0.25431E-07  3224   0.116E-02
   1 F= -.16187548E+03 E0= -.16187548E+03  d E =-.634570E-12
  in kB      -1.14291    -1.45373    -1.24853    -0.41625     0.20714     0.02449
  largest force 10.6 meV/Å
point 6
DAV:  14    -0.161875479035E+03   -0.14739E-07   -0.19373E-07  3208   0.802E-03
   1 F= -.16187548E+03 E0= -.16187548E+03  d E =-.802977E-12
  in kB      -1.11901    -1.44930    -1.26235    -0.41679     0.22117     0.01647
  largest force 11.8 meV/Å
point 7
DAV:  14    -0.161875483488E+03   -0.10439E-06   -0.88658E-08  3224   0.729E-03
   1 F= -.16187548E+03 E0= -.16187548E+03  d E =-.660527E-12
  in kB      -1.12217    -1.39504    -1.19945    -0.43783     0.18339     0.01327
  largest force 4.0 meV/Å
point 8
DAV:  14    -0.161875485759E+03   -0.34115E-07   -0.55909E-08  3200   0.529E-03
   1 F= -.16187549E+03 E0= -.16187549E+03  d E =-.686189E-12
  in kB      -1.13571    -1.41939    -1.22479    -0.43873     0.19584     0.01688
  largest force 2.7 meV/Å
point 9
DAV:  14    -0.161875485744E+03   -0.25775E-08   -0.83031E-09  2928   0.229E-03
   1 F= -.16187549E+03 E0= -.16187549E+03  d E =-.687632E-12
  in kB      -1.13411    -1.41921    -1.22286    -0.43843     0.19670     0.01610
  largest force 3.1 meV/Å
```

For ε₆ = −0.75%, the points were:

```
point 1
DAV:  12    -0.161873913201E+03    0.35566E-06   -0.50771E-07  3560   0.172E-02
   1 F= -.16187391E+03 E0= -.16187391E+03  d E =-.606165E-15
  in kB      -1.05377    -1.70190    -0.70315     2.28117     0.26883     0.17742
  largest force 87.7 meV/Å
point 2
DAV:   9    -0.161875442631E+03   -0.50493E-06   -0.30392E-06  4736   0.162E-02
   1 F= -.16187544E+03 E0= -.16187544E+03  d E =-.146624E-12
  in kB      -1.43046    -1.06839    -1.30384     0.33176    -0.20273    -0.00280
  largest force 16.5 meV/Å
point 3
DAV:  13    -0.161875318097E+03   -0.65960E-07   -0.21709E-07  3224   0.122E-02
   1 F= -.16187532E+03 E0= -.16187532E+03  d E =-.742815E-12
  in kB      -1.47825    -0.91700    -1.18321     0.29096    -0.29269    -0.01049
  largest force 20.8 meV/Å
point 4
DAV:   8    -0.161875495840E+03    0.17323E-06   -0.36116E-06  5352   0.231E-02
   1 F= -.16187550E+03 E0= -.16187550E+03  d E =-.179729E-11
  in kB      -1.40625    -1.03094    -1.18155     0.42488    -0.20438    -0.00506
  largest force 9.8 meV/Å
point 5
DAV:  14    -0.161875506739E+03   -0.34039E-07   -0.20580E-07  3200   0.106E-02
   1 F= -.16187551E+03 E0= -.16187551E+03  d E =-.193156E-11
  in kB      -1.39208    -1.01904    -1.17263     0.45553    -0.22327    -0.02725
  largest force 8.3 meV/Å
point 6
DAV:  14    -0.161875500252E+03    0.37948E-06   -0.39841E-07  3200   0.114E-02
   1 F= -.16187550E+03 E0= -.16187550E+03  d E =-.142261E-11
  in kB      -1.40610    -1.03624    -1.19532     0.44228    -0.20278    -0.02169
  largest force 10.2 meV/Å
point 7
DAV:  14    -0.161874920289E+03   -0.23940E-06   -0.15036E-06  3832   0.225E-02
   1 F= -.16187492E+03 E0= -.16187492E+03  d E =-.406563E-12
  in kB      -1.45109    -0.93723    -1.22613     0.43199    -0.16030     0.07899
  largest force 22.8 meV/Å
point 8
DAV:  14    -0.161875448880E+03   -0.49271E-07   -0.61638E-07  3240   0.169E-02
   1 F= -.16187545E+03 E0= -.16187545E+03  d E =-.119423E-11
  in kB      -1.43585    -1.02327    -1.20653     0.42305    -0.18001     0.02321
  largest force 19.5 meV/Å
point 9
DAV:  14    -0.161875495333E+03    0.14586E-06   -0.49794E-07  3224   0.145E-02
   1 F= -.16187550E+03 E0= -.16187550E+03  d E =-.151448E-11
  in kB      -1.42144    -1.03569    -1.19979     0.43339    -0.19389     0.00272
  largest force 13.1 meV/Å
point 10
DAV:  14    -0.161875495517E+03   -0.42461E-07   -0.29409E-07  3200   0.915E-03
   1 F= -.16187550E+03 E0= -.16187550E+03  d E =-.153312E-11
  in kB      -1.42254    -1.02843    -1.19196     0.43627    -0.18906     0.00085
  largest force 9.6 meV/Å
point 11
DAV:  14    -0.161875500849E+03   -0.33911E-07   -0.12647E-07  3208   0.810E-03
   1 F= -.16187550E+03 E0= -.16187550E+03  d E =-.143899E-11
  in kB      -1.43170    -1.04203    -1.16042     0.44375    -0.20465     0.00959
  largest force 5.2 meV/Å
point 12
DAV:  14    -0.161875505627E+03    0.14481E-06   -0.59490E-08  3224   0.657E-03
   1 F= -.16187551E+03 E0= -.16187551E+03  d E =-.150815E-11
  in kB      -1.42556    -1.04974    -1.17964     0.45174    -0.21505    -0.00872
  largest force 6.7 meV/Å
point 13
DAV:  14    -0.161875491677E+03   -0.15934E-07   -0.94150E-08  3120   0.682E-03
   1 F= -.16187549E+03 E0= -.16187549E+03  d E =-.180946E-11
  in kB      -1.42064    -1.03032    -1.20190     0.43233    -0.19772    -0.00023
  largest force 9.4 meV/Å
point 14
DAV:  14    -0.161875506172E+03    0.86777E-07   -0.16213E-07  2792   0.760E-03
   1 F= -.16187551E+03 E0= -.16187551E+03  d E =-.167523E-11
  in kB      -1.41644    -1.01788    -1.17013     0.44076    -0.21959     0.00313
  largest force 6.5 meV/Å
point 15
DAV:  14    -0.161875502775E+03   -0.11412E-06   -0.19420E-07  3096   0.948E-03
   1 F= -.16187550E+03 E0= -.16187550E+03  d E =-.144725E-11
  in kB      -1.43102    -1.04894    -1.19711     0.45767    -0.20203    -0.00369
  largest force 11.1 meV/Å
point 16
DAV:  14    -0.161875507146E+03   -0.87564E-07   -0.22357E-07  3040   0.102E-02
   1 F= -.16187551E+03 E0= -.16187551E+03  d E =-.156594E-11
  in kB      -1.40177    -1.02964    -1.16445     0.45285    -0.20956    -0.01543
  largest force 15.2 meV/Å
point 17
DAV:  14    -0.161875500051E+03   -0.28604E-07   -0.53462E-08  3168   0.593E-03
   1 F= -.16187550E+03 E0= -.16187550E+03  d E =-.179587E-11
  in kB      -1.42892    -1.02358    -1.18426     0.43018    -0.20521     0.00537
  largest force 5.5 meV/Å
point 18
DAV:  14    -0.161875500115E+03   -0.18190E-11   -0.11949E-08  2680   0.275E-03
   1 F= -.16187550E+03 E0= -.16187550E+03  d E =-.180021E-11
  in kB      -1.42735    -1.02100    -1.18343     0.42945    -0.20549     0.00600
  largest force 5.1 meV/Å
```

Less the offset, the relaxed stress is -0.023 0.005 -0.015 -0.020 -0.002 0.044 GPa, and the opposite strain's 0.006 -0.035 -0.019 0.021 -0.001 -0.043. Half their difference is -0.015 0.020 0.002 -0.020 -0.001 0.043 GPa. Doubled, that is -0.029 0.040 0.004 -0.040 -0.001 0.087 GPa, against the whole strain's -0.029 0.040 0.007 -0.042 -0.002 0.087. The difference has a part of 0.0009 GPa that is common to the three normal stresses, and at most 0.0020 GPa besides. The first is read as noise in the pressure, which any strain would have, and over a normal strain of 1% it is 0.09 GPa in a constant. The second holds noise as well as any curvature, and over the whole strain's smallest component, 1.5%, it is 0.13 GPa.

### The tensor

A least-squares fit of a tensor with the crystal's symmetry to all these stresses has 15 to spare. It leaves at most 0.29 GPa unexplained in a constant, and a standard deviation of 0.20 GPa. With the atoms relaxed it is, in GPa:

```
    18.0      8.6      8.8     -0.7     -1.8     -1.9
     8.6     21.4      7.8     -0.1     -1.4      2.6
     8.8      7.8     21.8      2.6     -3.8      0.4
    -0.7     -0.1      2.6      6.5      0.6     -2.6
    -1.8     -1.4     -3.8      0.6      7.8     -0.1
    -1.9      2.6      0.4     -2.6     -0.1      5.8
```

With the atoms clamped it is:

```
    97.5     34.5     32.6      2.5    -10.7      2.5
    34.5     92.4     26.0    -10.4      5.6     -6.7
    32.6     26.0     87.3      8.8     -5.6      6.6
     2.5    -10.4      8.8     20.6      6.9      3.6
   -10.7      5.6     -5.6      6.9     32.1      2.4
     2.5     -6.7      6.6      3.6      2.4     30.6
```

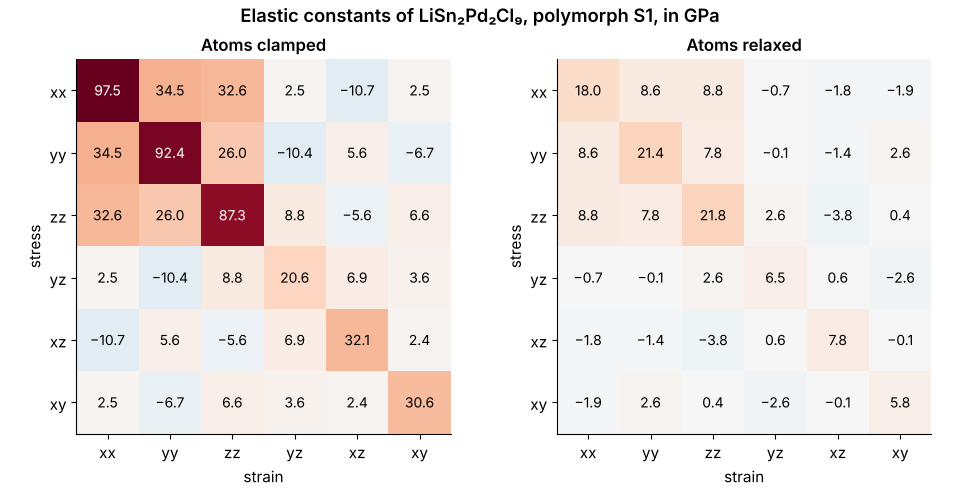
The elastic constants of polymorph S1 in GPa, with the atoms carried along by the strain (left) and after they relax (right). The atoms' own relaxation lowers the six diagonal constants by 68 to 82%.

The error bar of a constant is taken as the root of the summed squares of the fit's scatter, the change with the mesh and the change with the size of the strain, which is √(0.20² + 0.12² + 0.13²) = 0.27 GPa. A constant with an index of 1, 2 or 3 also has the noise in the pressure, which makes √(0.27² + 0.09²) = 0.29 GPa. It covers those alone, as far as the runs here test them. It leaves out the cutoff, the Fourier grids, the limit on forces, the stress left in the unstrained cell, the functional's error and the effect of temperature.

A crystal is mechanically stable if every strain costs energy, which needs all six eigenvalues to be positive in Kelvin's form, where each shear's row and column is multiplied by √2. They are 3.8, 10.0, 13.2, 15.9, 19.7 and 38.9 GPa. It is mechanically stable, since the tensor's least eigenvalue is 3.8 GPa, for a strain in the proportions ε₁ = 0.51, ε₂ = −0.26, ε₃ = −0.32, ε₄ = 0.84, ε₅ = −0.17, ε₆ = 1. This tests uniform strains only. The atoms relax within each strained cell's own size and symmetry, so an unstable vibration need not show.

### A polycrystal's moduli

The compliance is the tensor's inverse. In 1/TPa it is:

```
  101.28   -36.55   -36.91    56.23    -3.63    77.17
  -36.55    70.13    -6.72   -20.31     1.04   -51.59
  -36.91    -6.72    75.82   -52.60    30.72   -37.03
   56.23   -20.31   -52.60   237.86   -32.82   136.07
   -3.63     1.04    30.72   -32.82   144.62   -14.61
   77.17   -51.59   -37.03   136.07   -14.61   282.73
```

Voigt's bound gives every grain the same strain. With A = C₁₁ + C₂₂ + C₃₃ = 61.1, B = C₁₂ + C₁₃ + C₂₃ = 25.3 and D = C₄₄ + C₅₅ + C₆₆ = 20.2 GPa, the bulk modulus is (A + 2B)/9 = 12.4 GPa and the shear modulus (A − B + 3D)/15 = 6.4 GPa. Reuss's bound gives every grain the same stress. The same sums of the compliance are A′ = 247.23, B′ = -80.19 and D′ = 665.21 per TPa, so the bulk modulus is 1/(A′ + 2B′) = 11.5 GPa and the shear modulus 15/(4A′ − 4B′ + 3D′) = 4.5 GPa.

Hill's means of the two bounds are K = 12.0 GPa and G = 5.5 GPa. Young's modulus is then 9KG/(3K + G) = 14.3 GPa, and Poisson's ratio (3K − 2G)/(6K + 2G) = 0.301. The universal index of anisotropy comes from the ratios of the bounds, as 5 × 6.421/4.538 + 12.413/11.513 − 6 = 2.15, where an isotropic solid has 0. The bounds are so far apart that the means are only a rough guide.

Pugh's ratio K/G is 2.18. The larger it is, the more easily the crystal shears for its resistance to compression.

### How it depends on direction

Written with four indices, C_ijkl is the entry of Voigt's matrix, and S_ijkl is that of the compliance above, halved for each of its two pairs of indices that is a shear. Along a unit vector n, Young's modulus is 1/(S_ijkl n_i n_j n_k n_l), and the linear compressibility, by which a pressure shortens that direction, is S_ijkk n_i n_j. The shear modulus and Poisson's ratio also depend on a second direction at right angles, so the table has their ranges. The squares of the three sound speeds are the eigenvalues of C_ijkl n_j n_l over the density. The directions are those of the conventional cell.

| direction | Young's modulus (GPa) | linear compressibility (1/TPa) | shear modulus (GPa) | Poisson's ratio | sound speeds (km/s) |
| --- | --- | --- | --- | --- | --- |
| [1 0 0] | 9.9 | 27.83 | 3.5 to 7.0 | 0.09 to 0.64 | 1.24, 1.47, 2.30 |
| [0 1 0] | 18.9 | 23.77 | 2.1 to 7.6 | 0.14 to 0.41 | 0.84, 1.50, 2.61 |
| [0 0 1] | 13.3 | 38.06 | 2.9 to 7.2 | 0.11 to 0.38 | 1.09, 1.45, 2.37 |
| [1 1 0] | 7.9 | 21.92 | 5.1 to 7.3 | 0.09 to 0.73 | 1.28, 1.45, 2.42 |
| [1 −1 0] | 10.2 | 32.54 | 4.1 to 6.3 | -0.04 to 0.71 | 1.27, 1.42, 2.33 |
| [1 0 1] | 13.1 | 42.53 | 2.1 to 6.7 | 0.05 to 0.40 | 0.85, 1.39, 2.18 |
| [1 0 −1] | 21.1 | 21.73 | 4.2 to 7.9 | 0.02 to 0.52 | 1.20, 1.53, 2.81 |
| [0 1 1] | 13.0 | 28.25 | 4.3 to 5.3 | -0.06 to 0.69 | 1.23, 1.39, 2.41 |
| [0 1 −1] | 7.0 | 41.08 | 5.4 to 7.6 | 0.07 to 0.64 | 1.34, 1.49, 2.25 |
| [1 1 1] | 9.2 | 32.30 | 3.8 to 6.2 | 0.02 to 0.68 | 1.31, 1.34, 2.19 |
| [1 1 −1] | 19.2 | 24.32 | 2.4 to 9.2 | 0.06 to 0.47 | 0.94, 1.64, 2.76 |
| [1 −1 1] | 8.1 | 48.84 | 3.0 to 6.2 | 0.15 to 0.46 | 1.14, 1.35, 2.04 |
| [1 −1 −1] | 20.1 | 20.39 | 5.2 to 6.8 | 0.18 to 0.42 | 1.23, 1.47, 2.71 |

Over all directions, given as Cartesian unit vectors, Young's modulus runs from 6.0 GPa along (-0.32, 0.68, -0.66) to 24.7 GPa along (-0.49, 0.25, 0.83), and the linear compressibility runs from 15.62 per TPa along (0.72, -0.14, -0.68) to 48.85 per TPa along (0.58, -0.42, 0.70). The shear modulus runs from 1.9 to 9.7 GPa, and Poisson's ratio from -0.09 to 0.84. For some directions of pull it widens sideways, with a negative Poisson's ratio.

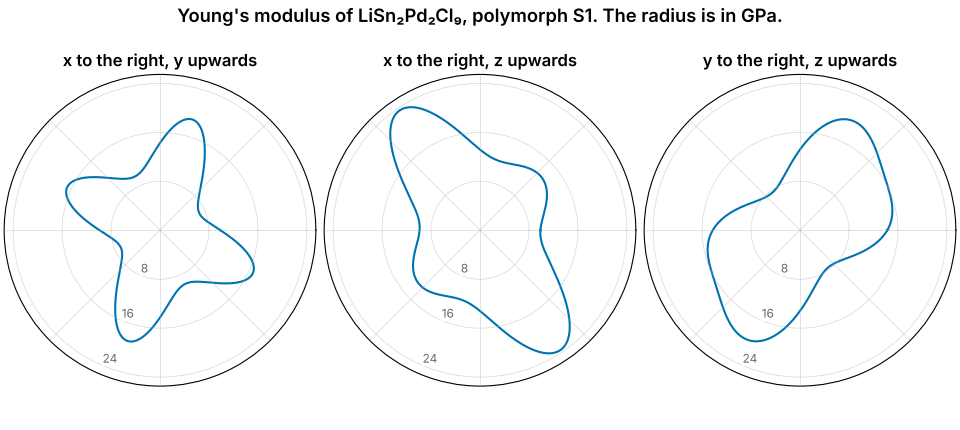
Young's modulus of polymorph S1 along each direction in the three Cartesian planes. An isotropic solid would give three equal circles. Over all directions, in these planes or not, it runs from 6.0 to 24.7 GPa.

### Sound and the Debye temperature

With the standard atomic masses, the cell's 776.25 u in 367.58 Å³ make a density ρ of 3.507 g/cm³. In a polycrystal the longitudinal speed is √((K + 4G/3)/ρ) = 2.344 km/s and the transverse √(G/ρ) = 1.250 km/s. With these as v_l and v_t, Debye's mean speed is v = [(2/v_t³ + 1/v_l³)/3]^(−1/3) = 1.397 km/s. Averaging the single crystal's own 1/v³ over directions gives 1.360 km/s instead. With 14 atoms in the cell, Debye's wave number is k_D = (6π² N/V)^(1/3) = 1.3114 per Å, and the Debye temperature is ħ k_D v/k_B = 140 K. It governs the lattice's heat capacity at low temperatures, and ignores the optical branches.

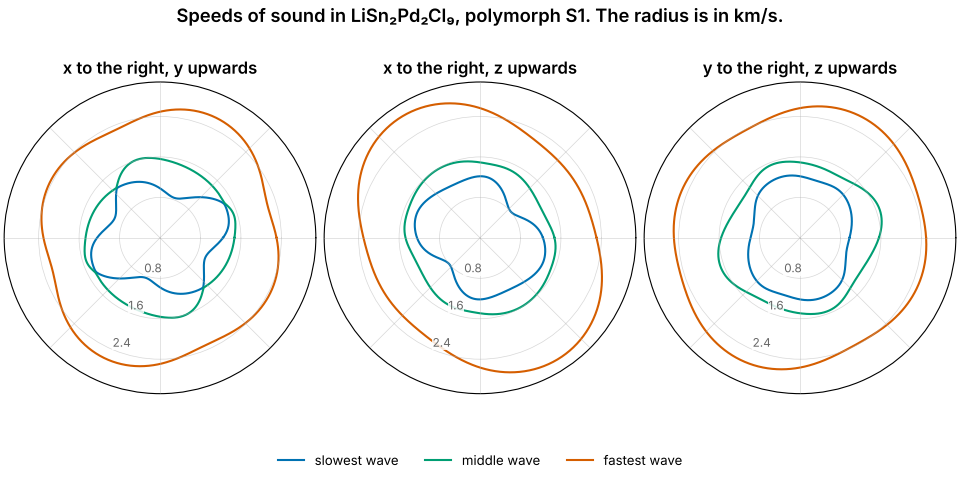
The phase speeds of the three sound waves of polymorph S1 along each direction in the three Cartesian planes. In these planes the slowest falls to 0.80 km/s, and the fastest reaches 2.85 km/s.

For error bars, the working above was repeated on 1,000 tensors. In each, every independent constant was shifted by a Gaussian draw with a standard deviation of 0.27 GPa. The noise in the pressure, 0.09 GPa, was drawn once for all the constants whose indices are both at most 3, and separately for each that has one such index. Half the range that holds the middle 68% of the results gives K = 12.0 ± 0.2 GPa, G = 5.5 ± 0.2 GPa, a Young's modulus of 14.3 ± 0.4 GPa, a Poisson's ratio of 0.301 ± 0.007, a longitudinal speed of 2.34 ± 0.02 km/s, a transverse speed of 1.25 ± 0.02 km/s and a Debye temperature of 140 ± 2 K. These leave out the uncertainty of Hill's mean itself, which the bounds put within ±0.5 GPa for K and ±0.9 GPa for G.

### Films

A film that is held to a substrate has an equal strain e in its plane and no stress on its faces. Its energy per volume is M e², where M is the plane's biaxial modulus, and its strain along the normal is proportional to e. The tensor gives these for the low-index planes:

| plane | biaxial modulus (GPa) | normal strain over e | energy at a misfit of 2% (meV/atom) |
| --- | --- | --- | --- |
| (1 0 0) | 21.3 | -0.72 | 1.4 |
| (0 1 0) | 21.7 | -0.86 | 1.4 |
| (0 0 1) | 21.3 | -0.83 | 1.4 |
| (1 1 0) | 18.3 | -0.93 | 1.2 |
| (1 0 1) | 28.8 | -0.69 | 1.9 |
| (1 0 −1) | 21.5 | -0.57 | 1.4 |
| (1 −1 0) | 20.1 | -0.89 | 1.3 |
| (0 1 1) | 20.4 | -0.78 | 1.3 |
| (0 1 −1) | 19.0 | -1.17 | 1.2 |
| (1 1 1) | 17.7 | -1.17 | 1.2 |
| (1 1 −1) | 22.1 | -0.57 | 1.4 |
| (1 −1 1) | 20.3 | -1.10 | 1.3 |
| (1 −1 −1) | 20.8 | -0.72 | 1.4 |

### How far to trust it

These are the constants of a perfect crystal at 0 K without vibrations. Warming usually softens a crystal, and pores soften a polycrystal much more. No error bar here covers the functional's own error. The cell has no centre of inversion, so a strain may polarise it. These constants are at zero electric field, and the sound speeds leave out the stiffening that such a polarisation would bring.

Further known sources of error: the PAW files or their frozen cores.

## Compression and biaxial strain of LiSn2Pd2Cl9, polymorph S1

The elastic constants hold for small strains. These calculations go further, to see how the crystal stiffens under pressure, which of its bonds give way, and what it would cost to hold it to a substrate. They also follow its gap.

### The set-up

The settings and the unstrained structure are those of the elastic constants: VASP with plane waves up to 600 eV and r²SCAN+rVV10, in a cell of 14 atoms with a 5×4×3 k-mesh. There is no spin polarisation or spin–orbit coupling. Normal stresses first have the finite basis's offset taken off, which the strained cells put at 0.137 GPa, with tension positive, times the unstrained volume over the cell's own. The unstrained cell keeps a stress of -0.008 -0.013 -0.016 0.000 0.001 0.001 GPa, with tension positive and in the order xx, yy, zz, yz, xz, xy. All pressures, stresses and energies here are counted from the unstrained cell's. A gap is the least over the k-mesh and the two k-points at which an earlier k-mesh had its band edges, so an edge that moved elsewhere, or to another k-point that was equivalent before the strain, would be missed. The k-points are in the calculated cell's reciprocal vectors. A relaxation starts from a guess in the open learned potential PET-OMat, as far as that stays near the start, and DFT takes it to forces under 10 meV/Å, or 20 after eight points. One that doesn't get there may end by repeating its best geometry. For each point the listings have VASP's last cycle, its energy in eV and its stress, and then the largest force. The stress is in kbar, in the order xx, yy, zz, xy, yz, zx, and is positive in compression, so a tenth of the mean of the first three is a pressure in GPa. The unstrained cell's last point was:

```
DAV:  14    -0.161875907358E+03   -0.87311E-09   -0.92564E-09  2840   0.247E-03
   1 F= -.16187591E+03 E0= -.16187591E+03  d E =-.851595E-12
  in kB      -1.28488    -1.23767    -1.20815    -0.01232    -0.00367    -0.00882
```

The levels, in eV, are:

```
on the mesh  k = 0.0000 0.0000 0.0000  highest filled 1.3603  lowest empty 2.8723
on the mesh  k = -0.2000 -0.2500 0.3333  highest filled 1.1163  lowest empty 2.7615
at an edge   k = -0.5000 0.0000 -0.5000  highest filled 1.3603  lowest empty 3.0326
at an edge   k = -0.5000 -0.5000 0.0000  highest filled 0.8728  lowest empty 2.7459
```

The gap is 2.7459 − 1.3603 = 1.3856 eV.

### Under pressure

At each pressure the cell and the atoms relax to the least enthalpy, E + PV. The cell keeps its atoms and whatever symmetry it has, so a transition that needs a larger or less symmetric one would not show. Space groups are those found within 0.01 Å.

At a target of -0.50 GPa the points were:

```
point 1
DAV:  12    -0.161857302972E+03    0.15264E-06   -0.56965E-07  3528   0.186E-02
   1 F= -.16185730E+03 E0= -.16185730E+03  d E =-.166876E-14
  in kB      -5.03465    -5.21146    -5.14610     0.00509    -0.00228    -0.02076
  largest force 16.1 meV/Å
point 2
DAV:  12    -0.161848283050E+03   -0.42375E-07   -0.64865E-07  3224   0.147E-02
   1 F= -.16184828E+03 E0= -.16184828E+03  d E =-.381714E-22
  in kB      -5.99644    -5.98210    -5.90080    -0.01515    -0.01913     0.09498
  largest force 12.6 meV/Å
point 3
DAV:  10    -0.161840115420E+03    0.49065E-06   -0.81171E-07  3896   0.115E-02
   1 F= -.16184012E+03 E0= -.16184012E+03  d E =-.332157E-20
  in kB      -6.22649    -6.21285    -6.14842    -0.02135    -0.00974     0.00593
  largest force 18.4 meV/Å
point 4
DAV:  12    -0.161840108338E+03    0.47392E-06   -0.36525E-07  3224   0.176E-02
   1 F= -.16184011E+03 E0= -.16184011E+03  d E =-.238952E-20
  in kB      -6.22311    -6.18621    -6.14430    -0.00663    -0.02467    -0.01821
  largest force 18.7 meV/Å
point 5
DAV:   9    -0.161840537389E+03   -0.41600E-06   -0.40633E-06  5864   0.234E-02
   1 F= -.16184054E+03 E0= -.16184054E+03  d E =-.360696E-20
  in kB      -6.22861    -6.16538    -6.11731    -0.03226    -0.00889    -0.01474
  largest force 11.8 meV/Å
point 6
DAV:   9    -0.161841038104E+03   -0.49564E-06   -0.39983E-07  3224   0.141E-02
   1 F= -.16184104E+03 E0= -.16184104E+03  d E =-.251750E-20
  in kB      -6.21776    -6.16634    -6.07289    -0.03652    -0.02582    -0.02111
  largest force 9.3 meV/Å
```

The last point's cell, positions and forces are:

```
  volume of cell :      388.67
      direct lattice vectors                 reciprocal lattice vectors
     6.429023768 -0.013265649  0.057149698     0.155870385 -0.047186157 -0.047600700
     1.941020042  6.418759055 -0.006912348     0.000459393  0.155637686 -0.015552368
     3.164643622  0.933687216  9.437195401    -0.000943582  0.000399748  0.106240553

 POSITION                                       TOTAL-FORCE (eV/Angst)
 -----------------------------------------------------------------------------------
      4.52882      2.63200      7.15621        -0.007154      0.000195      0.005947
      8.73737      1.93208      7.83443        -0.000399      0.001268     -0.001520
      6.25080      2.56700      5.37390         0.003720      0.001326      0.001180
      6.74103      5.98813      3.82341        -0.001663     -0.001018      0.001122
      3.83110      5.05542      6.64338        -0.000345      0.001295     -0.000108
      5.75399      4.15782      0.94332        -0.000439      0.001230     -0.000785
      3.14478      2.85557      3.54747        -0.001519      0.000823      0.000881
      5.47071      3.48634      9.20390        -0.000124     -0.000122      0.000792
      3.19895      6.50741      1.85622        -0.001509     -0.000685     -0.000707
      7.11052      6.42076      7.62038        -0.000451      0.000196     -0.000150
      7.60538      5.41707      1.50727         0.005494     -0.001994      0.001825
      6.84541      2.16873      1.39128         0.006165     -0.001311     -0.003090
      4.93334      6.09403      8.46522        -0.000329     -0.000100     -0.002311
      5.26642      1.89293      3.31411        -0.001448     -0.001103     -0.003078
 -----------------------------------------------------------------------------------
    total drift:                                0.004329     -0.011889      0.003396
```

The levels, in eV, are:

```
on the mesh  k = 0.0000 0.0000 0.0000  highest filled 0.8412  lowest empty 2.4071
on the mesh  k = -0.2000 -0.2500 0.3333  highest filled 0.6235  lowest empty 2.3012
at an edge   k = -0.5000 0.0000 -0.5000  highest filled 0.8394  lowest empty 2.5785
at an edge   k = -0.5000 -0.5000 0.0000  highest filled 0.4117  lowest empty 2.2843
```

The gap is 2.2843 − 0.8412 = 1.4431 eV.

At a target of 0.50 GPa the points were:

```
point 1
DAV:  10    -0.161861104048E+03   -0.54263E-06   -0.93789E-07  4008   0.272E-02
   1 F= -.16186110E+03 E0= -.16186110E+03  d E =-.209478E-18
  in kB       2.73963     2.98853     2.77875     0.04076     0.09203    -0.13543
  largest force 11.5 meV/Å
point 2
DAV:   9    -0.161855024534E+03    0.55089E-06   -0.49615E-06  6408   0.268E-02
   1 F= -.16185502E+03 E0= -.16185502E+03  d E =-.360067E-15
  in kB       3.55761     3.64060     3.68441     0.05106     0.01620    -0.04351
  largest force 12.9 meV/Å
point 3
DAV:  10    -0.161854745595E+03    0.15366E-06   -0.50252E-07  3208   0.155E-02
   1 F= -.16185475E+03 E0= -.16185475E+03  d E =-.213160E-14
  in kB       3.77006     3.76812     3.82602    -0.01217    -0.00182    -0.02951
  largest force 12.1 meV/Å
point 4
DAV:  10    -0.161855384952E+03   -0.63337E-07   -0.77722E-07  3192   0.212E-02
   1 F= -.16185538E+03 E0= -.16185538E+03  d E =-.480454E-14
  in kB       3.63923     3.67965     3.71883    -0.00498    -0.00295    -0.00489
  largest force 13.7 meV/Å
point 5
DAV:   8    -0.161855106333E+03   -0.50206E-07   -0.24243E-06  4552   0.208E-02
   1 F= -.16185511E+03 E0= -.16185511E+03  d E =-.632477E-14
  in kB       3.71595     3.74480     3.76327    -0.03287     0.00658    -0.02924
  largest force 3.5 meV/Å
```

The last point's cell, positions and forces are:

```
  volume of cell :      354.29
      direct lattice vectors                 reciprocal lattice vectors
     6.214286541  0.001631511 -0.031110529     0.160698823 -0.048540397 -0.046629273
     1.890901952  6.255671433  0.004566746    -0.000127179  0.159905809 -0.017018064
     2.934369478  0.971011821  9.101930886     0.000549335 -0.000246142  0.109715957

 POSITION                                       TOTAL-FORCE (eV/Angst)
 -----------------------------------------------------------------------------------
      4.28491      2.63909      6.80874         0.001506     -0.000530     -0.002367
      8.30243      2.03599      7.50099         0.003115      0.001528     -0.000530
      6.06336      2.59468      5.14481         0.000530     -0.001142     -0.003217
      6.45968      5.79551      3.75152        -0.002415     -0.000453     -0.000533
      3.58652      5.02390      6.28430         0.001121     -0.000160      0.001814
      5.48626      4.04892      0.79517        -0.000852     -0.000159     -0.000155
      2.92705      2.83237      3.47423        -0.000769      0.000778     -0.000515
      5.25449      3.44001      8.84738         0.000034      0.001073      0.002389
      3.16936      6.28729      1.90782        -0.002010     -0.000519      0.000242
      6.81396      6.37347      7.27045        -0.000179      0.000249      0.001965
      7.34113      5.26165      1.43686         0.001269     -0.000706      0.000833
      6.60801      2.08424      1.25062        -0.000451     -0.000624     -0.000347
      4.66141      6.00200      8.15184        -0.000982      0.000447      0.000485
      5.02067      1.83908      3.15132         0.000083      0.000219     -0.000064
 -----------------------------------------------------------------------------------
    total drift:                                0.009909     -0.003584     -0.000622
```

The levels, in eV, are:

```
on the mesh  k = 0.4000 0.0000 0.3333  highest filled 1.7196  lowest empty 3.3391
on the mesh  k = -0.2000 -0.2500 0.3333  highest filled 1.4575  lowest empty 3.0874
at an edge   k = -0.5000 0.0000 -0.5000  highest filled 1.7206  lowest empty 3.3501
at an edge   k = -0.5000 -0.5000 0.0000  highest filled 1.1909  lowest empty 3.0717
```

The gap is 3.0717 − 1.7206 = 1.3511 eV.

At a target of 1.50 GPa the points were:

```
point 1
DAV:  10    -0.161768746372E+03   -0.62433E-06   -0.87097E-07  4032   0.262E-02
   1 F= -.16176875E+03 E0= -.16176875E+03  d E =-.633955E-23
  in kB      11.50775    12.05206    11.39842     0.11936     0.23390    -0.29969
  largest force 19.5 meV/Å
point 2
DAV:  10    -0.161744327434E+03    0.38873E-06   -0.11429E-06  4056   0.131E-02
   1 F= -.16174433E+03 E0= -.16174433E+03  d E =-.151264E-15
  in kB      13.53473    13.53604    13.53422     0.06220     0.08481    -0.06340
  largest force 10.6 meV/Å
point 3
DAV:   9    -0.161742055515E+03   -0.29426E-06   -0.93943E-07  3560   0.162E-02
   1 F= -.16174206E+03 E0= -.16174206E+03  d E =-.161164E-13
  in kB      13.65891    13.69340    13.72018     0.00435     0.02128    -0.02241
  largest force 8.8 meV/Å
```

The last point's cell, positions and forces are:

```
  volume of cell :      335.85
      direct lattice vectors                 reciprocal lattice vectors
     6.117064554  0.014844929 -0.080138888     0.162994356 -0.049470439 -0.046012488
     1.874624344  6.155731318  0.022308151    -0.000634057  0.162709492 -0.018257784
     2.817751456  1.009262121  8.896474820     0.001469833 -0.000853625  0.112035377

 POSITION                                       TOTAL-FORCE (eV/Angst)
 -----------------------------------------------------------------------------------
      4.15711      2.66947      6.58644         0.001749      0.004839     -0.007180
      8.10949      2.12488      7.30309        -0.000894     -0.000981      0.001597
      5.96640      2.60676      5.00446         0.000036     -0.000215     -0.000721
      6.33761      5.67948      3.71471        -0.001286      0.000817      0.000031
      3.47296      5.03581      6.07514        -0.000015      0.000692      0.002007
      5.37107      3.99471      0.72522         0.000473     -0.000624      0.001601
      2.82041      2.80348      3.43792         0.000459      0.000044      0.000383
      5.14764      3.42557      8.63338        -0.001583     -0.000596      0.001059
      3.16430      6.15473      1.95349        -0.000483     -0.000560     -0.000888
      6.67421      6.35429      7.07534        -0.001756      0.000529      0.001577
      7.22735      5.17557      1.40913         0.000407     -0.000545      0.001192
      6.50113      2.03831      1.17340         0.001042     -0.002152     -0.001337
      4.53552      5.96497      7.97231         0.000331     -0.001692      0.001001
      4.89776      1.80577      3.04877         0.001520      0.000444     -0.000322
 -----------------------------------------------------------------------------------
    total drift:                                0.015586     -0.007556     -0.015289
```

The levels, in eV, are:

```
on the mesh  k = 0.4000 0.0000 0.3333  highest filled 2.2686  lowest empty 3.8244
on the mesh  k = -0.2000 -0.2500 0.3333  highest filled 1.9772  lowest empty 3.5937
at an edge   k = -0.5000 0.0000 -0.5000  highest filled 2.2707  lowest empty 3.8344
at an edge   k = -0.5000 -0.5000 0.0000  highest filled 1.6742  lowest empty 3.5771
```

The gap is 3.5771 − 2.2707 = 1.3064 eV.

At a target of 2.00 GPa the points were:

```
point 1
DAV:  12    -0.161701931039E+03    0.29111E-06   -0.41958E-07  3576   0.134E-02
   1 F= -.16170193E+03 E0= -.16170193E+03  d E =-.268758E-25
  in kB      15.90696    16.58524    15.78311     0.18897     0.27998    -0.30547
  largest force 27.2 meV/Å
point 2
DAV:  10    -0.161668390342E+03    0.62901E-06   -0.12643E-06  4024   0.119E-02
   1 F= -.16166839E+03 E0= -.16166839E+03  d E =-.368112E-12
  in kB      18.68083    18.63659    18.55338     0.06537     0.09397    -0.09252
  largest force 8.4 meV/Å
point 3
DAV:  10    -0.161665558580E+03   -0.18832E-06   -0.50682E-07  3280   0.181E-02
   1 F= -.16166556E+03 E0= -.16166556E+03  d E =-.120641E-11
  in kB      18.69787    18.71021    18.71494     0.04330     0.06674    -0.03877
  largest force 11.1 meV/Å
point 4
DAV:   7    -0.161668332415E+03   -0.32470E-06   -0.18540E-06  4672   0.235E-02
   1 F= -.16166833E+03 E0= -.16166833E+03  d E =-.189808E-11
  in kB      18.39128    18.41680    18.49903     0.02845     0.00840     0.02022
  largest force 5.9 meV/Å
```

The last point's cell, positions and forces are:

```
  volume of cell :      329.14
      direct lattice vectors                 reciprocal lattice vectors
     6.089146719  0.027981504 -0.101606243     0.163694191 -0.049949260 -0.045663630
     1.879394320  6.123750284  0.038742829    -0.001070722  0.163747896 -0.019072354
     2.774652953  1.043683113  8.804892963     0.001893701 -0.001296917  0.113130189

 POSITION                                       TOTAL-FORCE (eV/Angst)
 -----------------------------------------------------------------------------------
      4.10069      2.71821      6.49258        -0.001245      0.005163     -0.002641
      8.04712      2.19034      7.21820        -0.001656     -0.000971      0.000696
      5.93129      2.62485      4.94524         0.001414      0.001738     -0.000276
      6.31788      5.64707      3.70289        -0.001511      0.000038     -0.000372
      3.43925      5.07364      5.98764        -0.000580     -0.001239      0.003264
      5.34675      3.98673      0.70634         0.001141     -0.000380      0.000248
      2.78550      2.78668      3.42668         0.002015      0.000275     -0.000420
      5.11396      3.44311      8.54099        -0.000816      0.000396      0.000325
      3.17446      6.10706      1.97510         0.001741      0.000795     -0.001509
      6.63191      6.37709      6.99819         0.000869     -0.002363     -0.000009
      7.20466      5.15452      1.40284         0.000433     -0.002455     -0.000015
      6.47533      2.02940      1.14245        -0.000118     -0.001634      0.000388
      4.49963      5.97766      7.89805         0.000112      0.000176     -0.000630
      4.86082      1.79946      3.00378        -0.001799      0.000461      0.000952
 -----------------------------------------------------------------------------------
    total drift:                               -0.005885      0.004588      0.005963
```

The levels, in eV, are:

```
on the mesh  k = 0.4000 0.0000 0.3333  highest filled 2.4786  lowest empty 4.0156
on the mesh  k = -0.4000 0.5000 0.3333  highest filled 1.8913  lowest empty 3.7929
at an edge   k = -0.5000 0.0000 -0.5000  highest filled 2.4811  lowest empty 4.0259
at an edge   k = -0.5000 -0.5000 0.0000  highest filled 1.8958  lowest empty 3.7767
```

The gap is 3.7767 − 2.4811 = 1.2956 eV.

At a target of 4.00 GPa the points were:

```
point 1
DAV:  10    -0.161351030323E+03   -0.53600E-06   -0.89037E-07  4040   0.181E-02
   1 F= -.16135103E+03 E0= -.16135103E+03  d E =-.580299E-25
  in kB      34.32461    35.90861    34.11748     0.23966     0.45378    -0.55500
  largest force 53.7 meV/Å
point 2
DAV:  11    -0.161288811381E+03    0.54505E-06   -0.86890E-07  3688   0.195E-02
   1 F= -.16128881E+03 E0= -.16128881E+03  d E =-.168206E-14
  in kB      38.66020    38.58499    38.51131     0.29100     0.23338    -0.17303
  largest force 15.1 meV/Å
point 3
DAV:   9    -0.161284803912E+03   -0.28975E-06   -0.22739E-06  4944   0.244E-02
   1 F= -.16128480E+03 E0= -.16128480E+03  d E =-.226626E-11
  in kB      38.76160    38.62404    38.79231     0.15129     0.09439     0.00377
  largest force 14.6 meV/Å
point 4
DAV:   9    -0.161291611542E+03   -0.16245E-06   -0.89599E-07  3400   0.188E-02
   1 F= -.16129161E+03 E0= -.16129161E+03  d E =-.732730E-90
  in kB      38.37778    38.33583    38.49924    -0.03516    -0.04964     0.06227
  largest force 11.9 meV/Å
point 5
DAV:  11    -0.161293492381E+03   -0.41157E-06   -0.26419E-07  3224   0.123E-02
   1 F= -.16129349E+03 E0= -.16129349E+03  d E =-.282613E-22
  in kB      38.17852    38.22200    38.22535    -0.07049    -0.05406    -0.02209
  largest force 7.0 meV/Å
```

The last point's cell, positions and forces are:

```
  volume of cell :      308.64
      direct lattice vectors                 reciprocal lattice vectors
     6.009321923  0.079379481 -0.162085682     0.165894504 -0.052191497 -0.044602681
     1.906532890  5.994760201  0.076403854    -0.002792899  0.167971851 -0.021284476
     2.655226623  1.128264943  8.555576942     0.003167818 -0.002488808  0.116227902

 POSITION                                       TOTAL-FORCE (eV/Angst)
 -----------------------------------------------------------------------------------
      3.98009      2.79784      6.21490         0.000657      0.004426      0.005391
      7.89014      2.39224      6.96945         0.000058      0.000465     -0.000474
      5.84182      2.63819      4.76816        -0.001472     -0.002743     -0.000243
      6.25454      5.52759      3.65587         0.000306     -0.000442     -0.002550
      3.36040      5.13818      5.75192         0.000214     -0.001175      0.000739
      5.28746      3.96910      0.64216         0.001078      0.001343     -0.002096
      2.68516      2.73710      3.41939         0.000601      0.000007     -0.002929
      5.02801      3.45806      8.30215         0.000249     -0.000768      0.000578
      3.21416      5.93605      2.05233        -0.001141     -0.000806      0.001638
      6.52059      6.38134      6.77252        -0.000195     -0.002831     -0.001980
      7.14938      5.08810      1.37944         0.002933      0.000382     -0.001412
      6.40649      2.01262      1.05975        -0.000170      0.002751     -0.000095
      4.40591      5.98089      7.69200        -0.000653     -0.002268      0.000942
      4.74158      1.78608      2.86323        -0.002465      0.001658      0.002489
 -----------------------------------------------------------------------------------
    total drift:                                0.000352     -0.009891     -0.000830
```

The levels, in eV, are:

```
on the mesh  k = 0.4000 0.0000 0.3333  highest filled 3.1776  lowest empty 4.6340
on the mesh  k = -0.4000 0.5000 0.3333  highest filled 2.6513  lowest empty 4.4415
at an edge   k = -0.5000 0.0000 -0.5000  highest filled 3.1826  lowest empty 4.6477
at an edge   k = -0.5000 -0.5000 0.0000  highest filled 2.6548  lowest empty 4.4420
```

The gap is 4.4415 − 3.1826 = 1.2589 eV.

Together, the points are:

| pressure (GPa) | volume (Å³/atom) | energy (meV/atom) | a, b, c (Å) | space group | gap (eV) | Li–Cl (Å) | Pd–Cl (Å) | Sn–Cl (Å) |
| --- | --- | --- | --- | --- | --- | --- | --- | --- |
| -0.498 | 27.762 | 2.49 | 6.4293, 6.7058, 9.9974 | P1 | 1.443 | 2.5233 | 2.3811 | 2.4440 |
| 0.000 | 26.256 | 0.00 | 6.2938, 6.6022, 9.7652 | P1 | 1.386 | 2.4985 | 2.3822 | 2.4383 |
| 0.504 | 25.307 | 1.49 | 6.2144, 6.5352, 9.6124 | P1 | 1.351 | 2.4804 | 2.3816 | 2.4340 |
| 1.506 | 23.989 | 9.56 | 6.1176, 6.4349, 9.3865 | P1 | 1.306 | 2.4571 | 2.3792 | 2.4270 |
| 1.984 | 23.510 | 14.83 | 6.0901, 6.4058, 9.2905 | P1 | 1.296 | 2.4499 | 2.3774 | 2.4243 |
| 3.971 | 22.046 | 41.60 | 6.0120, 6.2911, 9.0289 | P1 | 1.259 | 2.4272 | 2.3690 | 2.4162 |

By 3.97 GPa the crystal's lengths have changed by -5.66% on average, and its mean bond lengths by -2.85% for Li–Cl, -0.55% for Pd–Cl and -0.91% for Sn–Cl. The columns of bonds follow the same pairs of atoms at every pressure, those that at rest are within 1.2 times an atom's nearest distance and under 1 Å longer than the sum of the covalent radii, or else under 1.1 times that sum, counting only a cation's distances to anions. No kind of bond shortens nearly as much as the cell, so the volume is lost largely by bending or from the spaces between the polyhedra.

The Birch–Murnaghan equation of third order is P = (3K/2)(x⁷ − x⁵)[1 + (3/4)(K′ − 4)(x² − 1)], with x = (V₀/V)^(1/3). With V₀ held at 26.256 Å³/atom, a fit to 6 points gives K = 11.6 ± 0.1 GPa and K′ = 8.09 ± 0.18, where the error bars are the standard errors of the fit. It returns the pressures -0.515 0.000 0.496 1.497 1.978 3.977 GPa, and misses none by more than 0.017. The same equation fitted to the energies, with V₀ free, gives V₀ = 26.294 Å³/atom, K = 11.5 GPa and K′ = 8.11. A single crystal under pressure has the same stress everywhere, so K should equal Reuss's bound from the elastic tensor, which is 11.5 GPa.

The parabola through the three points nearest to zero pressure gives the gap a slope of -92.1 ± 18.0 meV/GPa. Against the logarithm of the volume the slope, which is the gap's deformation potential, is +0.974 ± 0.002 eV. The error bar is the largest change as further points join the fit.

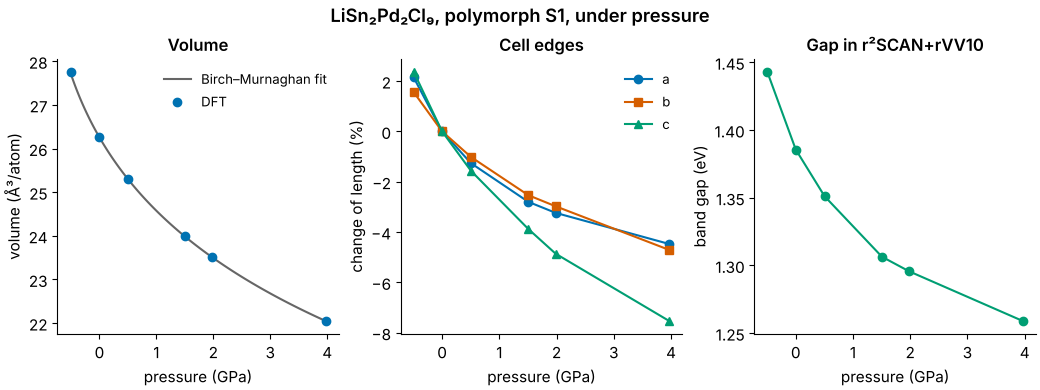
The volume of polymorph S1 against pressure (left), and the change in its cell's edges (middle) and its gap in DFT (right). That is the conventional P1 cell of these runs, whose a, b and c at rest are 6.29, 6.60 and 9.77 Å. At 3.97 GPa the volume is 16.0% smaller than at rest.

### As a strained film

The (0 0 1) planes are the lattice's most widely spaced, with the normal (0.00, 0.00, 1.00), and are the one orientation tried for a film. That plane is stretched or squeezed equally in all directions, as a substrate would hold it, with a positive misfit for a stretch, while the atoms, the thickness and the tilt of the cell's third axis relax. The cell is bulk crystal, with no surface or interface.

At a misfit of -3.0% the points were:

```
point 1
DAV:  12    -0.161824283413E+03    0.41927E-06   -0.35029E-07  3552   0.123E-02
   1 F= -.16182428E+03 E0= -.16182428E+03  d E =-.138828E-12
  in kB       4.87946     6.29043    -2.48419    -0.79628    -0.03218    -0.15866
  largest force 25.3 meV/Å
point 2
DAV:  12    -0.161825544352E+03    0.37516E-06   -0.88791E-07  3224   0.204E-02
   1 F= -.16182554E+03 E0= -.16182554E+03  d E =-.214438E-22
  in kB       5.66341     6.79869    -1.35764    -0.68782     0.02609     0.01208
  largest force 20.9 meV/Å
point 3
DAV:  10    -0.161824950889E+03   -0.51665E-06   -0.99221E-07  3984   0.174E-02
   1 F= -.16182495E+03 E0= -.16182495E+03  d E =-.151772E-22
  in kB       6.14161     6.85270    -1.06333    -0.58893     0.03555    -0.09267
  largest force 17.9 meV/Å
point 4
DAV:  10    -0.161825634818E+03    0.37039E-06   -0.76228E-07  3696   0.143E-02
   1 F= -.16182563E+03 E0= -.16182563E+03  d E =-.208054E-22
  in kB       5.85285     6.82260    -1.21372    -0.59303     0.01159    -0.01275
  largest force 9.3 meV/Å
point 5
DAV:   9    -0.161825642258E+03   -0.54863E-07   -0.29525E-06  4544   0.167E-02
   1 F= -.16182564E+03 E0= -.16182564E+03  d E =-.660220E-22
  in kB       5.84276     6.80829    -1.27465    -0.63183     0.01563    -0.08538
  largest force 11.3 meV/Å
point 6
DAV:  10    -0.161825685457E+03   -0.10853E-06   -0.52262E-07  3176   0.143E-02
   1 F= -.16182569E+03 E0= -.16182569E+03  d E =-.344946E-22
  in kB       5.79051     6.81700    -1.28055    -0.62617    -0.01112    -0.02033
  largest force 3.4 meV/Å
```

The last point's cell, positions and forces are:

```
  volume of cell :      355.63
      direct lattice vectors                 reciprocal lattice vectors
     6.104925437 -0.006211055  0.004961771     0.163789017 -0.049722986 -0.046065476
     1.849855564  6.131137103 -0.040646891     0.000177895  0.162949404 -0.014903496
     2.932989768  0.865180297  9.494575912    -0.000084833  0.000723582  0.105283563

 POSITION                                       TOTAL-FORCE (eV/Angst)
 -----------------------------------------------------------------------------------
      4.29453      2.46079      7.13434        -0.002089      0.002465      0.001184
      8.16454      1.92545      7.85897        -0.001121     -0.000806      0.001506
      6.00018      2.41575      5.35260         0.000315     -0.001740     -0.000013
      6.31502      5.63072      3.78966        -0.000177      0.000902     -0.000369
      3.58560      4.80817      6.60754        -0.000895     -0.001151      0.000744
      5.34591      3.96453      0.78634        -0.000757     -0.000361      0.001070
      2.89670      2.85711      3.59849         0.001111      0.001281      0.000036
      5.18948      3.25898      9.23312        -0.001155      0.000038     -0.000916
      3.14354      6.16210      1.94790        -0.000018      0.000079     -0.001922
      6.75127      6.14355      7.58994        -0.000887     -0.000209     -0.000150
      7.19994      5.16683      1.44521         0.001694      0.000106     -0.000319
      6.49348      2.04774      1.34564         0.002117     -0.000070     -0.001634
      4.59836      5.80871      8.50110        -0.000502     -0.000341      0.000218
      4.96658      1.81108      3.30533         0.002362     -0.000195      0.000566
 -----------------------------------------------------------------------------------
    total drift:                                0.007038      0.000720      0.005725
```

The levels, in eV, are:

```
on the mesh  k = 0.0000 0.0000 0.0000  highest filled 1.7628  lowest empty 3.1423
on the mesh  k = 0.0000 0.0000 0.3333  highest filled 1.7443  lowest empty 3.0287
at an edge   k = -0.5000 0.0000 -0.5000  highest filled 1.7622  lowest empty 3.2711
at an edge   k = -0.5000 -0.5000 0.0000  highest filled 1.1309  lowest empty 3.0488
```

The gap is 3.0287 − 1.7628 = 1.2659 eV.

At a misfit of -1.5% the points were:

```
point 1
DAV:  10    -0.161863508968E+03    0.21256E-06   -0.79131E-07  4056   0.210E-02
   1 F= -.16186351E+03 E0= -.16186351E+03  d E =-.718818E-18
  in kB       1.57245     2.35076    -1.79717    -0.31437    -0.05517    -0.11837
  largest force 14.3 meV/Å
point 2
DAV:  11    -0.161863797278E+03   -0.60754E-08   -0.44742E-07  3208   0.169E-02
   1 F= -.16186380E+03 E0= -.16186380E+03  d E =-.149245E-11
  in kB       1.84435     2.53291    -1.29217    -0.27663    -0.01325    -0.00222
  largest force 17.7 meV/Å
point 3
DAV:  10    -0.161863604959E+03    0.17824E-06   -0.52956E-07  3208   0.159E-02
   1 F= -.16186360E+03 E0= -.16186360E+03  d E =-.343739E-11
  in kB       1.98011     2.65823    -1.15360    -0.21814     0.03727    -0.00185
  largest force 17.0 meV/Å
point 4
DAV:   9    -0.161863825844E+03   -0.71404E-07   -0.38296E-06  4776   0.215E-02
   1 F= -.16186383E+03 E0= -.16186383E+03  d E =-.301555E-11
  in kB       1.87078     2.56480    -1.27908    -0.24487    -0.00410    -0.00994
  largest force 8.5 meV/Å
point 5
DAV:  11    -0.161863824280E+03    0.42090E-06   -0.63286E-07  3232   0.163E-02
   1 F= -.16186382E+03 E0= -.16186382E+03  d E =-.523809E-11
  in kB       1.85967     2.61946    -1.22845    -0.22170     0.01334    -0.02246
  largest force 13.9 meV/Å
point 6
DAV:   8    -0.161863844204E+03   -0.39117E-06   -0.29745E-06  4072   0.171E-02
   1 F= -.16186384E+03 E0= -.16186384E+03  d E =-.400323E-11
  in kB       1.86990     2.61319    -1.23333    -0.23964    -0.00774    -0.02172
  largest force 2.9 meV/Å
```

The last point's cell, positions and forces are:

```
  volume of cell :      361.53
      direct lattice vectors                 reciprocal lattice vectors
     6.199360240 -0.006338578  0.005029052     0.161294827 -0.048857585 -0.046613838
     1.878375134  6.226034071 -0.026103818     0.000176687  0.160497538 -0.015514051
     2.978820676  0.901702835  9.362312963    -0.000086148  0.000473740  0.106792996

 POSITION                                       TOTAL-FORCE (eV/Angst)
 -----------------------------------------------------------------------------------
      4.34571      2.52866      7.04421         0.000586     -0.001533     -0.002410
      8.31533      1.94771      7.74265        -0.000251      0.000601      0.002385
      6.07107      2.50062      5.28988        -0.000679     -0.001963      0.000793
      6.43623      5.75285      3.78086        -0.001744     -0.001357     -0.000093
      3.62929      4.90479      6.51516         0.000953      0.001434     -0.000386
      5.46187      4.02783      0.81586         0.000686     -0.001618     -0.000326
      2.95129      2.85229      3.54651         0.000545      0.001040     -0.001130
      5.26868      3.35140      9.10834         0.000289     -0.000116      0.001044
      3.16037      6.26865      1.90839        -0.000272     -0.001187     -0.000229
      6.83833      6.26068      7.48962         0.000100      0.001721      0.001024
      7.31664      5.24481      1.44985        -0.001151      0.000818     -0.000798
      6.59330      2.08233      1.32263        -0.000048      0.000565     -0.000602
      4.68072      5.91325      8.38087         0.000338     -0.000676      0.001073
      5.03819      1.83596      3.25802         0.000649      0.002273     -0.000344
 -----------------------------------------------------------------------------------
    total drift:                                0.002372      0.001892     -0.000239
```

The levels, in eV, are:

```
on the mesh  k = 0.0000 0.0000 0.0000  highest filled 1.5589  lowest empty 3.0079
on the mesh  k = -0.2000 -0.2500 0.3333  highest filled 1.2834  lowest empty 2.8978
at an edge   k = -0.5000 0.0000 -0.5000  highest filled 1.5580  lowest empty 3.1542
at an edge   k = -0.5000 -0.5000 0.0000  highest filled 1.0008  lowest empty 2.8943
```

The gap is 2.8943 − 1.5589 = 1.3354 eV.

At a misfit of +1.5% the points were:

```
point 1
DAV:  12    -0.161864886698E+03    0.10601E-06   -0.33809E-07  3552   0.146E-02
   1 F= -.16186489E+03 E0= -.16186489E+03  d E =-.153379E-20
  in kB      -3.54881    -4.16376    -0.66891     0.15561    -0.01545     0.13561
  largest force 13.9 meV/Å
point 2
DAV:  10    -0.161865302455E+03   -0.22905E-06   -0.83661E-07  3984   0.128E-02
   1 F= -.16186530E+03 E0= -.16186530E+03  d E =-.230467E-11
  in kB      -3.70036    -4.27836    -1.18736     0.11333    -0.02356     0.03989
  largest force 21.1 meV/Å
point 3
DAV:  12    -0.161865643937E+03   -0.18686E-06   -0.24064E-07  3208   0.126E-02
   1 F= -.16186564E+03 E0= -.16186564E+03  d E =-.320847E-11
  in kB      -3.81489    -4.45197    -1.27026     0.08414    -0.06110    -0.04853
  largest force 10.3 meV/Å
point 4
DAV:   9    -0.161865754115E+03    0.57771E-06   -0.27777E-06  4712   0.193E-02
   1 F= -.16186575E+03 E0= -.16186575E+03  d E =-.358326E-11
  in kB      -3.79824    -4.33087    -1.19765     0.05292    -0.02669    -0.02831
  largest force 6.8 meV/Å
point 5
DAV:  10    -0.161865682426E+03   -0.35501E-06   -0.68839E-07  3392   0.143E-02
   1 F= -.16186568E+03 E0= -.16186568E+03  d E =-.695242E-11
  in kB      -3.71819    -4.20646    -1.08355     0.09236     0.03758     0.00191
  largest force 15.8 meV/Å
point 6
DAV:   9    -0.161865788048E+03   -0.51792E-06   -0.62858E-06  6984   0.214E-02
   1 F= -.16186579E+03 E0= -.16186579E+03  d E =-.428228E-11
  in kB      -3.78299    -4.31133    -1.15084     0.07859     0.00146    -0.01346
  largest force 7.3 meV/Å
point 7
DAV:  10    -0.161865760634E+03   -0.35021E-06   -0.35869E-06  4936   0.174E-02
   1 F= -.16186576E+03 E0= -.16186576E+03  d E =-.478855E-11
  in kB      -3.80504    -4.31993    -1.20951     0.11076     0.04910    -0.01881
  largest force 10.6 meV/Å
point 8
DAV:  10    -0.161865793107E+03   -0.19510E-06   -0.24308E-06  4600   0.190E-02
   1 F= -.16186579E+03 E0= -.16186579E+03  d E =-.486975E-11
  in kB      -3.78137    -4.29587    -1.17989     0.09500     0.01075    -0.01406
  largest force 12.7 meV/Å
point 9
DAV:  10    -0.161865744100E+03    0.30098E-06   -0.44255E-06  5736   0.206E-02
   1 F= -.16186574E+03 E0= -.16186574E+03  d E =-.576188E-11
  in kB      -3.76821    -4.27094    -1.23406     0.11703     0.03373    -0.01281
  largest force 24.4 meV/Å
point 10
DAV:   9    -0.161865766171E+03   -0.17348E-06   -0.32042E-06  5208   0.161E-02
   1 F= -.16186577E+03 E0= -.16186577E+03  d E =-.610798E-11
  in kB      -3.74362    -4.27538    -1.13119     0.12266    -0.00066    -0.00992
  largest force 4.9 meV/Å
```

The last point's cell, positions and forces are:

```
  volume of cell :      374.32
      direct lattice vectors                 reciprocal lattice vectors
     6.388142517 -0.006509946  0.002014271     0.156506994 -0.047069020 -0.047362403
     1.935608298  6.415643038  0.020231319     0.000164241  0.155873426 -0.017110535
     3.064905178  0.999488054  9.134548610    -0.000034875 -0.000334851  0.109522825

 POSITION                                       TOTAL-FORCE (eV/Angst)
 -----------------------------------------------------------------------------------
      4.40765      2.74868      6.86877         0.002530     -0.003328      0.001082
      8.61543      2.02226      7.53228         0.000796      0.000187     -0.000287
      6.19982      2.64982      5.19997         0.001719     -0.001063      0.000197
      6.68193      5.98579      3.77523        -0.000757      0.000298     -0.000521
      3.73111      5.15301      6.35455         0.000766     -0.001707      0.000051
      5.70543      4.14896      0.88378        -0.000896      0.000465     -0.000382
      3.07014      2.83762      3.47236        -0.000108     -0.000877      0.000698
      5.39259      3.55234      8.89787        -0.000103      0.000840      0.000980
      3.18999      6.48499      1.86807        -0.001601      0.001363     -0.000586
      7.01417      6.49738      7.34884         0.000253      0.000366      0.000369
      7.55426      5.40120      1.47170        -0.002833      0.003917     -0.000984
      6.79427      2.15126      1.29571         0.000931     -0.000600      0.000097
      4.84463      6.15476      8.19071         0.000063     -0.000296      0.000054
      5.18995      1.88273      3.18811        -0.000761      0.000435     -0.000768
 -----------------------------------------------------------------------------------
    total drift:                               -0.010539      0.007708      0.002203
```

The levels, in eV, are:

```
on the mesh  k = 0.4000 0.0000 0.3333  highest filled 1.1515  lowest empty 2.8684
on the mesh  k = 0.4000 0.5000 0.0000  highest filled 0.7344  lowest empty 2.6095
at an edge   k = -0.5000 0.0000 -0.5000  highest filled 1.1520  lowest empty 2.8863
at an edge   k = -0.5000 -0.5000 0.0000  highest filled 0.7283  lowest empty 2.5901
```

The gap is 2.5901 − 1.1520 = 1.4381 eV.

At a misfit of +3.0% the points were:

```
point 1
DAV:  10    -0.161835629301E+03    0.61122E-06   -0.91038E-07  4024   0.181E-02
   1 F= -.16183563E+03 E0= -.16183563E+03  d E =-.873878E-24
  in kB      -4.64897    -5.55354    -0.09687     0.47774    -0.01980     0.26213
  largest force 32.1 meV/Å
point 2
DAV:  13    -0.161838905664E+03    0.26617E-06   -0.71771E-07  3224   0.214E-02
   1 F= -.16183891E+03 E0= -.16183891E+03  d E =-.896370E-13
  in kB      -5.30148    -6.19931    -1.01232     0.14822    -0.10319     0.07692
  largest force 10.8 meV/Å
point 3
DAV:  12    -0.161839223561E+03   -0.65358E-06   -0.83815E-07  3200   0.186E-02
   1 F= -.16183922E+03 E0= -.16183922E+03  d E =-.198130E-91
  in kB      -5.53363    -6.40699    -1.25587    -0.02542    -0.07826    -0.03259
  largest force 11.4 meV/Å
point 4
DAV:  10    -0.161838969629E+03   -0.16826E-07   -0.58642E-07  3944   0.139E-02
   1 F= -.16183897E+03 E0= -.16183897E+03  d E =-.240697E-23
  in kB      -5.53784    -6.30923    -1.18166    -0.01877    -0.00719    -0.07956
  largest force 13.8 meV/Å
point 5
DAV:  11    -0.161839430895E+03    0.71857E-07   -0.43997E-07  3240   0.153E-02
   1 F= -.16183943E+03 E0= -.16183943E+03  d E =-.135886E-23
  in kB      -5.51277    -6.34161    -1.16315     0.02192    -0.00836    -0.02891
  largest force 8.4 meV/Å
point 6
DAV:  11    -0.161839260440E+03    0.10683E-06   -0.56175E-07  3272   0.173E-02
   1 F= -.16183926E+03 E0= -.16183926E+03  d E =-.417688E-24
  in kB      -5.37227    -6.34041    -1.02477     0.16465     0.09675    -0.01038
  largest force 15.5 meV/Å
point 7
DAV:  11    -0.161839480571E+03   -0.21088E-06   -0.73799E-07  3408   0.160E-02
   1 F= -.16183948E+03 E0= -.16183948E+03  d E =-.985968E-24
  in kB      -5.48990    -6.40404    -1.15882     0.07980     0.01976    -0.04434
  largest force 11.9 meV/Å
point 8
DAV:  11    -0.161839407617E+03    0.28524E-06   -0.77199E-07  3512   0.134E-02
   1 F= -.16183941E+03 E0= -.16183941E+03  d E =-.458934E-24
  in kB      -5.50179    -6.49611    -1.24393     0.13731     0.05941    -0.08558
  largest force 15.2 meV/Å
point 9
DAV:   9    -0.161839424286E+03   -0.66047E-06   -0.42617E-06  5312   0.171E-02
   1 F= -.16183942E+03 E0= -.16183942E+03  d E =-.436468E-24
  in kB      -5.43134    -6.43172    -1.09856     0.11191     0.01649    -0.02256
  largest force 5.0 meV/Å
```

The last point's cell, positions and forces are:

```
  volume of cell :      381.15
      direct lattice vectors                 reciprocal lattice vectors
     6.482402521 -0.006482339  0.000561478     0.154221678 -0.046248007 -0.047708588
     1.964443151  6.510263804  0.039258968     0.000155201  0.153663884 -0.017761746
     3.107352770  1.041246576  9.035387528    -0.000010258 -0.000664799  0.110756079

 POSITION                                       TOTAL-FORCE (eV/Angst)
 -----------------------------------------------------------------------------------
      4.43960      2.88366      6.77805        -0.002738      0.003401     -0.002360
      8.78731      2.04877      7.42137        -0.000557     -0.000588      0.001760
      6.26302      2.69906      5.17224         0.001297     -0.000883      0.000726
      6.78823      6.10368      3.76280        -0.001093     -0.000052     -0.001594
      3.78944      5.27557      6.27961         0.001186     -0.002605      0.001738
      5.82897      4.21029      0.91284        -0.000393     -0.000460     -0.000366
      3.13255      2.84539      3.44630         0.000489     -0.000204      0.000476
      5.43907      3.63918      8.81089         0.001144      0.000281      0.002109
      3.19667      6.60033      1.85695        -0.001586      0.001447     -0.002788
      7.11231      6.56064      7.29250         0.000405      0.000254      0.001251
      7.66964      5.48485      1.47784         0.001543     -0.000333      0.000016
      6.88842      2.18899      1.28909         0.001444      0.000496     -0.000103
      4.93280      6.26807      8.10748        -0.000423      0.000502     -0.000120
      5.26208      1.90939      3.16201        -0.000717     -0.001255     -0.000744
 -----------------------------------------------------------------------------------
    total drift:                               -0.001690     -0.003243     -0.001080
```

The levels, in eV, are:

```
on the mesh  k = 0.4000 0.0000 0.3333  highest filled 0.9476  lowest empty 2.7139
on the mesh  k = 0.4000 0.5000 0.0000  highest filled 0.5897  lowest empty 2.4593
at an edge   k = -0.5000 0.0000 -0.5000  highest filled 0.9479  lowest empty 2.7327
at an edge   k = -0.5000 -0.5000 0.0000  highest filled 0.5846  lowest empty 2.4405
```

The gap is 2.4405 − 0.9479 = 1.4926 eV.

The stress that the unstrained cell keeps does work on any strain, which would favour one sign. So the strain energy is the energy less V₀ σ₀:ε, where ε is the whole strain of the relaxed cell. Together, the points are:

| misfit (%) | energy (meV/atom) | strain energy (meV/atom) | from the elastic tensor (meV/atom) | mean tension in the plane (GPa) | strain along the normal (%) | space group | gap (eV) |
| --- | --- | --- | --- | --- | --- | --- | --- |
| -3.0 | 3.59 | 3.56 | 3.14 | -0.761 | 2.83 | P1 | 1.266 |
| -1.5 | 0.86 | 0.85 | 0.79 | -0.353 | 1.37 | P1 | 1.335 |
| 0.0 | 0.00 | 0.00 | 0.00 | 0.000 | 0.00 | P1 | 1.386 |
| 1.5 | 0.72 | 0.75 | 0.79 | 0.277 | -1.15 | P1 | 1.438 |
| 3.0 | 2.61 | 2.65 | 3.14 | 0.472 | -2.26 | P1 | 1.493 |

The elastic tensor gives this plane a biaxial modulus M of 21.3 GPa, an energy of M e² per volume, and a strain along the normal of -0.83 e. The strain energies depart from that as the response stops being linear.

A strain can split a band edge or change which band it is, so the gap's slope is given for each side, from the unstrained point and the nearest other. For each 1% by which the misfit rises it is +33 ± 6 meV when squeezed and +35 ± 1 meV when stretched. The error bar is the change when the further point is used instead.

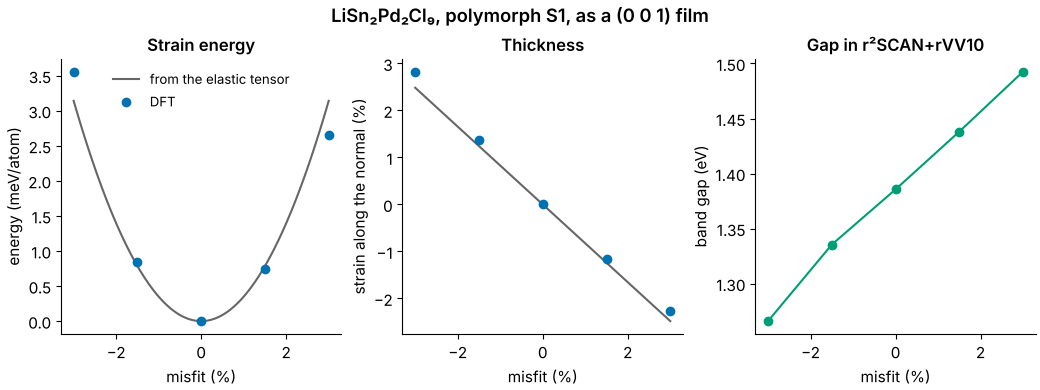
The strain energy of polymorph S1 when its (0 0 1) plane is stretched or squeezed equally in all directions (left), and its strain along the normal (middle) and its gap in DFT (right). The grey lines are what the elastic tensor predicts.

The gap's slope and its deformation potential come from the same points, yet the deformation potential has a far tighter error bar. That one is probably small by chance.

### How far to trust it

The error bars are those of the fits, and leave out the functional's error and the effect of temperature. These runs follow this polymorph alone, in its own cell and symmetry, so they would miss most transitions. These gaps are those of r²SCAN+rVV10, which are usually too small, so their changes mean more than their sizes.

Further known sources of error: the size of the finite steps or strains.

## Ideal strength of LiSn2Pd2Cl9, polymorph S1

The ideal strength is the highest stress that a perfect crystal bears before it gives way. A real one fails at its flaws far sooner, but the ideal strength sets the limit, and shows which bonds go first and whether shear or tension is the easier way to fail.

The settings and the unstrained structure are those of the elastic constants: VASP with plane waves up to 600 eV and r²SCAN+rVV10, in a cell of 14 atoms with a 5×4×3 k-mesh. There is no spin polarisation or spin–orbit coupling. A load is applied in steps, each to the last one's relaxed cell. One strain is imposed, and the other five and the atoms relax until those stresses match the unstrained cell's, to forces under 10 meV/Å, or 20 after eight points. A relaxation starts from a guess in the open learned potential PET-OMat, where that stays near the start. That guess could break a bond too soon, so where the stress falls by over 3% straight after its highest, the step is done again without it. A load ends once its stress has fallen by about 2% from its highest, or after twelve steps, or at a step that doesn't settle. So only the first peak is found, which may be a slip or a change of structure rather than a fracture. The first pull is across the most widely spaced planes. The shear slides the most widely spaced planes along their shortest repeat, in one sense only. The cell keeps whatever symmetry the load leaves it, so a weaker way of failing that breaks that symmetry, or needs a larger cell, would be missed. The numbers of k-points and of points in the Fourier grids stay as they were, so along a stretch the k-mesh gets finer and the grids coarser.

For each point the listings have VASP's last cycle, its energy in eV and its stress, and then the largest force. The stress is in kbar, in the order xx, yy, zz, xy, yz, zx, and is positive in compression. In the tables it is multiplied by −0.1 and resolved on the load. It is the true stress, and the strain is the engineering one. Normal stresses first have the finite basis's offset taken off, which is 0.137 GPa, with tension positive, times the unstrained volume over the cell's own. The unstrained cell keeps a stress of -0.008 -0.013 -0.016 0.000 0.001 0.001 GPa, with tension positive and in the order xx, yy, zz, yz, xz, xy. Indices are the conventional cell's, and Cartesian directions refer to the frame that has x along a and y in the plane of a and b. The unstrained cell's last point was:

```
DAV:  14    -0.161875907358E+03   -0.87311E-09   -0.92564E-09  2840   0.247E-03
   1 F= -.16187591E+03 E0= -.16187591E+03  d E =-.851595E-12
  in kB      -1.28488    -1.23767    -1.20815    -0.01232    -0.00367    -0.00882
```

Gaps are followed on the k-mesh alone, whose points are in the calculated cell's reciprocal vectors, so the true one may be smaller.

The levels, in eV, are:

```
on the mesh  k = 0.0000 0.0000 0.0000  highest filled 1.3603  lowest empty 2.8723
on the mesh  k = -0.2000 -0.2500 0.3333  highest filled 1.1163  lowest empty 2.7615
```

The gap is 2.7615 − 1.3603 = 1.4012 eV.

### The pull across (0 0 1)

In Cartesian axes the pull is along (0.00, 0.00, 1.00). Each step adds a strain of 3% to the last cell.

Step 1:

```
point 1
DAV:  10    -0.161862714434E+03    0.46605E-06   -0.85845E-07  4096   0.217E-02
   1 F= -.16186271E+03 E0= -.16186271E+03  d E =-.111379E-32
  in kB      -0.88181    -0.74515    -4.72046     0.04007    -0.03807    -0.13750
  largest force 15.3 meV/Å
point 2
DAV:  10    -0.161863445452E+03   -0.12838E-06   -0.63539E-07  3704   0.144E-02
   1 F= -.16186345E+03 E0= -.16186345E+03  d E =-.255959E-29
  in kB      -1.20952    -1.15119    -4.87023     0.02933     0.01395     0.04919
  largest force 20.8 meV/Å
point 3
DAV:  10    -0.161863558732E+03    0.37589E-06   -0.43851E-07  3232   0.165E-02
   1 F= -.16186356E+03 E0= -.16186356E+03  d E =-.115467E-19
  in kB      -1.28633    -1.28115    -4.88383    -0.01699    -0.00163     0.02274
  largest force 14.3 meV/Å
point 4
DAV:   7    -0.161863597043E+03   -0.63766E-06   -0.15374E-06  4248   0.168E-02
   1 F= -.16186360E+03 E0= -.16186360E+03  d E =-.288371E-11
  in kB      -1.17190    -1.15988    -4.78023    -0.03856     0.01173     0.00302
  largest force 8.0 meV/Å
point 5
DAV:  11    -0.161863479728E+03    0.48694E-06   -0.10798E-06  3408   0.209E-02
   1 F= -.16186348E+03 E0= -.16186348E+03  d E =-.105728E-10
  in kB      -1.34076    -1.23439    -4.98190     0.01148     0.00677    -0.07256
  largest force 24.6 meV/Å
point 6
DAV:  10    -0.161863618117E+03   -0.46939E-07   -0.18634E-06  3896   0.230E-02
   1 F= -.16186362E+03 E0= -.16186362E+03  d E =-.430313E-11
  in kB      -1.28986    -1.20532    -4.90013     0.00040    -0.00839    -0.02208
  largest force 9.4 meV/Å
point 7
DAV:  12    -0.161863559756E+03    0.60098E-07   -0.58405E-07  3360   0.110E-02
   1 F= -.16186356E+03 E0= -.16186356E+03  d E =-.535853E-11
  in kB      -1.35259    -1.25026    -4.99307     0.00868     0.00838    -0.01805
  largest force 21.4 meV/Å
point 8
DAV:  11    -0.161863619173E+03   -0.32802E-07   -0.23404E-06  4304   0.180E-02
   1 F= -.16186362E+03 E0= -.16186362E+03  d E =-.501584E-11
  in kB      -1.31875    -1.22649    -4.93929     0.00139     0.00621    -0.01419
  largest force 5.9 meV/Å
```

The last point's cell, positions and forces are:

```
  volume of cell :      372.68
      direct lattice vectors                 reciprocal lattice vectors
     6.216498114 -0.038814281  0.037551900     0.160848137 -0.047618381 -0.046879537
     1.850969127  6.290297628 -0.038585100     0.001078954  0.158567226 -0.014716743
     3.031519838  0.863346361  9.524478991    -0.000629801  0.000830123  0.105117831

 POSITION                                       TOTAL-FORCE (eV/Angst)
 -----------------------------------------------------------------------------------
      4.39020      2.50381      7.19943        -0.000760      0.005346      0.002404
      8.37342      1.84895      7.90715         0.000273     -0.001396      0.000108
      6.08190      2.45949      5.38479        -0.000662     -0.000413     -0.000303
      6.42642      5.80490      3.79937         0.000346     -0.001104     -0.000735
      3.66721      4.88528      6.67489         0.000218      0.000012      0.000480
      5.46626      4.02736      0.86537        -0.000300     -0.001193     -0.000415
      2.98230      2.86011      3.59074         0.000322     -0.001334     -0.000454
      5.29660      3.35165      9.27020         0.000241     -0.000977      0.000780
      3.12604      6.35640      1.88293        -0.000296     -0.001206     -0.000300
      6.87677      6.27938      7.65991        -0.000201     -0.000757      0.000580
      7.31046      5.27419      1.47076         0.000776      0.002127     -0.002263
      6.60582      2.08389      1.37319         0.000155      0.002769     -0.000171
      4.71113      5.92248      8.53093         0.000838      0.001634     -0.000411
      5.06853      1.83341      3.32832        -0.000949     -0.003509      0.000698
 -----------------------------------------------------------------------------------
    total drift:                               -0.000261      0.008047      0.001659
```

The levels, in eV, are:

```
on the mesh  k = 0.0000 0.0000 0.0000  highest filled 1.2697  lowest empty 2.7358
on the mesh  k = -0.2000 -0.2500 0.3333  highest filled 1.0081  lowest empty 2.6281
```

The gap is 2.6281 − 1.2697 = 1.3584 eV.

Step 2:

```
point 1
DAV:  10    -0.161826280238E+03   -0.21427E-06   -0.12069E-06  4360   0.260E-02
   1 F= -.16182628E+03 E0= -.16182628E+03  d E =-.544768E-40
  in kB      -0.93474    -0.72919    -7.69588    -0.02078     0.01288    -0.09748
  largest force 17.4 meV/Å
point 2
DAV:  11    -0.161827385006E+03   -0.34932E-06   -0.68740E-06  6400   0.208E-02
   1 F= -.16182739E+03 E0= -.16182739E+03  d E =-.891837E-24
  in kB      -1.20075    -1.23289    -8.08703    -0.03252     0.01453    -0.10892
  largest force 15.9 meV/Å
point 3
DAV:  10    -0.161827306486E+03   -0.13730E-06   -0.11114E-06  3704   0.149E-02
   1 F= -.16182731E+03 E0= -.16182731E+03  d E =-.933310E-15
  in kB      -1.35298    -1.34195    -8.09148     0.01099    -0.02839    -0.02986
  largest force 21.5 meV/Å
point 4
DAV:  11    -0.161827543016E+03    0.61771E-06   -0.32741E-06  4848   0.216E-02
   1 F= -.16182754E+03 E0= -.16182754E+03  d E =-.578771E-11
  in kB      -1.24368    -1.20249    -7.97817    -0.01063     0.00950    -0.02382
  largest force 9.9 meV/Å
```

The last point's cell, positions and forces are:

```
  volume of cell :      378.34
      direct lattice vectors                 reciprocal lattice vectors
     6.149257200 -0.061940191  0.071707426     0.162687241 -0.047414003 -0.046613320
     1.807273029  6.261817184 -0.061732512     0.001759500  0.159057201 -0.013493517
     3.047138359  0.799510930  9.821710198    -0.001176706  0.001345890  0.102070771

 POSITION                                       TOTAL-FORCE (eV/Angst)
 -----------------------------------------------------------------------------------
      4.40549      2.40228      7.45912        -0.003491     -0.000566     -0.003080
      8.30634      1.74631      8.19032         0.002271      0.000210      0.000772
      6.02484      2.34359      5.53600         0.003189     -0.002490      0.001715
      6.31052      5.75155      3.82068        -0.001092      0.000780      0.000020
      3.68359      4.77573      6.93819         0.003505     -0.000125     -0.000157
      5.37030      3.98225      0.89238         0.000824     -0.000716     -0.000194
      2.96171      2.88083      3.68871         0.001592      0.002229      0.001700
      5.26485      3.27144      9.56683         0.003368      0.000171      0.002307
      3.08607      6.34146      1.89778         0.001201     -0.000576      0.001816
      6.85555      6.19531      7.94918         0.002564      0.000636      0.000966
      7.20631      5.24237      1.48964        -0.008413      0.003283     -0.002570
      6.53259      2.06705      1.44994        -0.008630     -0.003062     -0.003703
      4.68127      5.83747      8.80793        -0.000225      0.000955      0.001671
      5.03193      1.81887      3.44152         0.003337     -0.000729     -0.001265
 -----------------------------------------------------------------------------------
    total drift:                               -0.022054     -0.007875     -0.011102
```

The levels, in eV, are:

```
on the mesh  k = 0.0000 0.0000 0.0000  highest filled 1.1672  lowest empty 2.5807
on the mesh  k = -0.2000 -0.2500 0.3333  highest filled 0.8898  lowest empty 2.4851
```

The gap is 2.4851 − 1.1672 = 1.3179 eV.

Step 3:

```
point 1
DAV:  10    -0.161769483436E+03   -0.35875E-06   -0.15819E-06  4680   0.285E-02
   1 F= -.16176948E+03 E0= -.16176948E+03  d E =-.198490E-14
  in kB      -0.63243    -0.71637   -10.40567     0.08193     0.01424     0.04918
  largest force 13.6 meV/Å
point 2
DAV:  10    -0.161770849560E+03    0.52433E-06   -0.27226E-06  5480   0.190E-02
   1 F= -.16177085E+03 E0= -.16177085E+03  d E =-.463380E-24
  in kB      -1.12361    -1.10674   -10.67457     0.00666     0.09715    -0.06399
  largest force 12.3 meV/Å
point 3
DAV:   9    -0.161771069555E+03    0.44118E-06   -0.32476E-06  5096   0.256E-02
   1 F= -.16177107E+03 E0= -.16177107E+03  d E =-.123514E-20
  in kB      -1.33222    -1.24146   -10.55813    -0.01526    -0.00747    -0.00939
  largest force 4.8 meV/Å
```

The last point's cell, positions and forces are:

```
  volume of cell :      385.35
      direct lattice vectors                 reciprocal lattice vectors
     6.099343514 -0.072326430  0.111578310     0.164238165 -0.047296833 -0.046297506
     1.781206802  6.240592574 -0.056550145     0.002129616  0.159515424 -0.013014012
     3.083050063  0.785648361 10.134364608    -0.001796362  0.001410835  0.099111280

 POSITION                                       TOTAL-FORCE (eV/Angst)
 -----------------------------------------------------------------------------------
      4.44711      2.37382      7.74224        -0.002392      0.000814      0.004100
      8.28768      1.71784      8.50296         0.001687     -0.000082     -0.002708
      5.97191      2.25238      5.69002        -0.002845     -0.002455     -0.000667
      6.23261      5.71376      3.87217        -0.001763      0.003030      0.001424
      3.74767      4.73996      7.23553         0.001489     -0.001503     -0.000815
      5.30330      3.95794      0.94953        -0.001675     -0.002999      0.001562
      2.94689      2.89483      3.79341         0.001026      0.000977      0.001272
      5.26356      3.24809      9.89613         0.001405      0.001117      0.000623
      3.06036      6.32804      1.94047         0.001516      0.000523     -0.000810
      6.88039      6.17708      8.29572         0.001519     -0.000219     -0.001975
      7.13247      5.22806      1.54114         0.001578      0.000598     -0.003046
      6.48013      2.06271      1.54042        -0.002184     -0.001632     -0.000465
      4.69360      5.81532      9.12851        -0.000085      0.000632      0.001737
      5.00873      1.81268      3.56145         0.000725      0.001198     -0.000233
 -----------------------------------------------------------------------------------
    total drift:                               -0.009852     -0.005073     -0.005168
```

The levels, in eV, are:

```
on the mesh  k = 0.0000 0.0000 0.0000  highest filled 1.0339  lowest empty 2.3993
on the mesh  k = 0.0000 0.0000 0.3333  highest filled 1.0141  lowest empty 2.3134
```

The gap is 2.3134 − 1.0339 = 1.2795 eV.

Step 4:

```
point 1
DAV:  12    -0.161696261952E+03   -0.25852E-06   -0.45855E-07  3624   0.159E-02
   1 F= -.16169626E+03 E0= -.16169626E+03  d E =-.767416E-13
  in kB      -0.68565    -0.79546   -12.23487     0.04854    -0.02434    -0.04743
  largest force 19.3 meV/Å
point 2
DAV:  10    -0.161697973725E+03    0.55942E-06   -0.52714E-06  6848   0.306E-02
   1 F= -.16169797E+03 E0= -.16169797E+03  d E =-.937222E-19
  in kB      -1.11846    -1.01783   -12.42798    -0.03358     0.05908    -0.08291
  largest force 18.7 meV/Å
point 3
DAV:  10    -0.161698107214E+03   -0.12823E-06   -0.34924E-07  3224   0.100E-02
   1 F= -.16169811E+03 E0= -.16169811E+03  d E =-.329830E-17
  in kB      -1.14058    -1.11231   -12.24154     0.00124    -0.00237     0.01926
  largest force 10.2 meV/Å
point 4
DAV:  10    -0.161698221627E+03   -0.43794E-07   -0.31358E-07  3232   0.892E-03
   1 F= -.16169822E+03 E0= -.16169822E+03  d E =-.714307E-16
  in kB      -1.17506    -1.14463   -12.16773     0.00268    -0.01769     0.00391
  largest force 3.4 meV/Å
```

The last point's cell, positions and forces are:

```
  volume of cell :      393.25
      direct lattice vectors                 reciprocal lattice vectors
     6.056821312 -0.075155182  0.176681632     0.165875258 -0.047215497 -0.046554281
     1.764459630  6.227436363 -0.029026478     0.002361157  0.159850373 -0.012947138
     3.166890403  0.801330493 10.471078882    -0.002792317  0.001239796  0.096250777

 POSITION                                       TOTAL-FORCE (eV/Angst)
 -----------------------------------------------------------------------------------
      4.55264      2.38074      8.07675        -0.002182      0.001146      0.002269
      8.34652      1.73012      8.87095         0.000052      0.000271     -0.000283
      5.90622      2.17153      5.85174         0.000474      0.001113      0.000756
      6.15203      5.69585      3.95912         0.000901     -0.001665      0.001420
      3.89833      4.74589      7.57742        -0.001718      0.000578     -0.000796
      5.25511      3.94841      1.04088         0.000885     -0.000312      0.000095
      2.92335      2.91640      3.90577        -0.000479     -0.000599     -0.000624
      5.33089      3.26136     10.27334         0.001171      0.000105     -0.000781
      3.03998      6.32170      2.01228         0.001006     -0.000711      0.000173
      6.98350      6.20320      8.70361         0.001540     -0.001213     -0.000621
      7.07522      5.22726      1.63838        -0.001125      0.001496     -0.000348
      6.43809      2.06743      1.66007        -0.001339      0.001063     -0.000259
      4.78134      5.83077      9.49882         0.001086     -0.000497      0.000267
      4.97616      1.81381      3.69387        -0.000272     -0.000775     -0.001268
 -----------------------------------------------------------------------------------
    total drift:                               -0.007759     -0.007040     -0.009088
```

The levels, in eV, are:

```
on the mesh  k = 0.0000 0.0000 0.0000  highest filled 0.8820  lowest empty 2.2122
on the mesh  k = 0.0000 0.0000 0.3333  highest filled 0.8630  lowest empty 2.1374
```

The gap is 2.1374 − 0.8820 = 1.2554 eV.

Step 5:

```
point 1
DAV:  15    -0.161613188736E+03    0.59445E-06   -0.38196E-07  3208   0.126E-02
   1 F= -.16161319E+03 E0= -.16161319E+03  d E =-.109866E-10
  in kB      -0.55899    -0.48535   -13.36745     0.01081    -0.03712     0.07621
  largest force 17.6 meV/Å
point 2
DAV:  11    -0.161614856199E+03    0.42972E-06   -0.46994E-06  5584   0.217E-02
   1 F= -.16161486E+03 E0= -.16161486E+03  d E =-.376089E-74
  in kB      -1.02176    -1.02382   -13.17117    -0.01804     0.02980     0.01787
  largest force 11.8 meV/Å
point 3
DAV:  13    -0.161612795432E+03    0.69347E-06   -0.53218E-07  3488   0.135E-02
   1 F= -.16161280E+03 E0= -.16161280E+03  d E =-.611605E-72
  in kB      -1.77771    -1.71111   -12.26785     0.08029     0.09830    -0.08233
  largest force 40.4 meV/Å
point 4
DAV:  15    -0.161615457452E+03   -0.99039E-07   -0.21037E-07  3224   0.124E-02
   1 F= -.16161546E+03 E0= -.16161546E+03  d E =-.380643E-69
  in kB      -1.16013    -1.13542   -12.56959    -0.01675     0.04171     0.02014
  largest force 14.0 meV/Å
point 5
DAV:  11    -0.161615445878E+03    0.30529E-06   -0.10446E-06  3672   0.215E-02
   1 F= -.16161545E+03 E0= -.16161545E+03  d E =-.541379E-67
  in kB      -1.19127    -1.14280   -12.54802     0.00789     0.04595    -0.00497
  largest force 23.9 meV/Å
point 6
DAV:  10    -0.161615375332E+03    0.33509E-07   -0.44752E-07  3240   0.118E-02
   1 F= -.16161538E+03 E0= -.16161538E+03  d E =-.263759E-65
  in kB      -1.21031    -1.15272   -12.58853     0.02659    -0.01929    -0.00228
  largest force 16.1 meV/Å
point 7
DAV:  11    -0.161615597669E+03   -0.27426E-06   -0.29493E-07  3224   0.162E-02
   1 F= -.16161560E+03 E0= -.16161560E+03  d E =-.382004E-67
  in kB      -1.08072    -1.00730   -12.54757    -0.01218    -0.06435     0.03777
  largest force 16.4 meV/Å
point 8
DAV:  11    -0.161615647278E+03    0.52256E-06   -0.35328E-07  3224   0.149E-02
   1 F= -.16161565E+03 E0= -.16161565E+03  d E =-.342912E-68
  in kB      -1.09913    -1.04295   -12.30311    -0.03273    -0.04021    -0.00266
  largest force 16.5 meV/Å
point 9
DAV:  13    -0.161615534663E+03   -0.47719E-07   -0.19214E-06  4152   0.170E-02
   1 F= -.16161553E+03 E0= -.16161553E+03  d E =-.191887E-69
  in kB      -1.06535    -1.05113   -12.06421    -0.02633    -0.01938    -0.05907
  largest force 15.4 meV/Å
```

The last point's cell, positions and forces are:

```
  volume of cell :      404.15
      direct lattice vectors                 reciprocal lattice vectors
     6.057886155 -0.064929418  0.309773846     0.167042654 -0.047126577 -0.048374915
     1.771735256  6.220991290  0.057495387     0.002428378  0.160183082 -0.013914160
     3.396670142  0.891862754 10.860140129    -0.004777569  0.000496199  0.093533350

 POSITION                                       TOTAL-FORCE (eV/Angst)
 -----------------------------------------------------------------------------------
      4.82930      2.49736      8.54315         0.010832     -0.007115     -0.008297
      8.63447      1.84605      9.40457        -0.002252      0.001747      0.001848
      5.83176      2.14172      6.03890         0.002969      0.005064      0.009227
      6.11735      5.68954      4.15615         0.000627     -0.003079      0.004115
      4.26453      4.85650      8.03100        -0.001750      0.002430     -0.001519
      5.28414      3.96405      1.21205        -0.001041      0.001239      0.001222
      2.89640      2.91862      4.00916        -0.006015      0.000471     -0.001715
      5.60544      3.35943     10.75460        -0.000997     -0.000238     -0.001675
      3.04239      6.31291      2.15973         0.000817      0.001182      0.002041
      7.30146      6.33065      9.24360        -0.001595      0.001907     -0.001810
      7.09033      5.23961      1.85945         0.001659     -0.003242      0.001354
      6.45270      2.08167      1.85334         0.002142     -0.000665     -0.001255
      5.08420      5.93041      9.99027         0.000692      0.000194     -0.000876
      4.95364      1.81667      3.85964        -0.006089      0.000105     -0.002658
 -----------------------------------------------------------------------------------
    total drift:                               -0.001150     -0.004499     -0.010874
```

The levels, in eV, are:

```
on the mesh  k = 0.0000 0.0000 0.0000  highest filled 0.6857  lowest empty 2.0043
on the mesh  k = 0.0000 0.0000 0.3333  highest filled 0.6684  lowest empty 1.9437
```

The gap is 1.9437 − 0.6857 = 1.2580 eV.

Step 6:

```
point 1
DAV:  13    -0.161533399818E+03   -0.67580E-06   -0.66743E-07  3944   0.158E-02
   1 F= -.16153340E+03 E0= -.16153340E+03  d E =-.945472E-54
  in kB      -0.52084    -0.40900   -11.04693    -0.07479    -0.09625     0.15964
  largest force 18.4 meV/Å
point 2
DAV:  11    -0.161534902074E+03   -0.41812E-06   -0.42665E-06  5216   0.207E-02
   1 F= -.16153490E+03 E0= -.16153490E+03  d E =-.843065E-47
  in kB      -0.92354    -0.94470   -10.74847    -0.01695     0.00886    -0.02108
  largest force 19.7 meV/Å
point 3
DAV:  14    -0.161533030168E+03   -0.59940E-06   -0.49737E-07  3904   0.153E-02
   1 F= -.16153303E+03 E0= -.16153303E+03  d E =-.792669E-42
  in kB      -1.61235    -1.78611   -10.90958     0.13647     0.03072    -0.30384
  largest force 38.0 meV/Å
point 4
DAV:  14    -0.161535212683E+03   -0.51763E-06   -0.35828E-07  3232   0.145E-02
   1 F= -.16153521E+03 E0= -.16153521E+03  d E =-.381839E-43
  in kB      -1.10975    -1.06436   -10.63640     0.01598     0.02711    -0.05964
  largest force 13.3 meV/Å
point 5
DAV:   7    -0.161535253348E+03   -0.66892E-06   -0.53757E-06  6520   0.289E-02
   1 F= -.16153525E+03 E0= -.16153525E+03  d E =-.257132E-42
  in kB      -1.09760    -1.08776   -10.68827    -0.00520     0.02788    -0.08229
  largest force 4.6 meV/Å
```

The last point's cell, positions and forces are:

```
  volume of cell :      416.87
      direct lattice vectors                 reciprocal lattice vectors
     6.085498352 -0.045857371  0.479908114     0.167991205 -0.047079130 -0.050987109
     1.794991926  6.220449354  0.170425724     0.002410386  0.160481815 -0.015230265
     3.709971894  1.015356843 11.286000442    -0.007179792 -0.000421458  0.091003430

 POSITION                                       TOTAL-FORCE (eV/Angst)
 -----------------------------------------------------------------------------------
      5.21018      2.67079      9.13503         0.002479     -0.001150      0.003728
      9.05221      2.00806     10.05253         0.001880     -0.000644     -0.000354
      5.71137      2.19148      6.22141        -0.001935      0.002154     -0.000764
      6.13137      5.68888      4.41446        -0.000905     -0.000067      0.001583
      4.74732      5.00788      8.56215         0.000537     -0.002605      0.000311
      5.37196      3.99723      1.42642        -0.000565     -0.001373      0.000770
      2.84855      2.89093      4.05946        -0.000583     -0.000500     -0.000366
      6.01372      3.49174     11.30873         0.000965      0.001397     -0.002915
      3.06964      6.30303      2.34496         0.000624      0.001702     -0.000254
      7.73908      6.50909      9.83974         0.001681     -0.000135     -0.001404
      7.16816      5.24995      2.15083        -0.001729      0.000883     -0.000851
      6.50814      2.09904      2.08330        -0.000194     -0.000900      0.000402
      5.51574      6.06623     10.55593        -0.002642      0.000726     -0.001585
      4.93042      1.82355      4.02514         0.000386      0.000512      0.001699
 -----------------------------------------------------------------------------------
    total drift:                               -0.000045      0.005848     -0.003136
```

The levels, in eV, are:

```
on the mesh  k = 0.4000 0.0000 0.3333  highest filled 0.4787  lowest empty 1.9989
on the mesh  k = 0.0000 0.0000 0.3333  highest filled 0.4586  lowest empty 1.7568
```

The gap is 1.7568 − 0.4787 = 1.2781 eV.

The table follows the longest of each kind of bond that the unstrained crystal has, which are the contacts within 1.2 times an atom's nearest distance and under 1 Å longer than the sum of the covalent radii, or else under 1.1 times that sum, counting only a cation's distances to anions. Together, the steps are:

| strain (%) | stress (GPa) | energy (meV/atom) | volume (Å³/atom) | space group | gap on the mesh (eV) | longest Li–Cl (Å) | longest Pd–Cl (Å) | longest Sn–Cl (Å) |
| --- | --- | --- | --- | --- | --- | --- | --- | --- |
| 0.00 | -0.016 | 0.00 | 26.256 | P1 | 1.401 | 2.684 | 2.538 | 2.737 |
| 3.00 | 0.359 | 0.88 | 26.620 | P1 | 1.358 | 2.641 | 2.547 | 2.738 |
| 6.09 | 0.665 | 3.45 | 27.024 | P1 | 1.318 | 2.610 | 2.549 | 2.739 |
| 9.28 | 0.925 | 7.49 | 27.525 | P1 | 1.280 | 2.596 | 2.545 | 2.739 |
| 12.58 | 1.089 | 12.69 | 28.090 | P1 | 1.255 | 2.613 | 2.541 | 2.739 |
| 16.02 | 1.082 | 18.60 | 28.868 | P1 | 1.258 | 2.721 | 2.535 | 2.732 |
| 19.64 | 0.948 | 24.33 | 29.777 | P1 | 1.278 | 2.995 | 2.528 | 2.728 |

In the relaxed steps the other five stresses stay within 0.011 GPa of the unstrained cell's. The first step's rise in stress over its strain is 12.5 GPa, where the elastic tensor, calculated separately, gives 13.2 for a very small one. The work of a step is the mean of stress times volume at its two ends, times its logarithmic strain, summed over the components. Up to step 4 that comes to 12.6 meV per atom, against a rise in energy of 12.7.

The highest stress is 1.09 GPa, at step 4, so the peak lies at a strain between 9.3 and 16.0%. If the curve bends downwards, no step rises by more than the one before it, so the peak is at most 2 × 1.089 − 0.925 = 1.25 GPa. The strength is then 1.09 to 1.25 GPa. At step 5 the bond that has stretched most in proportion, which need not be the longest, is Li–Cl, from 2.46 Å at rest to 2.72.

### The pull along [0 1 0]

In Cartesian axes the pull is along (0.29, 0.96, 0.00). Each step adds a strain of 3% to the last cell.

Step 1:

```
point 1
DAV:  12    -0.161857613276E+03    0.11308E-06   -0.55661E-07  3592   0.185E-02
   1 F= -.16185761E+03 E0= -.16185761E+03  d E =-.363929E-42
  in kB      -1.18688    -5.41614    -0.73816    -1.29675    -0.07602    -0.03966
  largest force 22.6 meV/Å
point 2
DAV:  10    -0.161858244337E+03    0.29350E-06   -0.32342E-06  5632   0.208E-02
   1 F= -.16185824E+03 E0= -.16185824E+03  d E =-.736725E-22
  in kB      -1.69345    -5.60817    -1.20534    -1.35025    -0.04117     0.02139
  largest force 12.2 meV/Å
point 3
DAV:  10    -0.161858026931E+03    0.51647E-06   -0.33832E-07  3224   0.142E-02
   1 F= -.16185803E+03 E0= -.16185803E+03  d E =-.244194E-15
  in kB      -1.77294    -5.42294    -1.33250    -1.28913     0.03905     0.03949
  largest force 25.7 meV/Å
point 4
DAV:  10    -0.161858330912E+03   -0.34009E-06   -0.50765E-07  3208   0.172E-02
   1 F= -.16185833E+03 E0= -.16185833E+03  d E =-.246759E-14
  in kB      -1.62744    -5.41324    -1.14496    -1.28671     0.00194     0.01315
  largest force 11.5 meV/Å
point 5
DAV:   9    -0.161858224777E+03    0.48616E-06   -0.72864E-07  3224   0.156E-02
   1 F= -.16185822E+03 E0= -.16185822E+03  d E =-.674491E-14
  in kB      -1.60372    -5.30677    -1.14655    -1.23196     0.03586     0.00578
  largest force 23.9 meV/Å
point 6
DAV:  10    -0.161858343680E+03   -0.37052E-06   -0.52133E-07  3216   0.174E-02
   1 F= -.16185834E+03 E0= -.16185834E+03  d E =-.518806E-14
  in kB      -1.62183    -5.38805    -1.16272    -1.27689    -0.00266     0.00717
  largest force 8.1 meV/Å
point 7
DAV:  10    -0.161858308478E+03   -0.17715E-06   -0.14802E-06  3752   0.154E-02
   1 F= -.16185831E+03 E0= -.16185831E+03  d E =-.570567E-14
  in kB      -1.62117    -5.35741    -1.15722    -1.24803     0.00300    -0.00814
  largest force 15.6 meV/Å
point 8
DAV:   8    -0.161858355578E+03   -0.55717E-06   -0.47890E-06  4592   0.205E-02
   1 F= -.16185836E+03 E0= -.16185836E+03  d E =-.522690E-14
  in kB      -1.63989    -5.36756    -1.17033    -1.26268    -0.00233    -0.00113
  largest force 10.1 meV/Å
point 9
DAV:   9    -0.161858390808E+03    0.39554E-07   -0.93444E-07  3240   0.198E-02
   1 F= -.16185839E+03 E0= -.16185839E+03  d E =-.375736E-14
  in kB      -1.66960    -5.36661    -1.19707    -1.25928     0.00087     0.00685
  largest force 12.8 meV/Å
```

The last point's cell, positions and forces are:

```
  volume of cell :      372.85
      direct lattice vectors                 reciprocal lattice vectors
     6.290605186  0.065721587  0.000459219     0.159474115 -0.048189279 -0.047082642
     1.979144744  6.505963659  0.044701438    -0.001610945  0.154316658 -0.017678952
     3.026605377  1.079457740  9.146617600    -0.000000134 -0.000751758  0.109418797

 POSITION                                       TOTAL-FORCE (eV/Angst)
 -----------------------------------------------------------------------------------
      4.36750      2.89568      6.90247        -0.000000     -0.004135     -0.009148
      8.50147      2.17377      7.54955        -0.003016      0.001523      0.001584
      6.11400      2.73312      5.20331         0.001406      0.000631      0.000821
      6.64478      6.15201      3.79167         0.002597     -0.000342      0.002593
      3.75146      5.30528      6.37736        -0.002874      0.001032     -0.002252
      5.66369      4.26854      0.93871        -0.002822      0.001216      0.000997
      2.99186      2.92476      3.48060        -0.000025     -0.000902      0.004710
      5.36969      3.67633      8.92775        -0.003925      0.000787     -0.005040
      3.22772      6.58309      1.86167         0.000540      0.000610     -0.000396
      7.01623      6.64337      7.37818        -0.002838      0.003344     -0.001705
      7.50562      5.54387      1.49120         0.002170     -0.002486      0.001745
      6.71740      2.24938      1.30345         0.011062     -0.002090      0.006164
      4.85093      6.31190      8.22174        -0.002615      0.000562     -0.000902
      5.10865      1.96273      3.19029         0.000341      0.000249      0.000828
 -----------------------------------------------------------------------------------
    total drift:                                0.009772      0.002384      0.002742
```

The levels, in eV, are:

```
on the mesh  k = 0.4000 0.0000 0.3333  highest filled 1.1292  lowest empty 2.9203
on the mesh  k = 0.4000 0.5000 0.0000  highest filled 0.7669  lowest empty 2.6454
```

The gap is 2.6454 − 1.1292 = 1.5162 eV.

Step 2:

```
point 1
DAV:  10    -0.161816205755E+03    0.68924E-06   -0.97961E-07  4064   0.206E-02
   1 F= -.16181621E+03 E0= -.16181621E+03  d E =-.665950E-13
  in kB      -1.29888    -4.66424    -0.68568    -0.80069     0.17085     0.26488
  largest force 52.0 meV/Å
point 2
DAV:  13    -0.161819077745E+03   -0.15059E-06   -0.36430E-07  3208   0.138E-02
   1 F= -.16181908E+03 E0= -.16181908E+03  d E =-.159781E-17
  in kB      -1.80901    -5.46444    -1.08695    -1.52345    -0.05885    -0.00850
  largest force 10.5 meV/Å
point 3
DAV:   9    -0.161819256583E+03    0.34368E-07   -0.20817E-06  4456   0.214E-02
   1 F= -.16181926E+03 E0= -.16181926E+03  d E =-.739055E-15
  in kB      -1.68362    -5.56076    -1.16599    -1.37665    -0.01937    -0.02358
  largest force 9.0 meV/Å
point 4
DAV:   8    -0.161819546878E+03   -0.44255E-06   -0.23000E-06  4432   0.308E-02
   1 F= -.16181955E+03 E0= -.16181955E+03  d E =-.258526E-14
  in kB      -1.67012    -5.63185    -1.18756    -1.34568    -0.04563    -0.03557
  largest force 5.9 meV/Å
```

The last point's cell, positions and forces are:

```
  volume of cell :      379.38
      direct lattice vectors                 reciprocal lattice vectors
     6.487019296  0.296706548  0.009135118     0.156631942 -0.052730079 -0.046969631
     2.286526881  6.626427201  0.185888497    -0.007010420  0.153926480 -0.021265997
     3.168291471  1.388612150  9.006543412    -0.000014178 -0.003123448  0.111516942

 POSITION                                       TOTAL-FORCE (eV/Angst)
 -----------------------------------------------------------------------------------
      4.51493      3.47281      6.78176         0.003395      0.000809     -0.004698
      8.97433      2.74392      7.40461         0.004256      0.002494     -0.001011
      6.30708      2.96072      5.25334         0.001621     -0.000506      0.002458
      7.15794      6.51515      3.89291         0.000532     -0.001557      0.002487
      4.08328      5.83928      6.32760         0.000225     -0.001068     -0.001841
      6.11468      4.63356      1.12050        -0.002321      0.000919     -0.001018
      3.20323      3.14206      3.47178         0.000053      0.000883      0.002659
      5.58674      3.99148      8.84400        -0.001680      0.000654     -0.000170
      3.51571      6.69265      1.93953         0.000386     -0.000311      0.000386
      7.45403      6.75208      7.36335         0.003339      0.000876     -0.000161
      7.98659      5.88220      1.60907        -0.001807     -0.001079     -0.000094
      7.01048      2.52751      1.36387        -0.002934     -0.000474     -0.000969
      5.28074      6.72382      8.19117        -0.004349     -0.001771      0.001370
      5.34525      2.21503      3.20601        -0.000716      0.000132      0.000603
 -----------------------------------------------------------------------------------
    total drift:                               -0.006416     -0.012626     -0.005898
```

The levels, in eV, are:

```
on the mesh  k = 0.4000 0.0000 0.3333  highest filled 0.8668  lowest empty 2.7804
on the mesh  k = 0.4000 0.5000 0.0000  highest filled 0.6402  lowest empty 2.4943
```

The gap is 2.4943 − 0.8668 = 1.6275 eV.

Step 3:

```
point 1
DAV:   9    -0.161766830491E+03   -0.22725E-06   -0.58303E-06  7296   0.237E-02
   1 F= -.16176683E+03 E0= -.16176683E+03  d E =-.670502E-69
  in kB      -1.49911    -2.40588    -0.53978     0.03264    -0.02597     0.58780
  largest force 49.6 meV/Å
point 2
DAV:  14    -0.161778826016E+03   -0.17033E-06   -0.47509E-07  3232   0.158E-02
   1 F= -.16177883E+03 E0= -.16177883E+03  d E =-.161006E-40
  in kB      -2.38601    -4.60449    -1.56245    -1.28094     0.01431    -0.11754
  largest force 54.1 meV/Å
point 3
DAV:  13    -0.161781863438E+03    0.16884E-06   -0.25143E-06  4456   0.131E-02
   1 F= -.16178186E+03 E0= -.16178186E+03  d E =-.197368E-34
  in kB      -2.42007    -5.86954    -2.04639    -1.51421    -0.04163    -0.33184
  largest force 68.4 meV/Å
point 4
DAV:  14    -0.161783707000E+03    0.24530E-06   -0.42800E-07  3224   0.155E-02
   1 F= -.16178371E+03 E0= -.16178371E+03  d E =-.152023E-33
  in kB      -1.32101    -5.20988    -1.08770    -1.33451    -0.00790    -0.21109
  largest force 33.8 meV/Å
point 5
DAV:  10    -0.161784211869E+03    0.36783E-06   -0.68384E-07  3464   0.138E-02
   1 F= -.16178421E+03 E0= -.16178421E+03  d E =-.111331E-32
  in kB      -1.45950    -5.40392    -1.04290    -1.29755    -0.00124    -0.04693
  largest force 10.7 meV/Å
point 6
DAV:  10    -0.161784439082E+03    0.43973E-06   -0.18318E-06  4536   0.153E-02
   1 F= -.16178444E+03 E0= -.16178444E+03  d E =-.368270E-31
  in kB      -1.70043    -5.81418    -1.13012    -1.36142    -0.01827     0.03934
  largest force 9.1 meV/Å
```

The last point's cell, positions and forces are:

```
  volume of cell :      384.39
      direct lattice vectors                 reciprocal lattice vectors
     6.580045303  0.482703276  0.020945299     0.156234278 -0.056013025 -0.047311571
     2.506164187  6.785455047  0.242538751    -0.011099105  0.152287818 -0.022783851
     3.260061019  1.570123768  8.906613878    -0.000065166 -0.004015273  0.113007809

 POSITION                                       TOTAL-FORCE (eV/Angst)
 -----------------------------------------------------------------------------------
      4.66711      3.77492      6.76008         0.007454      0.003439      0.001199
      9.29595      3.04491      7.24441        -0.000665     -0.000624     -0.000434
      6.42596      3.08996      5.29228        -0.003042      0.001757     -0.000450
      7.37384      6.95496      3.86436         0.001619      0.003568     -0.001941
      4.33847      6.13223      6.28732         0.000364      0.000420      0.000200
      6.39531      4.95861      1.21427         0.000492     -0.000119      0.001721
      3.34440      3.48371      3.46945         0.000460     -0.001706      0.000747
      5.76132      4.21373      8.81674        -0.000633     -0.000690      0.000155
      3.68097      6.89292      1.93207        -0.001160      0.000302      0.000234
      7.76462      6.80023      7.32223        -0.008372      0.002163      0.002964
      8.26108      6.23237      1.63886         0.000302     -0.003523      0.003102
      7.16326      2.79755      1.39376        -0.001549     -0.000617     -0.003877
      5.59658      6.98906      8.12964         0.007477     -0.001694     -0.004320
      5.45532      2.48572      3.20150        -0.002746     -0.002677      0.000699
 -----------------------------------------------------------------------------------
    total drift:                               -0.003116      0.003305      0.004901
```

The levels, in eV, are:

```
on the mesh  k = 0.0000 0.0000 0.3333  highest filled 0.6721  lowest empty 2.4223
on the mesh  k = 0.4000 0.5000 0.0000  highest filled 0.5496  lowest empty 2.3784
```

The gap is 2.3784 − 0.6721 = 1.7063 eV.

Step 4:

```
point 1
DAV:  13    -0.161741326019E+03   -0.48108E-06   -0.25018E-07  3336   0.120E-02
   1 F= -.16174133E+03 E0= -.16174133E+03  d E =-.325561E-71
  in kB      -1.98268    -4.88360    -0.74969    -0.67660     0.11590     0.44792
  largest force 42.5 meV/Å
point 2
DAV:  11    -0.161746618259E+03    0.31932E-06   -0.53728E-06  6872   0.183E-02
   1 F= -.16174662E+03 E0= -.16174662E+03  d E =-.104701E-70
  in kB      -1.90831    -5.63847    -1.33523    -1.43516     0.01867    -0.03809
  largest force 30.1 meV/Å
point 3
DAV:  10    -0.161747435915E+03    0.43906E-06   -0.65848E-07  3552   0.120E-02
   1 F= -.16174744E+03 E0= -.16174744E+03  d E =-.529453E-68
  in kB      -1.57683    -5.44728    -1.08119    -1.34142    -0.01036    -0.06393
  largest force 23.6 meV/Å
point 4
DAV:  14    -0.161743819294E+03   -0.47483E-06   -0.24772E-07  3248   0.144E-02
   1 F= -.16174382E+03 E0= -.16174382E+03  d E =-.606113E-66
  in kB      -1.03180    -5.28118    -1.01019    -1.12965    -0.16053    -0.34976
  largest force 87.2 meV/Å
point 5
DAV:  11    -0.161748103250E+03    0.24477E-06   -0.39173E-06  6040   0.222E-02
   1 F= -.16174810E+03 E0= -.16174810E+03  d E =-.823548E-67
  in kB      -1.38490    -5.52720    -1.04357    -1.39113     0.01006    -0.05489
  largest force 23.2 meV/Å
point 6
DAV:  12    -0.161748136035E+03    0.33337E-06   -0.26401E-06  4704   0.148E-02
   1 F= -.16174814E+03 E0= -.16174814E+03  d E =-.174279E-65
  in kB      -1.40104    -5.83896    -1.08312    -1.41483     0.00267    -0.04314
  largest force 29.2 meV/Å
point 7
DAV:  12    -0.161748338431E+03    0.23848E-06   -0.15508E-06  3512   0.242E-02
   1 F= -.16174834E+03 E0= -.16174834E+03  d E =-.665565E-66
  in kB      -1.56486    -5.69284    -1.07531    -1.40475     0.00909    -0.03862
  largest force 21.6 meV/Å
point 8
DAV:  11    -0.161748345610E+03   -0.43024E-06   -0.41238E-07  3216   0.148E-02
   1 F= -.16174835E+03 E0= -.16174835E+03  d E =-.132543E-65
  in kB      -1.65284    -5.79999    -1.12156    -1.40197    -0.01706    -0.00718
  largest force 22.7 meV/Å
point 9
DAV:  11    -0.161748353862E+03   -0.14615E-06   -0.67932E-07  3288   0.130E-02
   1 F= -.16174835E+03 E0= -.16174835E+03  d E =-.764316E-66
  in kB      -1.63148    -5.95660    -1.17088    -1.43126    -0.03213     0.00968
  largest force 14.4 meV/Å
```

The last point's cell, positions and forces are:

```
  volume of cell :      385.40
      direct lattice vectors                 reciprocal lattice vectors
     6.614485235  0.652992474  0.031827394     0.157231777 -0.058909462 -0.048380794
     2.685116172  6.965530225  0.244930918    -0.014701242  0.150047092 -0.023202507
     3.324593051  1.680143422  8.758751107    -0.000160238 -0.003981873  0.114996172

 POSITION                                       TOTAL-FORCE (eV/Angst)
 -----------------------------------------------------------------------------------
      4.82386      3.93979      6.71460        -0.005986      0.013039     -0.001525
      9.55649      3.20246      6.99309        -0.001360     -0.001706      0.000726
      6.52460      3.16368      5.26087        -0.005051     -0.000785     -0.004167
      7.41127      7.45617      3.73049         0.001366      0.001410     -0.002028
      4.56099      6.29557      6.18376        -0.000431      0.002081      0.000853
      6.58289      5.27428      1.24506        -0.000353     -0.001600      0.000088
      3.44244      3.89254      3.49337        -0.000147     -0.001162     -0.002063
      5.92407      4.37536      8.76193        -0.002222     -0.000491     -0.000488
      3.78098      7.14416      1.87743        -0.001215      0.001739     -0.001876
      8.01139      6.79370      7.18941        -0.000731      0.000766     -0.000790
      8.42448      6.59820      1.60954         0.009023     -0.006741      0.004363
      7.23424      3.07159      1.39031         0.008551     -0.004600      0.005244
      5.86457      7.17954      7.98014         0.000319     -0.002267     -0.001648
      5.47806      2.76942      3.15432        -0.001763      0.000318      0.003311
 -----------------------------------------------------------------------------------
    total drift:                                0.002625     -0.000014      0.003707
```

The levels, in eV, are:

```
on the mesh  k = -0.4000 0.0000 0.3333  highest filled 0.6189  lowest empty 2.5387
on the mesh  k = 0.0000 0.0000 0.0000  highest filled 0.5899  lowest empty 2.3055
```

The gap is 2.3055 − 0.6189 = 1.6866 eV.

Step 5:

```
point 1
DAV:  12    -0.161701210529E+03    0.46197E-07   -0.74333E-07  3472   0.230E-02
   1 F= -.16170121E+03 E0= -.16170121E+03  d E =-.806675E-23
  in kB      -2.01268    -7.11044    -0.80399    -1.56279    -0.04861     0.38233
  largest force 35.1 meV/Å
point 2
DAV:  13    -0.161703612047E+03   -0.15938E-06   -0.16231E-06  4344   0.138E-02
   1 F= -.16170361E+03 E0= -.16170361E+03  d E =-.819237E-17
  in kB      -2.10207    -7.96188    -1.23711    -2.09641    -0.05117     0.09415
  largest force 18.5 meV/Å
point 3
DAV:  10    -0.161704137823E+03   -0.25192E-06   -0.21469E-06  4424   0.167E-02
   1 F= -.16170414E+03 E0= -.16170414E+03  d E =-.135798E-15
  in kB      -1.84709    -7.93180    -1.16961    -2.11355    -0.02326     0.00138
  largest force 13.6 meV/Å
point 4
DAV:  10    -0.161704568168E+03   -0.79603E-07   -0.11594E-06  4160   0.150E-02
   1 F= -.16170457E+03 E0= -.16170457E+03  d E =-.142736E-15
  in kB      -1.66234    -7.81560    -1.10416    -1.99570     0.00483    -0.07436
  largest force 9.7 meV/Å
```

The last point's cell, positions and forces are:

```
  volume of cell :      384.22
      direct lattice vectors                 reciprocal lattice vectors
     6.606601744  0.804391398  0.006325486     0.158832692 -0.060961390 -0.048615940
     2.822688921  7.163526011  0.239361352    -0.017931338  0.147461277 -0.023930792
     3.314943483  1.795339607  8.578976247     0.000383190 -0.004069357  0.117267562

 POSITION                                       TOTAL-FORCE (eV/Angst)
 -----------------------------------------------------------------------------------
      4.81932      4.13829      6.59582         0.001906      0.001181      0.006011
      3.06945      2.53185      6.67856         0.005899      0.002382      0.000398
      6.53072      3.29965      5.19425         0.003117      0.000506      0.005520
      7.45206      7.92500      3.58534        -0.002167     -0.007416      0.002645
      4.67520      6.50722      6.02814        -0.002371     -0.002007     -0.002501
      6.71277      5.57013      1.27758        -0.003315     -0.002138     -0.000969
      3.47454      4.20183      3.46658        -0.004928      0.002030      0.000957
      5.97197      4.57014      8.63128        -0.004743      0.003197     -0.002771
      3.86088      7.42192      1.79220         0.002453      0.005087     -0.000209
      8.13743      6.84841      7.03793         0.006503      0.005430     -0.001331
      8.53031      6.95656      1.54795         0.000524     -0.002661      0.006884
      7.26208      3.33195      1.35551         0.000247     -0.007475     -0.002949
      6.01050      7.39595      7.79658        -0.003935     -0.001920     -0.002829
      5.46834      3.01609      3.08057         0.000810      0.003804     -0.008854
 -----------------------------------------------------------------------------------
    total drift:                               -0.018207     -0.002843     -0.007906
```

The levels, in eV, are:

```
on the mesh  k = -0.4000 0.0000 0.3333  highest filled 0.6549  lowest empty 2.4691
on the mesh  k = 0.0000 0.0000 0.0000  highest filled 0.5987  lowest empty 2.2197
```

The gap is 2.2197 − 0.6549 = 1.5648 eV.

Step 6:

```
point 1
DAV:  12    -0.161631357919E+03    0.38708E-07   -0.36058E-07  3448   0.159E-02
   1 F= -.16163136E+03 E0= -.16163136E+03  d E =-.107683E-15
  in kB      -2.18312   -11.09739    -0.92911    -2.91865     0.06821    -0.02203
  largest force 45.7 meV/Å
point 2
DAV:  14    -0.161633779590E+03   -0.11428E-06   -0.49611E-07  3272   0.125E-02
   1 F= -.16163378E+03 E0= -.16163378E+03  d E =-.457075E-12
  in kB      -2.77814   -13.20302    -1.37578    -3.63773     0.10093     0.04098
  largest force 34.8 meV/Å
point 3
DAV:  10    -0.161634553946E+03    0.97352E-08   -0.51903E-07  3304   0.164E-02
   1 F= -.16163455E+03 E0= -.16163455E+03  d E =-.777725E-11
  in kB      -2.32273   -12.61611    -1.20212    -3.51967     0.02719     0.04843
  largest force 12.0 meV/Å
point 4
DAV:  10    -0.161634800776E+03   -0.64693E-06   -0.58531E-07  3272   0.144E-02
   1 F= -.16163480E+03 E0= -.16163480E+03  d E =-.684765E-11
  in kB      -2.10067   -12.36023    -1.13302    -3.33897    -0.01984     0.00499
  largest force 12.0 meV/Å
point 5
DAV:  10    -0.161635072851E+03   -0.53818E-07   -0.34297E-07  3224   0.114E-02
   1 F= -.16163507E+03 E0= -.16163507E+03  d E =-.214418E-75
  in kB      -2.22932   -12.50814    -1.11064    -3.39476    -0.01665     0.01681
  largest force 8.4 meV/Å
point 6
DAV:  10    -0.161634781132E+03   -0.51873E-06   -0.17483E-06  4880   0.152E-02
   1 F= -.16163478E+03 E0= -.16163478E+03  d E =-.492495E-72
  in kB      -2.58051   -13.21574    -1.14951    -3.52463     0.00894     0.01204
  largest force 23.2 meV/Å
point 7
DAV:  10    -0.161635194276E+03    0.11163E-07   -0.59477E-07  3536   0.113E-02
   1 F= -.16163519E+03 E0= -.16163519E+03  d E =-.331238E-74
  in kB      -2.28126   -12.69360    -1.15042    -3.49219    -0.02773     0.00491
  largest force 6.4 meV/Å
point 8
DAV:  10    -0.161635239541E+03    0.29406E-07   -0.37578E-07  3224   0.112E-02
   1 F= -.16163524E+03 E0= -.16163524E+03  d E =-.920323E-74
  in kB      -2.27346   -12.81426    -1.11179    -3.54926    -0.00818     0.00346
  largest force 12.6 meV/Å
point 9
DAV:   9    -0.161635264877E+03   -0.60144E-06   -0.11708E-06  3472   0.154E-02
   1 F= -.16163526E+03 E0= -.16163526E+03  d E =-.997690E-74
  in kB      -2.27928   -12.77620    -1.13138    -3.50156    -0.02622    -0.00328
  largest force 6.0 meV/Å
```

The last point's cell, positions and forces are:

```
  volume of cell :      382.46
      direct lattice vectors                 reciprocal lattice vectors
     6.543686377  0.933835223 -0.047976314     0.161336690 -0.062150301 -0.047970390
     2.908174156  7.380119656  0.219271313    -0.020791106  0.144424099 -0.024640594
     3.235381301  1.901869868  8.417357577     0.001461175 -0.004116470  0.119170598

 POSITION                                       TOTAL-FORCE (eV/Angst)
 -----------------------------------------------------------------------------------
      4.75394      4.33730      6.46348        -0.005573     -0.000288      0.002070
      3.13377      2.52686      6.43432        -0.000623      0.000945      0.000263
      6.47551      3.46755      5.09044         0.000828     -0.000299     -0.001949
      7.43601      8.34894      3.43529        -0.001519      0.000966     -0.000926
      4.68452      6.73593      5.86410         0.000901      0.000043     -0.000946
      6.74716      5.83834      1.29678         0.001988     -0.000365      0.002149
      3.42115      4.43359      3.43670        -0.000244     -0.000255      0.000249
      2.67551      2.87791      0.07914         0.001122     -0.000380     -0.000043
      3.88289      7.72190      1.68904        -0.000325      0.000078     -0.000974
      8.13369      6.95984      6.90398        -0.001064     -0.000230     -0.000040
      8.53286      7.30128      1.45342         0.000286     -0.000248     -0.001742
      7.20592      3.56885      1.28436         0.004143     -0.000428      0.000856
      6.02321      7.64854      7.61436        -0.000285      0.000084      0.000580
      5.38967      3.22253      2.98275         0.000366      0.000377      0.000453
 -----------------------------------------------------------------------------------
    total drift:                                0.004516     -0.005437      0.002983
```

The levels, in eV, are:

```
on the mesh  k = -0.4000 0.0000 0.3333  highest filled 0.6969  lowest empty 2.3817
on the mesh  k = 0.0000 0.0000 0.0000  highest filled 0.6320  lowest empty 2.1276
```

The gap is 2.1276 − 0.6969 = 1.4307 eV.

Step 7:

```
point 1
DAV:  10    -0.161442090748E+03    0.48209E-06   -0.13778E-06  4472   0.168E-02
   1 F= -.16144209E+03 E0= -.16144209E+03  d E =-.379562E-70
  in kB     -12.07067   -38.47488    -6.90602    -9.36128     0.72150    -0.08108
  largest force 493.6 meV/Å
point 2
DAV:  12    -0.161519230281E+03    0.14890E-06   -0.86347E-07  4008   0.198E-02
   1 F= -.16151923E+03 E0= -.16151923E+03  d E =-.119988E-69
  in kB      -3.06587   -18.34689    -0.79746    -4.75794    -0.12280    -0.30394
  largest force 126.3 meV/Å
point 3
DAV:  11    -0.161522581392E+03    0.47931E-06   -0.80126E-07  3456   0.184E-02
   1 F= -.16152258E+03 E0= -.16152258E+03  d E =-.149072E-73
  in kB      -2.64528   -19.84673    -0.84286    -5.62751     0.05956    -0.20066
  largest force 25.9 meV/Å
point 4
DAV:  11    -0.161523547991E+03    0.17450E-06   -0.41369E-06  5936   0.171E-02
   1 F= -.16152355E+03 E0= -.16152355E+03  d E =-.574940E-12
  in kB      -2.97781   -19.78199    -1.24024    -5.64233     0.11587    -0.06307
  largest force 41.4 meV/Å
point 5
DAV:  11    -0.161524304436E+03   -0.20470E-06   -0.84493E-07  3568   0.198E-02
   1 F= -.16152430E+03 E0= -.16152430E+03  d E =-.171220E-12
  in kB      -3.16317   -19.38415    -1.33939    -5.43691     0.14526     0.15667
  largest force 39.8 meV/Å
point 6
DAV:  10    -0.161525092427E+03   -0.48448E-06   -0.67075E-06  7584   0.276E-02
   1 F= -.16152509E+03 E0= -.16152509E+03  d E =-.174190E-11
  in kB      -3.16251   -18.41890    -1.23332    -4.98222    -0.01969     0.14912
  largest force 43.2 meV/Å
point 7
DAV:  12    -0.161525341497E+03   -0.17944E-07   -0.55084E-06  6104   0.215E-02
   1 F= -.16152534E+03 E0= -.16152534E+03  d E =-.341271E-72
  in kB      -2.72752   -17.93704    -1.04526    -5.16169    -0.03611    -0.01617
  largest force 36.6 meV/Å
point 8
DAV:  10    -0.161525530384E+03   -0.41206E-07   -0.27878E-06  4896   0.171E-02
   1 F= -.16152553E+03 E0= -.16152553E+03  d E =-.157200E-69
  in kB      -2.81601   -18.52170    -1.15860    -5.32859     0.08211    -0.04630
  largest force 19.0 meV/Å
point 9
DAV:  11    -0.161525714537E+03   -0.33260E-07   -0.62440E-07  3264   0.173E-02
   1 F= -.16152571E+03 E0= -.16152571E+03  d E =-.777286E-73
  in kB      -2.84692   -18.79370    -1.25385    -5.31366     0.21333     0.01467
  largest force 31.8 meV/Å
point 10
DAV:  13    -0.161525448998E+03   -0.11554E-06   -0.71822E-07  3368   0.179E-02
   1 F= -.16152545E+03 E0= -.16152545E+03  d E =-.691057E-14
  in kB      -3.20571   -18.71517    -1.39047    -5.08643     0.27812     0.13104
  largest force 60.0 meV/Å
point 11
DAV:   8    -0.161525933382E+03   -0.34725E-06   -0.51721E-06  6104   0.226E-02
   1 F= -.16152593E+03 E0= -.16152593E+03  d E =-.144490E-14
  in kB      -2.98102   -18.03294    -1.20779    -4.95128     0.11825     0.16000
  largest force 18.4 meV/Å
point 12
DAV:  10    -0.161526026666E+03    0.34230E-06   -0.19116E-06  4168   0.179E-02
   1 F= -.16152603E+03 E0= -.16152603E+03  d E =-.327980E-13
  in kB      -2.48577   -17.27334    -1.05875    -5.06056    -0.01124    -0.04155
  largest force 34.7 meV/Å
point 13
DAV:  11    -0.161526141563E+03    0.62439E-07   -0.52337E-07  3224   0.199E-02
   1 F= -.16152614E+03 E0= -.16152614E+03  d E =-.175467E-14
  in kB      -2.79317   -17.68552    -1.15699    -5.00280     0.10477     0.05297
  largest force 10.8 meV/Å
```

The last point's cell, positions and forces are:

```
  volume of cell :      375.84
      direct lattice vectors                 reciprocal lattice vectors
     6.394118521  1.091989550 -0.215708792     0.165884083 -0.064377949 -0.044585851
     2.982381636  7.605704965  0.114160759    -0.025040433  0.141675220 -0.025050610
     2.980222889  1.981428790  8.227076712     0.004696843 -0.003653867  0.120728452

 POSITION                                       TOTAL-FORCE (eV/Angst)
 -----------------------------------------------------------------------------------
      4.46415      4.57144      6.15943        -0.009555      0.004046     -0.003143
      3.20152      2.41629      6.15704         0.003446     -0.003851      0.002298
      6.32601      3.76145      4.89342        -0.001130      0.000614     -0.001760
      7.38256      8.78921      3.12830        -0.000319     -0.000568     -0.000524
      4.46530      7.00778      5.61941        -0.001450      0.003349      0.000517
      6.67533      6.17134      1.13535         0.000937     -0.000655     -0.001069
      3.23830      4.59923      3.40654        -0.000988     -0.001120     -0.000474
      2.60817      2.98253      0.02938         0.000999     -0.000478     -0.001690
      0.88843      0.45987      1.40704         0.000498     -0.001853      0.000293
      7.89478      6.86913      6.66576        -0.001853      0.000797      0.000729
      8.44275      7.69758      1.17194         0.003995     -0.002861      0.003544
      7.01087      3.86295      1.07269         0.002876     -0.002388      0.000054
      5.87098      7.85644      7.34305         0.001403      0.003564      0.001229
      5.22526      3.46582      2.80177         0.001140      0.001405     -0.000004
 -----------------------------------------------------------------------------------
    total drift:                               -0.003391     -0.008102     -0.006061
```

The levels, in eV, are:

```
on the mesh  k = 0.0000 0.0000 0.3333  highest filled 0.7958  lowest empty 2.1478
on the mesh  k = 0.0000 0.0000 0.0000  highest filled 0.7478  lowest empty 2.1043
```

The gap is 2.1043 − 0.7958 = 1.3085 eV.

Step 8:

```
point 1
DAV:  12    -0.161296650236E+03   -0.12777E-06   -0.29481E-07  3264   0.136E-02
   1 F= -.16129665E+03 E0= -.16129665E+03  d E =-.614002E-32
  in kB     -12.46249   -43.45977    -7.38134   -11.50300     0.85671     0.44424
  largest force 451.8 meV/Å
point 2
DAV:  14    -0.161370336020E+03    0.60756E-07   -0.44730E-07  3248   0.156E-02
   1 F= -.16137034E+03 E0= -.16137034E+03  d E =-.186745E-35
  in kB      -4.15200   -24.40577    -0.68600    -6.47604    -0.54320    -0.20708
  largest force 121.9 meV/Å
point 3
DAV:  12    -0.161379494298E+03   -0.37886E-06   -0.26349E-06  4712   0.169E-02
   1 F= -.16137949E+03 E0= -.16137949E+03  d E =-.278909E-30
  in kB      -3.41151   -25.37537    -0.45280    -6.95578     0.24948    -0.08741
  largest force 63.9 meV/Å
point 4
DAV:  12    -0.161386778445E+03   -0.28938E-06   -0.71736E-07  3648   0.219E-02
   1 F= -.16138678E+03 E0= -.16138678E+03  d E =-.239985E-38
  in kB      -3.33703   -25.47766    -1.00338    -7.24715     0.71886     0.24408
  largest force 148.7 meV/Å
point 5
DAV:  13    -0.161391299310E+03   -0.11029E-06   -0.81250E-07  3216   0.212E-02
   1 F= -.16139130E+03 E0= -.16139130E+03  d E =-.356185E-38
  in kB      -3.16249   -24.48098    -1.35509    -6.72827     0.69657     0.46653
  largest force 122.4 meV/Å
point 6
DAV:  11    -0.161394414563E+03   -0.37297E-06   -0.10280E-06  3856   0.190E-02
   1 F= -.16139441E+03 E0= -.16139441E+03  d E =-.886562E-38
  in kB      -2.86704   -22.45442    -1.44695    -6.24593     0.20177     0.07202
  largest force 33.8 meV/Å
point 7
DAV:  11    -0.161395435256E+03    0.13196E-06   -0.57727E-07  3224   0.179E-02
   1 F= -.16139544E+03 E0= -.16139544E+03  d E =-.746404E-38
  in kB      -3.51453   -21.87740    -1.35654    -6.11236     0.12554    -0.07240
  largest force 25.7 meV/Å
point 8
DAV:  13    -0.161395158845E+03   -0.36411E-06   -0.14365E-06  3544   0.167E-02
   1 F= -.16139516E+03 E0= -.16139516E+03  d E =-.977225E-39
  in kB      -3.13706   -21.67026    -1.11326    -6.28250     0.27240     0.03154
  largest force 29.3 meV/Å
point 9
DAV:  10    -0.161395783969E+03   -0.63786E-06   -0.13021E-06  3944   0.153E-02
   1 F= -.16139578E+03 E0= -.16139578E+03  d E =-.151841E-36
  in kB      -3.10685   -22.02202    -1.22479    -6.18096     0.23000     0.10328
  largest force 8.7 meV/Å
```

The last point's cell, positions and forces are:

```
  volume of cell :      363.76
      direct lattice vectors                 reciprocal lattice vectors
     6.024317433  1.255968525 -0.344903410     0.177529097 -0.066920314 -0.042209425
     2.951827891  7.862955874 -0.051081814    -0.030186073  0.138358648 -0.023416357
     2.694367742  1.975640877  8.200020824     0.007279059 -0.001952853  0.120029656

 POSITION                                       TOTAL-FORCE (eV/Angst)
 -----------------------------------------------------------------------------------
      4.03715      4.85302      5.95993        -0.005607     -0.003719     -0.005527
      3.39404      2.19506      6.13411        -0.001388     -0.004093      0.004230
      6.00846      3.99137      4.74563         0.002792     -0.001737      0.002770
      4.05231      1.36759      2.85353        -0.002900     -0.001926      0.002897
      4.17053      7.29044      5.47780        -0.003657     -0.000806     -0.002908
      6.32239      6.49920      0.91441        -0.002215     -0.002243     -0.001026
      2.86908      4.70138      3.50761         0.004114     -0.002283     -0.000358
      2.48513      3.09112     -0.07714         0.003292      0.001894     -0.003951
      0.79074      0.57723      1.37547         0.001662      0.001992      0.000361
      7.50974      6.70574      6.51960         0.002980      0.002425      0.002346
      8.04901      8.11026      0.87996         0.001088     -0.000626      0.000313
      6.55919      4.15453      0.88155        -0.005077      0.000580      0.003428
      5.64459      8.04581      7.18268         0.005320      0.006352     -0.001474
      4.85405      3.68318      2.68418        -0.000406      0.004189     -0.001101
 -----------------------------------------------------------------------------------
    total drift:                               -0.000150     -0.009725     -0.003311
```

The levels, in eV, are:

```
on the mesh  k = 0.0000 0.0000 0.3333  highest filled 1.0177  lowest empty 2.2153
on the mesh  k = 0.0000 0.0000 0.0000  highest filled 0.9888  lowest empty 2.1852
```

The gap is 2.1852 − 1.0177 = 1.1675 eV.

Step 9:

```
point 1
DAV:  13    -0.161215966555E+03   -0.46806E-06   -0.21246E-07  3184   0.115E-02
   1 F= -.16121597E+03 E0= -.16121597E+03  d E =-.704002E-23
  in kB      -3.05069   -27.48682    -1.22506    -7.63420     0.24509     0.24998
  largest force 49.0 meV/Å
point 2
DAV:  14    -0.161219331010E+03    0.16930E-06   -0.65561E-07  3224   0.103E-02
   1 F= -.16121933E+03 E0= -.16121933E+03  d E =-.136274E-23
  in kB      -3.82068   -28.46850    -1.45984    -8.27145     0.10360     0.04792
  largest force 16.1 meV/Å
point 3
DAV:   9    -0.161219640973E+03   -0.50726E-06   -0.18438E-06  4128   0.206E-02
   1 F= -.16121964E+03 E0= -.16121964E+03  d E =-.255573E-22
  in kB      -3.76298   -28.35698    -1.24358    -8.25858    -0.01658    -0.07098
  largest force 7.1 meV/Å
point 4
DAV:  10    -0.161219634161E+03   -0.27815E-06   -0.34722E-07  3200   0.144E-02
   1 F= -.16121963E+03 E0= -.16121963E+03  d E =-.116844E-22
  in kB      -3.77791   -28.57228    -1.24619    -8.28345    -0.09678    -0.12046
  largest force 17.3 meV/Å
point 5
DAV:  10    -0.161219782887E+03   -0.14602E-06   -0.44945E-07  3328   0.102E-02
   1 F= -.16121978E+03 E0= -.16121978E+03  d E =-.436123E-23
  in kB      -3.77900   -28.69439    -1.18448    -8.32189    -0.10579    -0.09272
  largest force 4.6 meV/Å
```

The last point's cell, positions and forces are:

```
  volume of cell :      366.32
      direct lattice vectors                 reciprocal lattice vectors
     5.864673522  1.369643707 -0.340665193     0.183832494 -0.067832851 -0.043412937
     2.962391922  8.118775915 -0.141336220    -0.032708236  0.134733577 -0.021387952
     2.674133079  1.960458742  8.260419004     0.007021735 -0.000492173  0.118902907

 POSITION                                       TOTAL-FORCE (eV/Angst)
 -----------------------------------------------------------------------------------
      4.03231      5.09060      5.94629         0.002869     -0.001223      0.003434
      3.49855      2.07221      6.19024         0.000811      0.000637      0.001292
      5.92285      4.05203      4.72643        -0.000050      0.001566      0.000101
      3.88248      1.51271      2.82908        -0.001800     -0.000892     -0.001985
      4.16537      7.48795      5.48734        -0.000394     -0.001792      0.000974
      6.22959      6.73796      0.89762        -0.001347     -0.001340     -0.001039
      2.78572      4.85731      3.59070        -0.001665      0.001334      0.000568
      5.13694      5.11828      8.12588        -0.001253      0.000975      0.000125
      0.72493      0.63548      1.31342         0.002614      0.000137     -0.001299
      7.44929      6.78132      6.56984         0.003512      0.001162     -0.000909
      7.88698      8.45640      0.79817        -0.003105      0.001458      0.001605
      6.39571      4.35330      0.85204         0.000418      0.000036     -0.003489
      5.65929      8.26421      7.17006         0.000149     -0.001148     -0.001450
      4.72217      3.82793      2.67324        -0.000758     -0.000911      0.002073
 -----------------------------------------------------------------------------------
    total drift:                               -0.001586      0.004122     -0.003640
```

The levels, in eV, are:

```
on the mesh  k = -0.2000 0.2500 0.3333  highest filled 1.0071  lowest empty 2.3361
on the mesh  k = 0.0000 0.0000 0.0000  highest filled 0.9462  lowest empty 1.9881
```

The gap is 1.9881 − 1.0071 = 0.9810 eV.

Step 10:

```
point 1
DAV:  11    -0.160991394527E+03   -0.38924E-06   -0.51085E-07  3400   0.150E-02
   1 F= -.16099139E+03 E0= -.16099139E+03  d E =-.193876E-21
  in kB      -3.98181   -35.28474    -0.91399   -10.35814    -0.17540     0.07968
  largest force 40.4 meV/Å
point 2
DAV:  12    -0.160992261067E+03    0.54672E-07   -0.27845E-06  4864   0.217E-02
   1 F= -.16099226E+03 E0= -.16099226E+03  d E =-.483268E-21
  in kB      -4.31186   -35.18762    -1.11471   -10.34494    -0.04275    -0.00017
  largest force 24.0 meV/Å
point 3
DAV:  10    -0.160992479920E+03   -0.80887E-07   -0.22147E-06  4376   0.217E-02
   1 F= -.16099248E+03 E0= -.16099248E+03  d E =-.169603E-19
  in kB      -4.45518   -35.11559    -1.08678   -10.21569     0.03336     0.06817
  largest force 27.0 meV/Å
point 4
DAV:  14    -0.160992991353E+03   -0.20097E-06   -0.68881E-07  3208   0.142E-02
   1 F= -.16099299E+03 E0= -.16099299E+03  d E =-.893406E-17
  in kB      -4.39562   -34.98367    -1.14841   -10.14841     0.00463     0.04814
  largest force 9.6 meV/Å
point 5
DAV:  10    -0.160992989337E+03   -0.36161E-06   -0.45751E-06  5424   0.234E-02
   1 F= -.16099299E+03 E0= -.16099299E+03  d E =-.586999E-15
  in kB      -4.29438   -34.75381    -1.17277   -10.12880     0.00306     0.00741
  largest force 12.4 meV/Å
point 6
DAV:  11    -0.160993033953E+03   -0.27736E-07   -0.16750E-06  3760   0.171E-02
   1 F= -.16099303E+03 E0= -.16099303E+03  d E =-.367724E-15
  in kB      -4.28817   -34.80008    -1.18367   -10.17902     0.01455    -0.00663
  largest force 10.3 meV/Å
point 7
DAV:   9    -0.160993074586E+03   -0.17413E-07   -0.13243E-06  3544   0.160E-02
   1 F= -.16099307E+03 E0= -.16099307E+03  d E =-.528013E-15
  in kB      -4.36206   -34.84181    -1.19154   -10.15928     0.02015     0.00964
  largest force 10.4 meV/Å
point 8
DAV:  10    -0.160993065807E+03   -0.22503E-06   -0.38574E-06  5072   0.200E-02
   1 F= -.16099307E+03 E0= -.16099307E+03  d E =-.983676E-15
  in kB      -4.33607   -34.83977    -1.17677   -10.16737     0.01516     0.00930
  largest force 10.9 meV/Å
point 9
DAV:  10    -0.160993082229E+03   -0.58566E-06   -0.44620E-06  6152   0.200E-02
   1 F= -.16099308E+03 E0= -.16099308E+03  d E =-.764619E-15
  in kB      -4.31017   -34.81322    -1.16771   -10.16910     0.01304    -0.00200
  largest force 9.2 meV/Å
```

The last point's cell, positions and forces are:

```
  volume of cell :      372.19
      direct lattice vectors                 reciprocal lattice vectors
     5.737712313  1.490229535 -0.301937666     0.189844643 -0.069234954 -0.046042698
     2.996902249  8.378944093 -0.242600214    -0.035097692  0.131361054 -0.018620848
     2.730934224  1.917184373  8.377377561     0.005825993  0.001308713  0.117170385

 POSITION                                       TOTAL-FORCE (eV/Angst)
 -----------------------------------------------------------------------------------
      4.12216      5.26057      5.99729         0.002574     -0.001810     -0.004249
      3.58532      1.94464      6.28103         0.000663      0.000962      0.001822
      5.89709      4.08504      4.73251         0.001229      0.000389     -0.000826
      3.73997      1.68639      2.84748        -0.000848     -0.000077      0.000432
      4.24745      7.63862      5.55966         0.001435      0.001148      0.000736
      6.21681      6.98221      0.89196         0.000837      0.000472      0.000631
      2.77315      5.05804      3.67923         0.001339      0.000906      0.000123
      5.19693      5.08487      8.16430         0.000239      0.000149     -0.000809
      0.68022      0.67548      1.25743         0.000221      0.000053      0.001447
      7.48187      6.88546      6.71312         0.001706      0.001645      0.000396
      7.78346      8.82036      0.75156        -0.003986     -0.001830      0.005376
      6.29990      4.54033      0.85271        -0.006146     -0.002851     -0.006302
      5.74566      8.46789      7.21201        -0.000002      0.001480      0.001242
      4.64907      3.98325      2.69285         0.000740     -0.000636     -0.000019
 -----------------------------------------------------------------------------------
    total drift:                               -0.008903      0.001929     -0.014737
```

The levels, in eV, are:

```
on the mesh  k = -0.2000 0.2500 0.3333  highest filled 0.9286  lowest empty 2.0964
on the mesh  k = 0.0000 0.0000 0.0000  highest filled 0.8343  lowest empty 1.7354
```

The gap is 1.7354 − 0.9286 = 0.8068 eV.

Step 11:

```
point 1
DAV:  13    -0.160648945520E+03   -0.61463E-06   -0.38637E-07  3200   0.149E-02
   1 F= -.16064895E+03 E0= -.16064895E+03  d E =-.216553E-19
  in kB     -13.51142   -56.55616    -7.59773   -16.70249     0.93878     1.49233
  largest force 581.7 meV/Å
point 2
DAV:  12    -0.160715206299E+03    0.32071E-06   -0.19670E-06  5008   0.206E-02
   1 F= -.16071521E+03 E0= -.16071521E+03  d E =-.127202E-50
  in kB      -4.55119   -38.61682    -0.68595   -10.46846    -0.51611    -0.05187
  largest force 142.6 meV/Å
point 3
DAV:  11    -0.160720936514E+03    0.67525E-07   -0.74014E-07  3608   0.155E-02
   1 F= -.16072094E+03 E0= -.16072094E+03  d E =-.677348E-51
  in kB      -4.49517   -39.96755    -0.58478   -11.58414     0.21919     0.08504
  largest force 28.6 meV/Å
point 4
DAV:  12    -0.160723951255E+03    0.48754E-06   -0.10174E-06  3336   0.196E-02
   1 F= -.16072395E+03 E0= -.16072395E+03  d E =-.164140E-53
  in kB      -4.75975   -39.75051    -1.07226   -11.61286     0.42064     0.22597
  largest force 40.9 meV/Å
point 5
DAV:  14    -0.160729075592E+03    0.58447E-06   -0.77845E-07  3216   0.158E-02
   1 F= -.16072908E+03 E0= -.16072908E+03  d E =-.109848E-49
  in kB      -5.01059   -38.53937    -1.47982   -11.15826     0.59575     0.68114
  largest force 59.5 meV/Å
point 6
DAV:  11    -0.160733475949E+03    0.37562E-06   -0.24998E-06  4968   0.217E-02
   1 F= -.16073348E+03 E0= -.16073348E+03  d E =-.182261E-54
  in kB      -4.25700   -36.91046    -1.50582   -11.06332     0.35779     0.26531
  largest force 52.0 meV/Å
point 7
DAV:  12    -0.160738858499E+03    0.15173E-06   -0.48228E-06  6600   0.156E-02
   1 F= -.16073886E+03 E0= -.16073886E+03  d E =-.211953E-58
  in kB      -3.51736   -34.76422    -1.41667   -10.48151    -0.10566    -0.21779
  largest force 87.4 meV/Å
point 8
DAV:  12    -0.160747549208E+03    0.29106E-06   -0.58787E-06  6928   0.177E-02
   1 F= -.16074755E+03 E0= -.16074755E+03  d E =-.101620E-52
  in kB      -3.02204   -32.68225    -1.06869    -9.88742    -0.58941    -0.61595
  largest force 94.4 meV/Å
point 9
DAV:  14    -0.160760359817E+03    0.62015E-07   -0.61167E-07  3216   0.170E-02
   1 F= -.16076036E+03 E0= -.16076036E+03  d E =-.126863E-45
  in kB      -3.31689   -31.39508    -0.54704    -9.43714    -0.96966    -0.72994
  largest force 106.3 meV/Å
point 10
DAV:  14    -0.160775093060E+03    0.41472E-06   -0.36701E-07  3216   0.132E-02
   1 F= -.16077509E+03 E0= -.16077509E+03  d E =-.271346E-40
  in kB      -3.90194   -31.25945    -0.34988    -9.63404    -0.77389    -0.53903
  largest force 102.2 meV/Å
point 11
DAV:  11    -0.160789022255E+03    0.24259E-06   -0.58236E-06  7144   0.211E-02
   1 F= -.16078902E+03 E0= -.16078902E+03  d E =-.441550E-29
  in kB      -5.54138   -32.07273    -0.90413   -10.23277    -0.29754    -0.07266
  largest force 104.2 meV/Å
point 12
DAV:  11    -0.160797967971E+03   -0.18972E-07   -0.58072E-06  7512   0.263E-02
   1 F= -.16079797E+03 E0= -.16079797E+03  d E =-.243381E-25
  in kB      -5.54882   -32.39827    -1.05600   -10.61405     0.21657     0.45382
  largest force 134.1 meV/Å
point 13
DAV:  15    -0.160804753868E+03    0.16949E-06   -0.10580E-06  3384   0.161E-02
   1 F= -.16080475E+03 E0= -.16080475E+03  d E =-.692417E-26
  in kB      -7.23757   -32.44285    -2.14102   -10.71102     0.79187     0.68013
  largest force 115.9 meV/Å
point 14
DAV:  11    -0.160809239659E+03   -0.31108E-06   -0.11273E-06  3760   0.199E-02
   1 F= -.16080924E+03 E0= -.16080924E+03  d E =-.219302E-24
  in kB      -5.98556   -31.18885    -1.44190   -10.22751    -0.03465     0.59811
  largest force 125.4 meV/Å
point 15
DAV:  15    -0.160814658084E+03    0.23858E-06   -0.34640E-06  5128   0.255E-02
   1 F= -.16081466E+03 E0= -.16081466E+03  d E =-.766502E-32
  in kB      -4.23432   -28.36551    -1.00162    -9.43249    -1.50799     0.60253
  largest force 173.0 meV/Å
point 16
DAV:  14    -0.160830341303E+03    0.16106E-06   -0.45093E-06  5832   0.299E-02
   1 F= -.16083034E+03 E0= -.16083034E+03  d E =-.196540E-41
  in kB      -0.43033   -23.13766    -1.44041    -8.50704    -0.28387    -1.03519
  largest force 274.8 meV/Å
point 17
DAV:  16    -0.160861949616E+03   -0.71137E-07   -0.50031E-06  6456   0.220E-02
   1 F= -.16086195E+03 E0= -.16086195E+03  d E =-.136191E-49
  in kB      -0.64661   -21.66167    -0.78709    -6.00468    -1.13465    -0.85083
  largest force 452.4 meV/Å
point 18
DAV:  17    -0.160896136029E+03    0.41581E-06   -0.15201E-06  3784   0.172E-02
   1 F= -.16089614E+03 E0= -.16089614E+03  d E =-.842067E-51
  in kB      -3.04096   -22.08830    -2.26006    -7.78573     0.16599    -0.38620
  largest force 442.9 meV/Å
```

The last point's cell, positions and forces are:

```
  volume of cell :      371.78
      direct lattice vectors                 reciprocal lattice vectors
     5.675693954  1.993855792  0.284283013     0.211949196 -0.092353967 -0.066195585
     3.673311014  8.484550515 -0.075935323    -0.048199730  0.138638918 -0.010057205
     3.757222921  1.978683637  9.269516915    -0.006895032  0.003968088  0.109828224

 POSITION                                       TOTAL-FORCE (eV/Angst)
 -----------------------------------------------------------------------------------
      5.32926      5.37445      7.11955         0.059661      0.117867      0.180843
      4.04471      1.96888      6.82230         0.020053      0.080254     -0.043968
      6.14532      4.15874      5.35099         0.133001     -0.026383     -0.107908
      3.57547      2.77143      3.34580        -0.077597     -0.017048      0.042213
     11.09168      9.75367      7.17087         0.025961     -0.069143      0.008619
      7.29990      7.09053      1.83252        -0.154239      0.097831      0.021715
      9.45119      8.46073      4.23333        -0.215290      0.232865      0.070150
      6.68133      4.47872      8.84372        -0.018658      0.056122     -0.041393
      4.56561      8.84227      1.14178         0.047267      0.086000      0.023497
      8.73601      7.19892      8.10814        -0.084765      0.057332      0.039317
      8.66470      9.05149      1.78462         0.254497     -0.118025     -0.342764
      6.86710      4.73741      1.46781        -0.033290     -0.324054     -0.007612
      6.97976      8.88773      8.26669        -0.204264     -0.073687      0.345985
      5.07957      4.60114      3.25119         0.247664     -0.099932     -0.188693
 -----------------------------------------------------------------------------------
    total drift:                               -0.008570      0.025821     -0.012793
```

The levels, in eV, are:

```
on the mesh  k = 0.4000 0.0000 0.3333  highest filled 0.9950  lowest empty 1.8762
on the mesh  k = 0.0000 0.0000 0.0000  highest filled 0.8852  lowest empty 1.6898
```

The gap is 1.6898 − 0.9950 = 0.6948 eV.

The table follows the longest of each kind of bond that the unstrained crystal has, which are the contacts within 1.2 times an atom's nearest distance and under 1 Å longer than the sum of the covalent radii, or else under 1.1 times that sum, counting only a cation's distances to anions. Together, the steps are:

| strain (%) | stress (GPa) | energy (meV/atom) | volume (Å³/atom) | space group | gap on the mesh (eV) | longest Li–Cl (Å) | longest Pd–Cl (Å) | longest Sn–Cl (Å) |
| --- | --- | --- | --- | --- | --- | --- | --- | --- |
| 0.00 | -0.012 | 0.00 | 26.256 | P1 | 1.401 | 2.684 | 2.538 | 2.737 |
| 3.00 | 0.441 | 1.25 | 26.632 | P1 | 1.516 | 2.871 | 2.530 | 2.777 |
| 6.09 | 0.472 | 4.03 | 27.099 | P1 | 1.627 | 3.433 | 2.511 | 2.826 |
| 9.36 | 0.492 | 6.53 | 27.456 | P1 | 1.706 | 3.820 | 2.502 | 2.864 |
| 12.75 | 0.508 | 9.11 | 27.529 | P1 | 1.687 | 4.149 | 2.502 | 2.912 |
| 16.22 | 0.710 | 12.24 | 27.444 | P1 | 1.565 | 4.485 | 2.500 | 2.947 |
| 19.74 | 1.252 | 17.19 | 27.318 | P1 | 1.431 | 4.786 | 2.496 | 3.003 |
| 23.34 | 1.787 | 24.98 | 26.846 | P1 | 1.308 | 5.341 | 2.479 | 3.046 |
| 26.93 | 2.248 | 34.29 | 25.983 | P1 | 1.167 | 6.064 | 2.458 | 3.158 |
| 30.69 | 2.984 | 46.87 | 26.166 | P1 | 0.981 | 6.489 | 2.457 | 3.329 |
| 34.61 | 3.654 | 63.06 | 26.585 | P1 | 0.807 | 6.831 | 2.466 | 3.557 |
| 39.10 | 2.345 | 69.98 | 26.556 | P1 | 0.695 | 6.750 | 3.012 | 4.457 |

At step 11 the atoms were still moving when the relaxation stopped, with a force of 443 meV/Å, so that row is no relaxed state. In the relaxed steps the other five stresses stay within 0.023 GPa of the unstrained cell's. The first step's rise in stress over its strain is 15.1 GPa, where the elastic tensor, calculated separately, gives 18.9 for a very small one. The work of a step is the mean of stress times volume at its two ends, times its logarithmic strain, summed over the components. Up to step 10 that comes to 62.9 meV per atom, against a rise in energy of 63.1.

The stress was at its highest in the last relaxed step, and the next step did not settle, so that stress, 3.65 GPa at a strain of 34.6%, is only a lower bound on this path's strength. By the last relaxed step a new bond has formed, Li–Cl, from 5.33 Å at rest to 2.59, so the structure is rearranging and not only stretching. A contact that was no bond at rest counts as a new one once it comes from beyond 1.25 to within 1.15 times its atom's nearest distance at rest, or from beyond 1.5 to within 1.2, if it is then under 1 Å longer than the sum of the covalent radii.

### The pull along [1 0 0]

In Cartesian axes the pull is along (1.00, 0.00, 0.00). Each step adds a strain of 3% to the last cell. Step 4, where the stress falls, started without a guess.

Step 1:

```
point 1
DAV:  12    -0.161866305663E+03    0.11239E-06   -0.52735E-07  3632   0.169E-02
   1 F= -.16186631E+03 E0= -.16186631E+03  d E =-.735901E-93
  in kB      -3.05732    -1.20057    -0.99829    -0.02757     0.02291    -0.00497
  largest force 23.1 meV/Å
point 2
DAV:  13    -0.161867084624E+03   -0.30624E-06   -0.20437E-06  4016   0.205E-02
   1 F= -.16186708E+03 E0= -.16186708E+03  d E =-.289378E-19
  in kB      -3.39241    -1.26933    -1.28152    -0.00755    -0.05613     0.09026
  largest force 27.7 meV/Å
point 3
DAV:  10    -0.161867309809E+03   -0.20993E-06   -0.21362E-06  4168   0.215E-02
   1 F= -.16186731E+03 E0= -.16186731E+03  d E =-.866602E-17
  in kB      -3.10299    -1.17915    -1.13587    -0.02433    -0.02243    -0.00630
  largest force 25.6 meV/Å
point 4
DAV:  11    -0.161867275004E+03    0.52231E-06   -0.61675E-07  3224   0.202E-02
   1 F= -.16186728E+03 E0= -.16186728E+03  d E =-.385825E-15
  in kB      -3.20221    -1.20787    -1.19954    -0.01410    -0.04460     0.06206
  largest force 14.9 meV/Å
point 5
DAV:   9    -0.161867345616E+03   -0.19452E-06   -0.89341E-07  3232   0.183E-02
   1 F= -.16186735E+03 E0= -.16186735E+03  d E =-.279426E-14
  in kB      -3.07436    -1.21938    -1.10246    -0.00063    -0.04063    -0.01224
  largest force 20.0 meV/Å
point 6
DAV:   9    -0.161867445076E+03    0.49824E-07   -0.10266E-06  3680   0.137E-02
   1 F= -.16186745E+03 E0= -.16186745E+03  d E =-.575391E-14
  in kB      -3.20539    -1.20097    -1.12671    -0.02928    -0.02588    -0.02768
  largest force 9.8 meV/Å
```

The last point's cell, positions and forces are:

```
  volume of cell :      370.44
      direct lattice vectors                 reciprocal lattice vectors
     6.482618748  0.090723759 -0.004856346     0.154928599 -0.050375484 -0.046786596
     2.058949694  6.277727193  0.058705830    -0.002255614  0.160202732 -0.018138820
     3.115043636  1.080104955  9.152162710     0.000096677 -0.001054338  0.109355316

 POSITION                                       TOTAL-FORCE (eV/Angst)
 -----------------------------------------------------------------------------------
      4.49656      2.78083      6.87305        -0.004119      0.003989     -0.007904
      8.76254      2.26597      7.55147         0.000663     -0.000048      0.001206
      6.31619      2.67612      5.22329         0.000445     -0.000858      0.000499
      6.93192      5.89273      3.83287        -0.000034     -0.000949      0.000483
      3.84694      5.19362      6.38189        -0.000669     -0.000465      0.001086
      5.87022      4.20724      0.88655        -0.000999     -0.000889     -0.000042
      3.17421      2.84000      3.48676        -0.000306     -0.000123      0.001303
      5.48123      3.54269      8.92883        -0.001871     -0.000623     -0.000408
      3.33374      6.29876      1.94210         0.000045      0.000198     -0.000678
      7.14420      6.43990      7.37199        -0.001236     -0.000189      0.000949
      7.76101      5.38099      1.50443         0.003175     -0.001817      0.001358
      6.92616      2.19805      1.31398         0.005823      0.001775      0.000001
      4.97273      6.14973      8.23465         0.001439     -0.000100      0.000059
      5.31303      1.92667      3.20235        -0.002356      0.000099      0.002089
 -----------------------------------------------------------------------------------
    total drift:                               -0.011512      0.006333     -0.008824
```

The levels, in eV, are:

```
on the mesh  k = 0.0000 0.0000 0.0000  highest filled 1.2881  lowest empty 2.8119
on the mesh  k = 0.4000 0.5000 0.0000  highest filled 0.8219  lowest empty 2.7014
```

The gap is 2.7014 − 1.2881 = 1.4133 eV.

Step 2:

```
point 1
DAV:  10    -0.161845447336E+03    0.53878E-06   -0.81785E-07  4040   0.185E-02
   1 F= -.16184545E+03 E0= -.16184545E+03  d E =-.256802E-30
  in kB      -2.40543    -1.20653    -1.01373    -0.05495    -0.01326    -0.20719
  largest force 33.5 meV/Å
point 2
DAV:  12    -0.161849784745E+03   -0.22667E-06   -0.60541E-06  6472   0.198E-02
   1 F= -.16184978E+03 E0= -.16184978E+03  d E =-.524586E-16
  in kB      -3.46205    -1.30367    -1.36815     0.00110    -0.18988     0.11390
  largest force 30.0 meV/Å
point 3
DAV:  13    -0.161850440244E+03    0.34712E-06   -0.13793E-06  3672   0.178E-02
   1 F= -.16185044E+03 E0= -.16185044E+03  d E =-.111827E-20
  in kB      -3.83940    -1.34244    -1.36062    -0.07019    -0.19084     0.05412
  largest force 27.8 meV/Å
point 4
DAV:  10    -0.161850868370E+03    0.42961E-07   -0.60964E-07  3456   0.132E-02
   1 F= -.16185087E+03 E0= -.16185087E+03  d E =-.160155E-15
  in kB      -3.48132    -1.13959    -1.11867    -0.07573    -0.01992     0.00712
  largest force 8.7 meV/Å
```

The last point's cell, positions and forces are:

```
  volume of cell :      372.42
      direct lattice vectors                 reciprocal lattice vectors
     6.678454668  0.225131591 -0.028619724     0.151344562 -0.053590345 -0.046020070
     2.248223242  6.238216813  0.129251652    -0.005573215  0.162733564 -0.020405361
     3.196329221  1.245648314  9.061097213     0.000557525 -0.002490573  0.110507626

 POSITION                                       TOTAL-FORCE (eV/Angst)
 -----------------------------------------------------------------------------------
      4.60448      2.97527      6.78301         0.000936     -0.005931      0.005016
      9.06237      2.62706      7.44631        -0.000905      0.000377     -0.001154
      6.48818      2.81254      5.21648         0.001871      0.002021      0.004515
      7.38492      5.94634      3.88962        -0.002797     -0.004928      0.000993
      4.01315      5.40838      6.34006        -0.000080      0.000351     -0.001108
      6.19825      4.37956      0.93115        -0.001689      0.001983     -0.000407
      3.35827      2.84962      3.46173        -0.006014      0.002742     -0.000265
      5.61205      3.66402      8.85640        -0.001572      0.002097     -0.001513
      3.53138      6.22606      1.99054         0.001016      0.001112     -0.002439
      7.37151      6.51212      7.33434        -0.001272      0.002827     -0.000433
      8.13359      5.48196      1.53939         0.003150     -0.001313      0.001041
      7.17760      2.32433      1.31402         0.003014     -0.001724      0.002333
      5.19131      6.30984      8.19046         0.000680     -0.000854      0.001165
      5.53720      2.02648      3.18357         0.003661      0.001239     -0.007744
 -----------------------------------------------------------------------------------
    total drift:                                0.001542     -0.002312      0.001843
```

The levels, in eV, are:

```
on the mesh  k = 0.0000 0.0000 0.0000  highest filled 1.2203  lowest empty 2.7666
on the mesh  k = 0.4000 0.5000 0.0000  highest filled 0.7855  lowest empty 2.6503
```

The gap is 2.6503 − 1.2203 = 1.4300 eV.

Step 3:

```
point 1
DAV:  12    -0.161820824021E+03    0.15007E-07   -0.41836E-07  3624   0.158E-02
   1 F= -.16182082E+03 E0= -.16182082E+03  d E =-.389734E-28
  in kB      -1.20380    -1.20498    -1.13264    -0.06848     0.08512    -0.23192
  largest force 41.5 meV/Å
point 2
DAV:  13    -0.161830336459E+03   -0.65704E-07   -0.61709E-07  3648   0.191E-02
   1 F= -.16183034E+03 E0= -.16183034E+03  d E =-.190317E-19
  in kB      -3.00623    -1.35183    -1.72328    -0.00607    -0.25339     0.08558
  largest force 55.1 meV/Å
point 3
DAV:  13    -0.161832212679E+03    0.41971E-06   -0.19902E-06  4024   0.194E-02
   1 F= -.16183221E+03 E0= -.16183221E+03  d E =-.123618E-15
  in kB      -3.16910    -1.37836    -1.44072     0.01480    -0.20305     0.05390
  largest force 32.0 meV/Å
point 4
DAV:  11    -0.161833437860E+03    0.53232E-06   -0.30128E-06  5080   0.156E-02
   1 F= -.16183344E+03 E0= -.16183344E+03  d E =-.215249E-11
  in kB      -3.27180    -1.20579    -1.15309    -0.01852    -0.10242    -0.03318
  largest force 15.3 meV/Å
point 5
DAV:  13    -0.161833121324E+03    0.42529E-06   -0.70127E-07  3232   0.145E-02
   1 F= -.16183312E+03 E0= -.16183312E+03  d E =-.107430E-18
  in kB      -4.02819    -1.10936    -1.17992     0.03508    -0.06008    -0.07759
  largest force 22.7 meV/Å
point 6
DAV:  13    -0.161833822168E+03    0.72596E-07   -0.46962E-07  3224   0.173E-02
   1 F= -.16183382E+03 E0= -.16183382E+03  d E =-.446151E-18
  in kB      -3.33482    -1.12463    -1.03184    -0.01653    -0.01613    -0.01075
  largest force 13.0 meV/Å
point 7
DAV:  11    -0.161833274774E+03    0.53774E-06   -0.41520E-07  3240   0.156E-02
   1 F= -.16183327E+03 E0= -.16183327E+03  d E =-.427403E-17
  in kB      -3.34497    -1.03805    -1.02870    -0.02408     0.06939    -0.00973
  largest force 29.4 meV/Å
point 8
DAV:  10    -0.161833839688E+03   -0.63840E-06   -0.41525E-07  3200   0.166E-02
   1 F= -.16183384E+03 E0= -.16183384E+03  d E =-.305166E-16
  in kB      -3.57021    -1.19728    -1.15632     0.03133    -0.01236    -0.04240
  largest force 6.4 meV/Å
```

The last point's cell, positions and forces are:

```
  volume of cell :      373.69
      direct lattice vectors                 reciprocal lattice vectors
     6.881802358  0.342076967 -0.067766366     0.147670125 -0.056357740 -0.044890520
     2.423743416  6.195670912  0.194706726    -0.008448414  0.165427482 -0.022893141
     3.257174654  1.405018592  8.950747694     0.001301794 -0.004025251  0.111880640

 POSITION                                       TOTAL-FORCE (eV/Angst)
 -----------------------------------------------------------------------------------
      4.67446      3.16529      6.67883         0.004506     -0.002026     -0.004019
      9.33100      2.96048      7.30028         0.000733     -0.000419      0.000290
      6.62139      2.96469      5.19512        -0.002496      0.000760     -0.001900
      7.86714      5.97019      3.93927        -0.001410      0.001644     -0.001125
      4.14828      5.61206      6.27836         0.000155     -0.001300      0.001282
      6.52428      4.53120      0.97487         0.001749     -0.002366      0.001995
      3.54194      2.80864      3.38929         0.003125      0.000387     -0.000535
      5.71168      3.79084      8.75639        -0.000786      0.000922     -0.000190
      3.72395      6.14930      2.01334        -0.000592      0.001555     -0.000429
      7.56257      6.59999      7.28635        -0.000094     -0.001066      0.000801
      8.50715      5.56127      1.55777        -0.004811      0.001537      0.000018
      7.43478      2.43231      1.29836        -0.002699     -0.001414     -0.000024
      5.37191      6.46562      8.12442         0.001630      0.000745     -0.000177
      5.76918      2.10138      3.14894         0.000990      0.001040      0.004011
 -----------------------------------------------------------------------------------
    total drift:                                0.005437     -0.002871     -0.001240
```

The levels, in eV, are:

```
on the mesh  k = 0.4000 0.0000 0.3333  highest filled 1.1644  lowest empty 2.8424
on the mesh  k = 0.4000 0.5000 0.0000  highest filled 0.7604  lowest empty 2.6060
```

The gap is 2.6060 − 1.1644 = 1.4416 eV.

Step 4:

```
point 1
DAV:  13    -0.161718463794E+03   -0.48661E-06   -0.47540E-07  3232   0.134E-02
   1 F= -.16171846E+03 E0= -.16171846E+03  d E =-.337042E-32
  in kB     -30.86584    -9.01612    -9.32848    -1.01292    -0.77392     2.41573
  largest force 683.8 meV/Å
point 2
DAV:  13    -0.161811226159E+03    0.48718E-06   -0.68703E-07  3480   0.187E-02
   1 F= -.16181123E+03 E0= -.16181123E+03  d E =-.456744E-15
  in kB       0.90620    -0.90317    -0.62274     0.50436     0.33985    -0.48988
  largest force 166.0 meV/Å
point 3
DAV:  11    -0.161817168268E+03    0.14425E-06   -0.68261E-07  3672   0.150E-02
   1 F= -.16181717E+03 E0= -.16181717E+03  d E =-.727073E-12
  in kB      -4.39520    -1.09341    -1.25941    -0.01060    -0.05858    -0.09614
  largest force 23.5 meV/Å
point 4
DAV:  10    -0.161817832789E+03   -0.49563E-06   -0.35801E-06  5568   0.212E-02
   1 F= -.16181783E+03 E0= -.16181783E+03  d E =-.422872E-12
  in kB      -4.36241    -1.33773    -1.36792     0.06636    -0.06619    -0.01187
  largest force 29.6 meV/Å
point 5
DAV:  10    -0.161817942001E+03   -0.31459E-06   -0.75624E-07  3360   0.160E-02
   1 F= -.16181794E+03 E0= -.16181794E+03  d E =-.311345E-12
  in kB      -3.52374    -1.22627    -1.13682     0.00151     0.02085    -0.00516
  largest force 12.2 meV/Å
point 6
DAV:  12    -0.161816706022E+03   -0.23337E-06   -0.86729E-07  3368   0.131E-02
   1 F= -.16181671E+03 E0= -.16181671E+03  d E =-.235384E-13
  in kB      -1.70999    -0.91691    -0.82970    -0.24990     0.01906     0.01019
  largest force 36.4 meV/Å
point 7
DAV:  10    -0.161818062316E+03    0.67834E-06   -0.43446E-06  6248   0.221E-02
   1 F= -.16181806E+03 E0= -.16181806E+03  d E =-.387476E-11
  in kB      -3.06609    -1.14561    -1.02786    -0.03619     0.00711     0.00665
  largest force 10.7 meV/Å
point 8
DAV:  12    -0.161818027116E+03   -0.52183E-06   -0.58973E-06  6520   0.239E-02
   1 F= -.16181803E+03 E0= -.16181803E+03  d E =-.325809E-11
  in kB      -2.97638    -1.26081    -1.24058    -0.04930    -0.00905    -0.05360
  largest force 14.1 meV/Å
point 9
DAV:  13    -0.161817614991E+03    0.36025E-06   -0.12058E-06  3712   0.224E-02
   1 F= -.16181761E+03 E0= -.16181761E+03  d E =-.934670E-12
  in kB      -2.89451    -1.15648    -1.22858    -0.06770    -0.03268    -0.00185
  largest force 17.9 meV/Å
```

The last point's cell, positions and forces are:

```
  volume of cell :      373.01
      direct lattice vectors                 reciprocal lattice vectors
     7.094400126  0.444394676 -0.125821681     0.143894617 -0.059213189 -0.043458645
     2.590584225  6.119019401  0.240331322    -0.011038575  0.169087871 -0.025196911
     3.297539187  1.531368643  8.831865671     0.002350350 -0.005444763  0.113292888

 POSITION                                       TOTAL-FORCE (eV/Angst)
 -----------------------------------------------------------------------------------
      4.72781      3.24089      6.56699         0.001977      0.002626      0.009770
      9.56386      3.24580      7.12318         0.004369      0.002023     -0.000099
      6.72300      3.12487      5.14312         0.000294     -0.003659     -0.004652
      8.37572      5.94299      3.96539        -0.000090      0.001902     -0.000715
      4.25611      5.74008      6.20191         0.001021     -0.000605     -0.000699
      6.85293      4.65638      0.99706        -0.002343     -0.002022      0.000044
      3.73100      2.70742      3.26745        -0.001188      0.003780     -0.000223
      5.78747      3.87767      8.63989         0.004123      0.000223     -0.000951
      3.91961      6.03805      2.01760         0.003629      0.000323      0.000129
      7.70975      6.66663      7.20286         0.007344     -0.000213     -0.002619
      8.88902      5.60270      1.54817        -0.014937      0.002726     -0.009510
      7.70228      2.52059      1.26412        -0.007661     -0.002237     -0.003734
      5.51073      6.56278      8.03694        -0.003417      0.000588      0.006994
      6.00855      2.15480      3.09232         0.006879     -0.005454      0.006265
 -----------------------------------------------------------------------------------
    total drift:                                0.002723     -0.006320      0.014037
```

The levels, in eV, are:

```
on the mesh  k = 0.4000 0.0000 0.3333  highest filled 1.1660  lowest empty 2.8231
on the mesh  k = 0.4000 0.5000 0.0000  highest filled 0.7695  lowest empty 2.6006
```

The gap is 2.6006 − 1.1660 = 1.4346 eV.

The table follows the longest of each kind of bond that the unstrained crystal has, which are the contacts within 1.2 times an atom's nearest distance and under 1 Å longer than the sum of the covalent radii, or else under 1.1 times that sum, counting only a cation's distances to anions. Together, the steps are:

| strain (%) | stress (GPa) | energy (meV/atom) | volume (Å³/atom) | space group | gap on the mesh (eV) | longest Li–Cl (Å) | longest Pd–Cl (Å) | longest Sn–Cl (Å) |
| --- | --- | --- | --- | --- | --- | --- | --- | --- |
| 0.00 | -0.008 | 0.00 | 26.256 | P1 | 1.401 | 2.684 | 2.538 | 2.737 |
| 3.00 | 0.185 | 0.60 | 26.460 | P1 | 1.413 | 2.720 | 2.524 | 2.745 |
| 6.11 | 0.213 | 1.79 | 26.602 | P1 | 1.430 | 2.783 | 2.510 | 2.761 |
| 9.34 | 0.222 | 3.00 | 26.692 | P1 | 1.442 | 2.830 | 2.500 | 2.769 |
| 12.71 | 0.155 | 4.16 | 26.644 | P1 | 1.435 | 2.750 | 2.494 | 2.766 |

In the relaxed steps the other five stresses stay within 0.008 GPa of the unstrained cell's. The first step's rise in stress over its strain is 6.4 GPa, where the elastic tensor, calculated separately, gives 9.9 for a very small one. The work of a step is the mean of stress times volume at its two ends, times its logarithmic strain, summed over the components. Up to step 3 that comes to 2.8 meV per atom, against a rise in energy of 3.0.

The highest stress is 0.22 GPa, at step 3, so the peak lies at a strain between 6.1 and 12.7%. If the curve bends downwards, no step rises by more than the one before it, so the peak is at most 2 × 0.213 − 0.185 = 0.24 GPa. The strength is then 0.22 to 0.24 GPa. At step 4 the bond that has stretched most in proportion, which need not be the longest, is Li–Cl, from 2.68 Å at rest to 2.75.

### The shear on (0 0 −1) along [1 0 0]

In Cartesian axes the plane's normal is (0.00, 0.00, -1.00), and the side that it faces slides along (1.00, 0.00, 0.00). Each step adds a strain of 4% to the last cell. Step 5, where the stress falls, started without a guess.

Step 1:

```
point 1
DAV:  12    -0.161861355521E+03    0.29776E-06   -0.55175E-07  3576   0.177E-02
   1 F= -.16186136E+03 E0= -.16186136E+03  d E =-.482571E-46
  in kB      -1.43452    -1.52196    -1.27150     0.07851     0.04028     3.06174
  largest force 17.7 meV/Å
point 2
DAV:  10    -0.161861688061E+03   -0.56951E-06   -0.73192E-07  3256   0.183E-02
   1 F= -.16186169E+03 E0= -.16186169E+03  d E =-.278266E-15
  in kB      -1.38485    -1.29726    -1.27726     0.00242    -0.00979     3.09545
  largest force 22.5 meV/Å
point 3
DAV:  11    -0.161860844972E+03    0.57564E-06   -0.52639E-07  3200   0.162E-02
   1 F= -.16186084E+03 E0= -.16186084E+03  d E =-.109205E-13
  in kB      -1.25669    -1.04433    -1.18768    -0.05475     0.00232     3.16784
  largest force 18.0 meV/Å
point 4
DAV:  11    -0.161861779492E+03   -0.39181E-06   -0.56971E-07  3216   0.172E-02
   1 F= -.16186178E+03 E0= -.16186178E+03  d E =-.124778E-13
  in kB      -1.31235    -1.21856    -1.17096    -0.00753     0.01405     3.08598
  largest force 9.2 meV/Å
point 5
DAV:   9    -0.161861742689E+03    0.85007E-07   -0.11544E-06  3800   0.131E-02
   1 F= -.16186174E+03 E0= -.16186174E+03  d E =-.110088E-13
  in kB      -1.31442    -1.22446    -1.19714    -0.03398     0.00702     3.05767
  largest force 23.1 meV/Å
point 6
DAV:   7    -0.161861820666E+03   -0.78091E-07   -0.65459E-07  3864   0.145E-02
   1 F= -.16186182E+03 E0= -.16186182E+03  d E =-.129059E-13
  in kB      -1.21862    -1.15922    -1.13587    -0.02956    -0.01063     3.06341
  largest force 4.0 meV/Å
```

The last point's cell, positions and forces are:

```
  volume of cell :      365.21
      direct lattice vectors                 reciprocal lattice vectors
     6.295102918  0.003817982  0.001810325     0.158894522 -0.048087828 -0.040749127
     1.917621449  6.322648621  0.016125563    -0.000091098  0.158232389 -0.016936344
     2.652259805  0.984172684  9.180634108    -0.000031172 -0.000268449  0.108962721

 POSITION                                       TOTAL-FORCE (eV/Angst)
 -----------------------------------------------------------------------------------
      4.07003      2.65434      6.87800        -0.002224     -0.002231      0.002489
      8.14910      2.04145      7.61877         0.001593      0.000222     -0.001282
      5.94136      2.64321      5.24458        -0.000195     -0.000823     -0.000179
      6.49810      5.88943      3.76740        -0.001666      0.000409     -0.000660
      3.35682      5.07189      6.37179         0.002127      0.000834     -0.000472
      5.55886      4.10068      0.84369        -0.000075      0.000634     -0.000771
      2.89764      2.83611      3.45789        -0.000041      0.000668      0.000754
      4.96144      3.47714      8.96223         0.001023      0.000484      0.000329
      3.13836      6.37343      1.91967         0.000555     -0.000958      0.001198
      6.58317      6.41760      7.36636         0.001671      0.001872      0.000032
      7.41058      5.32504      1.47165        -0.001058     -0.000199     -0.000447
      6.65239      2.12343      1.31121        -0.001531     -0.001442     -0.001261
      4.42152      6.05839      8.24368        -0.000652      0.000578     -0.000118
      5.02449      1.88233      3.19132         0.000473     -0.000046      0.000386
 -----------------------------------------------------------------------------------
    total drift:                                0.006082     -0.004944     -0.000200
```

The levels, in eV, are:

```
on the mesh  k = 0.4000 0.0000 0.3333  highest filled 1.4251  lowest empty 3.0500
on the mesh  k = -0.2000 -0.2500 0.3333  highest filled 1.1837  lowest empty 2.7977
```

The gap is 2.7977 − 1.4251 = 1.3726 eV.

Step 2:

```
point 1
DAV:  12    -0.161817744981E+03    0.46929E-06   -0.52888E-07  3544   0.171E-02
   1 F= -.16181774E+03 E0= -.16181774E+03  d E =-.306725E-57
  in kB      -1.21656    -1.38828    -1.16887     0.07024     0.00190     6.41726
  largest force 17.7 meV/Å
point 2
DAV:  10    -0.161818050415E+03   -0.23661E-06   -0.66405E-07  3512   0.121E-02
   1 F= -.16181805E+03 E0= -.16181805E+03  d E =-.732609E-50
  in kB      -1.36425    -1.31179    -1.33737     0.05736     0.03990     6.60603
  largest force 14.2 meV/Å
point 3
DAV:  11    -0.161818056087E+03   -0.13972E-06   -0.74916E-07  3240   0.185E-02
   1 F= -.16181806E+03 E0= -.16181806E+03  d E =-.350016E-29
  in kB      -1.28185    -1.25546    -1.24147     0.01337     0.02708     6.53842
  largest force 23.6 meV/Å
point 4
DAV:  10    -0.161818111206E+03    0.46483E-06   -0.13295E-06  3408   0.197E-02
   1 F= -.16181811E+03 E0= -.16181811E+03  d E =-.169242E-14
  in kB      -1.25145    -1.25174    -1.21464     0.02008     0.01491     6.56461
  largest force 14.3 meV/Å
point 5
DAV:   9    -0.161818138112E+03   -0.30954E-06   -0.48236E-06  5976   0.190E-02
   1 F= -.16181814E+03 E0= -.16181814E+03  d E =-.126221E-13
  in kB      -1.12028    -1.12762    -1.11408    -0.03980    -0.00844     6.52017
  largest force 11.0 meV/Å
point 6
DAV:   9    -0.161818109616E+03    0.28537E-06   -0.71860E-07  3216   0.216E-02
   1 F= -.16181811E+03 E0= -.16181811E+03  d E =-.208416E-13
  in kB      -1.24857    -1.23416    -1.20542    -0.01789     0.00994     6.54213
  largest force 21.0 meV/Å
point 7
DAV:   9    -0.161818160114E+03    0.17279E-06   -0.17477E-06  3968   0.134E-02
   1 F= -.16181816E+03 E0= -.16181816E+03  d E =-.174183E-13
  in kB      -1.35548    -1.31929    -1.23691     0.01577    -0.01691     6.54984
  largest force 8.9 meV/Å
```

The last point's cell, positions and forces are:

```
  volume of cell :      363.99
      direct lattice vectors                 reciprocal lattice vectors
     6.282532425 -0.004783713  0.001790999     0.159144936 -0.047787127 -0.034518251
     1.904479661  6.332191974  0.014225349     0.000125081  0.157923667 -0.016954971
     2.279141229  0.980592935  9.150349587    -0.000031344 -0.000236158  0.109318557

 POSITION                                       TOTAL-FORCE (eV/Angst)
 -----------------------------------------------------------------------------------
      3.74183      2.64656      6.82970        -0.003190      0.001350     -0.002410
      7.81358      2.02106      7.62892         0.000621      0.000998      0.000791
      5.72334      2.68421      5.25936        -0.000608      0.000391     -0.000887
      6.39214      5.90713      3.73563         0.000275      0.001261     -0.001942
      3.01584      5.06545      6.33692         0.000297      0.003003      0.000312
      5.50686      4.09074      0.82581         0.001024     -0.001381     -0.000958
      2.77995      2.83487      3.40641         0.002691     -0.000080     -0.001715
      4.57756      3.46586      8.94931        -0.000955      0.001926      0.000837
      3.07582      6.38571      1.93483        -0.003505      0.001267     -0.000363
      6.22169      6.41513      7.33067        -0.000962      0.000732      0.000340
      7.35055      5.31803      1.46519         0.003854     -0.006685      0.004421
      6.58862      2.11506      1.31518         0.003540     -0.006418      0.000780
      4.06524      6.04195      8.22480         0.000433      0.003078     -0.000330
      4.92375      1.89671      3.17102        -0.003513      0.000558      0.001125
 -----------------------------------------------------------------------------------
    total drift:                               -0.005334     -0.006570      0.002175
```

The levels, in eV, are:

```
on the mesh  k = 0.4000 0.0000 0.3333  highest filled 1.4679  lowest empty 3.0479
on the mesh  k = -0.2000 -0.2500 0.3333  highest filled 1.2287  lowest empty 2.8002
```

The gap is 2.8002 − 1.4679 = 1.3323 eV.

Step 3:

```
point 1
DAV:  12    -0.161742154268E+03    0.54212E-06   -0.58741E-07  3408   0.190E-02
   1 F= -.16174215E+03 E0= -.16174215E+03  d E =-.213775E-49
  in kB      -1.34594    -1.39965    -1.12385     0.11198    -0.05637    10.04990
  largest force 20.8 meV/Å
point 2
DAV:  10    -0.161742540839E+03    0.15497E-06   -0.73969E-07  3472   0.124E-02
   1 F= -.16174254E+03 E0= -.16174254E+03  d E =-.425306E-38
  in kB      -1.31319    -1.26135    -1.23804     0.03474    -0.01041    10.06783
  largest force 8.9 meV/Å
point 3
DAV:   9    -0.161742569888E+03    0.42300E-06   -0.14203E-06  3936   0.138E-02
   1 F= -.16174257E+03 E0= -.16174257E+03  d E =-.176009E-27
  in kB      -1.32035    -1.24993    -1.23899    -0.00663     0.03146    10.04344
  largest force 20.1 meV/Å
point 4
DAV:   7    -0.161742610490E+03   -0.38034E-06   -0.18594E-06  4224   0.159E-02
   1 F= -.16174261E+03 E0= -.16174261E+03  d E =-.763663E-18
  in kB      -1.27793    -1.22070    -1.20675    -0.00947    -0.01134    10.01664
  largest force 3.3 meV/Å
```

The last point's cell, positions and forces are:

```
  volume of cell :      363.75
      direct lattice vectors                 reciprocal lattice vectors
     6.253464074 -0.023908813  0.001797394     0.159738495 -0.047348484 -0.028365371
     1.875881754  6.341277036 -0.021128873     0.000606645  0.157463998 -0.016052498
     1.901172201  0.926469819  9.159881643    -0.000029945  0.000372509  0.109140254

 POSITION                                       TOTAL-FORCE (eV/Angst)
 -----------------------------------------------------------------------------------
      3.40076      2.56526      6.82357        -0.000780      0.002309      0.002263
      7.43980      1.91894      7.67220         0.000362     -0.000298     -0.000555
      5.49269      2.70661      5.28128        -0.000578     -0.000480      0.000331
      6.25567      5.92568      3.67463        -0.000031     -0.000640     -0.000019
      2.64697      4.98106      6.32889         0.000102     -0.000671     -0.000222
      5.43184      4.06326      0.78644         0.000049     -0.000226     -0.000474
      2.66611      2.85521      3.33785        -0.000611     -0.000162     -0.000026
      4.18337      3.39893      8.95819        -0.000304     -0.000898      0.000236
      3.00076      6.40347      1.91935        -0.000706     -0.000746      0.000042
      5.83345      6.35600      7.29876        -0.000272     -0.000410     -0.000172
      7.26493      5.29939      1.43363         0.001700      0.002097      0.000203
      6.50747      2.09657      1.31336        -0.000004      0.001321     -0.001410
      3.68580      5.96349      8.22048         0.000764     -0.000819      0.000231
      4.81760      1.91134      3.15608         0.000309     -0.000379     -0.000428
 -----------------------------------------------------------------------------------
    total drift:                               -0.013432      0.012340      0.007899
```

The levels, in eV, are:

```
on the mesh  k = 0.4000 0.0000 0.3333  highest filled 1.4951  lowest empty 3.0268
on the mesh  k = -0.2000 -0.2500 0.3333  highest filled 1.2589  lowest empty 2.7805
```

The gap is 2.7805 − 1.4951 = 1.2854 eV.

Step 4:

```
point 1
DAV:  14    -0.161636893822E+03    0.75494E-07   -0.26490E-07  3216   0.117E-02
   1 F= -.16163689E+03 E0= -.16163689E+03  d E =-.759995E-24
  in kB      -1.09580    -0.78274    -0.82764    -0.09209     0.02508    11.93069
  largest force 26.7 meV/Å
point 2
DAV:  13    -0.161638201410E+03    0.44490E-06   -0.40009E-07  3208   0.142E-02
   1 F= -.16163820E+03 E0= -.16163820E+03  d E =-.324282E-22
  in kB      -1.14031    -1.36598    -1.34255     0.10697     0.09941    12.47272
  largest force 11.8 meV/Å
point 3
DAV:  10    -0.161638328074E+03    0.79090E-08   -0.59705E-07  3224   0.153E-02
   1 F= -.16163833E+03 E0= -.16163833E+03  d E =-.238967E-21
  in kB      -1.34477    -1.30555    -1.27249     0.03582     0.04190    12.47919
  largest force 6.6 meV/Å
```

The last point's cell, positions and forces are:

```
  volume of cell :      365.59
      direct lattice vectors                 reciprocal lattice vectors
     6.190725857 -0.060027247  0.002016587     0.161087411 -0.046601655 -0.022496777
     1.821445876  6.357784147 -0.127630031     0.001522617  0.156585249 -0.013252534
     1.513655642  0.767954944  9.247675538    -0.000014113  0.002171244  0.107957285

 POSITION                                       TOTAL-FORCE (eV/Angst)
 -----------------------------------------------------------------------------------
      3.02380      2.34580      6.89082         0.002584      0.001109     -0.006024
      6.98036      1.65129      7.75458        -0.001956     -0.001863      0.001389
      5.26796      2.70338      5.30593        -0.002372     -0.001851      0.001253
      6.07806      5.95376      3.56256        -0.000861      0.000429     -0.001510
      8.42606      4.67835      6.36328        -0.000260     -0.000886      0.000128
      5.30854      4.01267      0.71407         0.001634     -0.004574      0.000363
      2.56085      2.90874      3.25046         0.004217      0.000622     -0.001992
      3.75472      3.22001      9.01241         0.000159      0.000886      0.002282
      2.90507      6.44196      1.82907        -0.000758      0.001046      0.002477
      5.39853      6.18319      7.29333        -0.001200      0.002156     -0.001217
      7.12564      5.27484      1.34783         0.001557      0.002312     -0.000503
      6.39103      2.06665      1.29574         0.000037     -0.000468      0.001724
      3.25626      5.76868      8.23765         0.000008      0.001375     -0.000718
      4.70315      1.92577      3.14861        -0.002790     -0.000293      0.002350
 -----------------------------------------------------------------------------------
    total drift:                                0.000643     -0.001751     -0.009830
```

The levels, in eV, are:

```
on the mesh  k = 0.4000 0.0000 0.0000  highest filled 1.4730  lowest empty 2.9281
on the mesh  k = -0.2000 -0.2500 0.3333  highest filled 1.2414  lowest empty 2.7265
```

The gap is 2.7265 − 1.4730 = 1.2535 eV.

Step 5:

```
point 1
DAV:  12    -0.161471279906E+03    0.53203E-06   -0.49745E-07  3464   0.142E-02
   1 F= -.16147128E+03 E0= -.16147128E+03  d E =-.371299E-12
  in kB      -3.77853     1.76424    -1.15375     0.92812     1.63658    23.88130
  largest force 493.5 meV/Å
point 2
DAV:  12    -0.161522598754E+03    0.13461E-06   -0.88375E-07  4152   0.163E-02
   1 F= -.16152260E+03 E0= -.16152260E+03  d E =-.125356E-91
  in kB      -0.97391    -0.72956     0.34140     0.16118    -0.20695    13.78959
  largest force 45.2 meV/Å
point 3
DAV:  15    -0.161541749748E+03    0.34033E-06   -0.34208E-07  3232   0.142E-02
   1 F= -.16154175E+03 E0= -.16154175E+03  d E =-.305180E-22
  in kB      -0.34013    -1.18166     0.26517     0.11166    -0.61399    10.26779
  largest force 86.3 meV/Å
point 4
DAV:  13    -0.161558199415E+03    0.52618E-06   -0.96507E-07  3784   0.175E-02
   1 F= -.16155820E+03 E0= -.16155820E+03  d E =-.113909E-17
  in kB      -0.44743    -1.59002    -0.52813     0.12140    -0.54593     8.21329
  largest force 95.7 meV/Å
point 5
DAV:  15    -0.161571740217E+03    0.26782E-06   -0.29992E-07  3336   0.139E-02
   1 F= -.16157174E+03 E0= -.16157174E+03  d E =-.109631E-11
  in kB      -1.06513    -1.78035    -1.16532     0.04129    -0.14283     6.41541
  largest force 51.4 meV/Å
point 6
DAV:  13    -0.161573277126E+03   -0.16774E-06   -0.54626E-07  3928   0.164E-02
   1 F= -.16157328E+03 E0= -.16157328E+03  d E =-.136581E-68
  in kB      -0.59609    -0.98631    -0.31026     0.01214     0.40139     5.00444
  largest force 69.1 meV/Å
point 7
DAV:  12    -0.161575220029E+03   -0.69886E-06   -0.82780E-07  3352   0.154E-02
   1 F= -.16157522E+03 E0= -.16157522E+03  d E =-.115022E-66
  in kB      -1.34643    -1.03698    -1.18204    -0.16610     0.18924     5.03874
  largest force 29.5 meV/Å
point 8
DAV:  10    -0.161574536909E+03   -0.25658E-06   -0.21863E-06  4240   0.183E-02
   1 F= -.16157454E+03 E0= -.16157454E+03  d E =-.167651E-71
  in kB      -1.25207    -1.12816    -1.25347    -0.11566    -0.26129     5.09341
  largest force 39.3 meV/Å
point 9
DAV:  10    -0.161575471992E+03   -0.64642E-06   -0.82865E-07  3448   0.132E-02
   1 F= -.16157547E+03 E0= -.16157547E+03  d E =-.488916E-68
  in kB      -1.20385    -1.08980    -1.03565    -0.08306     0.07021     5.04009
  largest force 9.1 meV/Å
```

The last point's cell, positions and forces are:

```
  volume of cell :      384.72
      direct lattice vectors                 reciprocal lattice vectors
     6.191182217  0.032947499  0.003070224     0.161793066 -0.049810871 -0.016028033
     1.921832055  6.326783284 -0.262258390    -0.000835708  0.157919899 -0.009460577
     1.155080677  0.594028736  9.813740219    -0.000072950  0.004235770  0.101650143

 POSITION                                       TOTAL-FORCE (eV/Angst)
 -----------------------------------------------------------------------------------
      2.31794      2.08989      7.61862        -0.000348     -0.001423     -0.003223
      6.32015      1.46523      8.25828         0.003221      0.000866      0.000330
      5.62338      2.77544      5.26900        -0.001742      0.000086      0.001806
      6.25762      6.02288      3.52373         0.000376     -0.000393     -0.001198
      8.09220      4.43837      6.85413        -0.000573     -0.000457      0.001062
      5.36566      4.09378      0.68974        -0.002220      0.000288      0.000014
      2.69516      3.00038      3.31549        -0.000621      0.000556     -0.002827
      3.36104      2.98270      9.55448         0.002471      0.001012      0.000121
      3.01957      6.40442      1.72667        -0.001022     -0.000667     -0.000895
      4.98495      6.00072      7.73498         0.001904      0.000292     -0.000133
      7.21268      5.34835      1.28438         0.000878     -0.000880     -0.001328
      6.43954      2.15055      1.30387         0.002850     -0.000364      0.008677
      2.86185      5.53406      8.71011        -0.003094      0.001267      0.002835
      4.82368      2.01353      3.21244        -0.002079     -0.000182     -0.005241
 -----------------------------------------------------------------------------------
    total drift:                                0.001613      0.001978     -0.000829
```

The levels, in eV, are:

```
on the mesh  k = 0.4000 0.0000 0.0000  highest filled 1.0759  lowest empty 2.6317
on the mesh  k = -0.2000 -0.2500 0.3333  highest filled 0.8265  lowest empty 2.4676
```

The gap is 2.4676 − 1.0759 = 1.3917 eV.

The table follows the longest of each kind of bond that the unstrained crystal has, which are the contacts within 1.2 times an atom's nearest distance and under 1 Å longer than the sum of the covalent radii, or else under 1.1 times that sum, counting only a cation's distances to anions. Together, the steps are:

| strain (%) | stress (GPa) | energy (meV/atom) | volume (Å³/atom) | space group | gap on the mesh (eV) | longest Li–Cl (Å) | longest Pd–Cl (Å) | longest Sn–Cl (Å) |
| --- | --- | --- | --- | --- | --- | --- | --- | --- |
| 0.00 | -0.001 | 0.00 | 26.256 | P1 | 1.401 | 2.684 | 2.538 | 2.737 |
| 4.00 | 0.306 | 1.01 | 26.087 | P1 | 1.373 | 2.670 | 2.534 | 2.733 |
| 7.96 | 0.655 | 4.12 | 26.000 | P1 | 1.332 | 2.672 | 2.534 | 2.725 |
| 11.87 | 1.002 | 9.52 | 25.982 | P1 | 1.285 | 2.657 | 2.555 | 2.715 |
| 15.68 | 1.248 | 16.97 | 26.114 | P1 | 1.254 | 2.771 | 2.571 | 2.710 |
| 19.72 | 0.504 | 21.46 | 27.480 | P1 | 1.392 | 4.113 | 2.526 | 2.733 |

In the relaxed steps the other five stresses stay within 0.011 GPa of the unstrained cell's. The first step's rise in stress over its strain is 7.7 GPa, where the elastic tensor, calculated separately, gives 6.9 for a very small one. The work of a step is the mean of stress times volume at its two ends, times its logarithmic strain, summed over the components. Up to step 4 that comes to 16.8 meV per atom, against a rise in energy of 17.0.

The highest stress is 1.25 GPa, at step 4, so the peak lies at a strain between 11.9 and 19.7%. If the curve bends downwards, no step rises by more than the one before it, so the peak is at most 2 × 1.248 − 1.002 = 1.49 GPa. The strength is then 1.25 to 1.49 GPa. At step 5 the bond that has stretched most in proportion, which need not be the longest, is Li–Cl, from 2.46 Å at rest to 4.11.

### All the loads

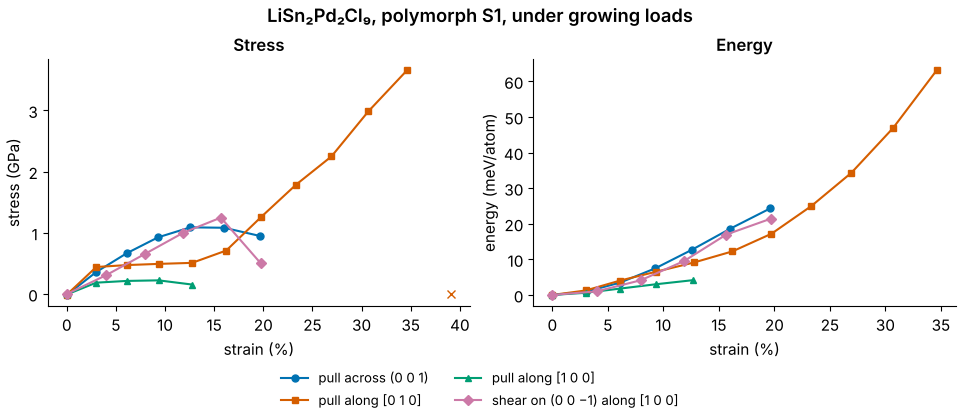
The stress (left) and the energy (right) of polymorph S1 along each load, with the other strains and the atoms relaxed at every step. A curve's peak, which lies near its highest point, is its ideal strength. A curve that ends without a peak gives only a lower bound on its strength. A cross at zero stress marks the strain of a further step, which isn't drawn since its atoms didn't settle.

In the pull along [0 1 0], the atoms were still moving when the last step stopped, with a force of 443 meV/Å. By then one Li–Cl contact had come from 5.33 Å at rest to a bond's 2.38, so the structure may have been changing into another. These strengths are for a perfect crystal at 0 K, with its symmetry kept, and along these loads alone. The weakest direction may be another, and vibrations and flaws would lower them all. Their ranges come from the steps' size alone, and leave out the k-mesh and the functional's error.

## Vibrations at the zone centre, in DFT: polymorph S1 of LiSn2Pd2Cl9

### The relaxed cell

Frequencies are curvatures of the energy at its minimum, and a low one moves a lot with a small error in the structure. So the cell and the atoms were relaxed again with the settings that give the forces: r²SCAN+rVV10 in our DFT code, with projector-augmented waves up to 500 eV and a mesh of 5×5×3 k-points through Γ. All the runs here are without spin polarisation or spin–orbit coupling. Our DFT code's steps follow, between which the energy can also shift slightly as the basis follows the cell. The aim was forces under 0.004 eV/Å and stresses under 0.01 GPa.

| Step | Energy above the lowest (meV/atom) | Largest force component (eV/Å) | Pressure (GPa) |
| --- | --- | --- | --- |
| 1 | 0.027 | 0.0288 | -0.040 |
| 2 | 0.023 | 0.0253 | 0.057 |
| 3 | 0.001 | 0.0034 | -0.004 |
| 4 | 0.000 | 0.0028 | 0.001 |

The volume went from 26.304 to 26.283 Å³ per atom. The total energy at rest is -2571.9479 eV per atom, which compares only with runs of the same build and settings. The space group is P1 and the point group 1. The gap on this mesh is 1.40 eV. The primitive cell that it returned, averaged over that symmetry, has these vectors, as rows in Å. They fix the Cartesian axes x, y and z of every tensor below:

```
 6.2923  -0.0108   0.0061
 1.9021   6.3241  -0.0029
 3.0244   0.9486   9.2443
```

| Atom | Fractional coordinates in the primitive cell |
| --- | --- |
| Li1 | 0.24279 0.30310 0.75228 |
| Cl1 | 0.89065 0.19003 0.82628 |
| Cl2 | 0.60475 0.32368 0.56664 |
| Cl3 | 0.58255 0.86820 0.40892 |
| Cl4 | 0.04093 0.69044 0.69635 |
| Cl5 | 0.65050 0.63333 0.09206 |
| Cl6 | 0.17746 0.39289 0.37899 |
| Cl7 | 0.25891 0.40106 0.97307 |
| Cl8 | 0.11031 0.97841 0.20392 |
| Cl9 | 0.44524 0.89069 0.80255 |
| Pd1 | 0.85722 0.81901 0.15800 |
| Pd2 | 0.90043 0.31452 0.14102 |
| Sn1 | 0.07805 0.81938 0.89636 |
| Sn2 | 0.57208 0.24223 0.34813 |

### Displaced cells and force constants

Each atom that symmetry doesn't relate to an earlier one was moved by 0.015 Å, in as many directions as its site's symmetry needs, and in both senses unless symmetry turns one into the other. That takes 84 cells, where there would be 84 without symmetry. Our DFT code returned these energies in eV (at zero smearing) and forces along x, y and z in eV/Å, with the shifts in Å:

```
at rest; energy -36007.270527
Li1 0.00070 0.00053 0.00004
Cl1 -0.00002 0.00106 -0.00083
Cl2 0.00033 -0.00011 0.00062
Cl3 0.00000 0.00027 -0.00053
Cl4 -0.00115 -0.00031 -0.00137
Cl5 0.00044 -0.00049 -0.00029
Cl6 -0.00051 0.00014 0.00078
Cl7 -0.00083 0.00067 -0.00026
Cl8 -0.00041 0.00033 0.00005
Cl9 -0.00101 -0.00007 -0.00011
Pd1 -0.00039 -0.00002 -0.00076
Pd2 0.00140 0.00004 0.00023
Sn1 0.00200 -0.00171 0.00283
Sn2 -0.00055 -0.00029 -0.00040

Li1 moved by 0.01500 -0.00003 0.00001; energy -36007.270274
Li1 -0.03437 -0.00772 0.00652
Cl1 0.01961 0.00043 -0.00215
Cl2 0.01361 0.00164 -0.00299
Cl3 0.00010 0.00145 0.00002
Cl4 0.00258 -0.00316 0.00130
Cl5 0.00062 -0.00072 -0.00019
Cl6 0.00088 -0.00018 -0.00018
Cl7 0.00581 0.00244 0.00705
Cl8 -0.00010 0.00047 0.00009
Cl9 0.00368 -0.00162 -0.00024
Pd1 0.00025 -0.00070 -0.00069
Pd2 -0.00054 -0.00086 0.00003
Sn1 -0.00621 0.01075 -0.00328
Sn2 -0.00592 -0.00218 -0.00529

Li1 moved by -0.01500 0.00003 -0.00001; energy -36007.270248
Li1 0.03675 0.00918 -0.00660
Cl1 -0.02112 0.00128 0.00099
Cl2 -0.01247 -0.00185 0.00367
Cl3 -0.00009 -0.00092 -0.00108
Cl4 -0.00487 0.00258 -0.00404
Cl5 0.00026 -0.00025 -0.00039
Cl6 -0.00190 0.00046 0.00175
Cl7 -0.00747 -0.00100 -0.00736
Cl8 -0.00073 0.00018 0.00002
Cl9 -0.00572 0.00145 0.00002
Pd1 -0.00103 0.00066 -0.00084
Pd2 0.00335 0.00094 0.00042
Sn1 0.01025 -0.01430 0.00893
Sn2 0.00479 0.00160 0.00450

Li1 moved by 0.00432 0.01436 -0.00001; energy -36007.270352
Li1 -0.01740 -0.01991 -0.00225
Cl1 0.00881 0.00114 -0.00194
Cl2 0.00458 0.00076 -0.00030
Cl3 0.00038 0.00082 -0.00070
Cl4 -0.00467 0.00156 -0.00645
Cl5 0.00051 -0.00066 -0.00041
Cl6 -0.00030 0.00042 0.00014
Cl7 0.00404 0.00326 0.00596
Cl8 -0.00030 0.00041 0.00022
Cl9 -0.00495 -0.00228 0.00215
Pd1 -0.00138 -0.00076 -0.00075
Pd2 -0.00043 -0.00083 0.00068
Sn1 0.01335 0.01714 0.00370
Sn2 -0.00224 -0.00115 -0.00004

Li1 moved by -0.00432 -0.01436 0.00001; energy -36007.270331
Li1 0.01932 0.02071 0.00189
Cl1 -0.00919 0.00093 0.00041
Cl2 -0.00400 -0.00104 0.00156
Cl3 -0.00037 -0.00031 -0.00036
Cl4 0.00220 -0.00165 0.00358
Cl5 0.00036 -0.00031 -0.00018
Cl6 -0.00072 -0.00014 0.00141
Cl7 -0.00562 -0.00190 -0.00627
Cl8 -0.00053 0.00025 -0.00012
Cl9 0.00302 0.00182 -0.00233
Pd1 0.00061 0.00071 -0.00078
Pd2 0.00322 0.00091 -0.00024
Sn1 -0.00947 -0.02056 0.00214
Sn2 0.00115 0.00062 -0.00072

Li1 moved by 0.00464 0.00146 0.01419; energy -36007.270297
Li1 -0.00546 -0.00817 -0.03047
Cl1 0.00231 0.00127 0.00094
Cl2 -0.00368 -0.00069 0.00130
Cl3 0.00065 0.00019 -0.00252
Cl4 0.00210 -0.00225 0.00407
Cl5 0.00027 -0.00056 0.00013
Cl6 0.00052 -0.00047 -0.00271
Cl7 0.01160 0.00389 0.01617
Cl8 -0.00081 0.00003 0.00029
Cl9 0.00031 -0.00013 0.00170
Pd1 -0.00013 -0.00053 0.00026
Pd2 -0.00171 -0.00080 0.00320
Sn1 -0.00336 0.00553 -0.00246
Sn2 -0.00264 0.00272 0.01009

Li1 moved by -0.00464 -0.00146 -0.01419; energy -36007.270296
Li1 0.00579 0.00856 0.02924
Cl1 -0.00221 0.00085 -0.00258
Cl2 0.00448 0.00045 -0.00021
Cl3 -0.00065 0.00036 0.00146
Cl4 -0.00439 0.00163 -0.00676
Cl5 0.00060 -0.00042 -0.00071
Cl6 -0.00155 0.00076 0.00433
Cl7 -0.01255 -0.00195 -0.01525
Cl8 -0.00002 0.00062 -0.00018
Cl9 -0.00235 -0.00002 -0.00190
Pd1 -0.00065 0.00047 -0.00179
Pd2 0.00448 0.00088 -0.00273
Sn1 0.00735 -0.00885 0.00800
Sn2 0.00165 -0.00333 -0.01092

Cl1 moved by 0.01500 -0.00003 0.00001; energy -36007.270097
Li1 0.02179 0.00403 -0.00482
Cl1 -0.05757 0.02979 -0.00937
Cl2 0.00341 -0.00011 0.00425
Cl3 0.00005 0.00074 -0.00008
Cl4 -0.00184 0.00420 -0.00068
Cl5 0.00062 0.00002 0.00001
Cl6 -0.00004 0.00025 0.00077
Cl7 0.00504 0.00152 0.00054
Cl8 -0.00053 0.00028 -0.00014
Cl9 0.01106 -0.01096 0.00014
Pd1 -0.00281 -0.00189 -0.00153
Pd2 0.00157 0.00018 0.00175
Sn1 0.01976 -0.02679 0.00953
Sn2 -0.00053 -0.00124 -0.00038

Cl1 moved by -0.01500 0.00003 -0.00001; energy -36007.270104
Li1 -0.01895 -0.00252 0.00441
Cl1 0.05615 -0.02779 0.00824
Cl2 -0.00284 -0.00011 -0.00317
Cl3 -0.00004 -0.00024 -0.00101
Cl4 -0.00046 -0.00477 -0.00206
Cl5 0.00026 -0.00101 -0.00059
Cl6 -0.00099 0.00003 0.00079
Cl7 -0.00670 -0.00003 -0.00098
Cl8 -0.00031 0.00036 0.00025
Cl9 -0.01284 0.01054 -0.00038
Pd1 0.00200 0.00192 -0.00002
Pd2 0.00123 -0.00007 -0.00128
Sn1 -0.01596 0.02300 -0.00382
Sn2 -0.00057 0.00070 -0.00038

Cl1 moved by 0.00432 0.01436 -0.00001; energy -36007.269908
Li1 0.00635 0.00174 -0.00104
Cl1 0.00992 -0.08961 0.02076
Cl2 0.00029 -0.00143 -0.00075
Cl3 0.00114 -0.00310 -0.00321
Cl4 0.00230 0.01996 0.00112
Cl5 0.00138 0.00164 0.00175
Cl6 -0.00079 0.00013 0.00024
Cl7 0.00219 0.00866 0.00147
Cl8 -0.00168 0.00007 0.00049
Cl9 -0.00475 0.00070 -0.00028
Pd1 -0.00381 0.00456 -0.00224
Pd2 -0.00065 -0.00071 -0.00205
Sn1 -0.01276 0.05393 -0.01802
Sn2 0.00085 0.00348 0.00176

Cl1 moved by -0.00432 -0.01436 0.00001; energy -36007.269862
Li1 -0.00456 -0.00060 0.00098
Cl1 -0.01217 0.09576 -0.02357
Cl2 0.00040 0.00122 0.00204
Cl3 -0.00115 0.00365 0.00217
Cl4 -0.00453 -0.02082 -0.00410
Cl5 -0.00050 -0.00258 -0.00231
Cl6 -0.00023 0.00015 0.00132
Cl7 -0.00375 -0.00729 -0.00196
Cl8 0.00086 0.00059 -0.00038
Cl9 0.00271 -0.00076 0.00005
Pd1 0.00309 -0.00461 0.00080
Pd2 0.00344 0.00079 0.00250
Sn1 0.01833 -0.06138 0.02504
Sn2 -0.00196 -0.00408 -0.00258

Cl1 moved by 0.00464 0.00146 0.01419; energy -36007.270288
Li1 0.00541 0.00084 0.00095
Cl1 -0.02292 0.02407 -0.02794
Cl2 0.00436 0.00021 0.00845
Cl3 -0.00059 0.00134 0.00095
Cl4 -0.00213 0.00681 -0.00176
Cl5 -0.00033 0.00093 -0.00010
Cl6 -0.00062 0.00035 0.00239
Cl7 0.00309 0.00114 -0.00096
Cl8 0.00141 0.00013 0.00040
Cl9 -0.00049 -0.00096 -0.00298
Pd1 -0.00087 -0.00567 0.00133
Pd2 -0.00019 -0.00002 0.00300
Sn1 0.01271 -0.02707 0.02104
Sn2 0.00114 -0.00208 -0.00477

Cl1 moved by -0.00464 -0.00146 -0.01419; energy -36007.270307
Li1 -0.00414 0.00020 -0.00090
Cl1 0.02322 -0.02188 0.02648
Cl2 -0.00388 -0.00038 -0.00736
Cl3 0.00060 -0.00082 -0.00203
Cl4 -0.00017 -0.00746 -0.00097
Cl5 0.00118 -0.00186 -0.00046
Cl6 -0.00042 -0.00005 -0.00085
Cl7 -0.00464 0.00027 0.00042
Cl8 -0.00220 0.00050 -0.00025
Cl9 -0.00160 0.00087 0.00273
Pd1 0.00005 0.00555 -0.00280
Pd2 0.00300 0.00013 -0.00240
Sn1 -0.00877 0.02342 -0.01564
Sn2 -0.00223 0.00155 0.00402

Cl2 moved by 0.01500 -0.00003 0.00001; energy -36007.270054
Li1 0.01351 0.00108 -0.00829
Cl1 0.00315 0.00005 0.00268
Cl2 -0.06328 -0.02047 -0.04781
Cl3 0.00029 0.00425 0.00159
Cl4 -0.00011 -0.00266 -0.00306
Cl5 0.00018 -0.00031 -0.00042
Cl6 0.01205 -0.00108 0.00764
Cl7 -0.00075 0.00110 0.00037
Cl8 -0.00032 -0.00002 0.00005
Cl9 -0.00066 0.00212 -0.00212
Pd1 -0.00038 0.00045 -0.00062
Pd2 0.00123 0.00023 -0.00177
Sn1 0.00265 -0.00196 0.00304
Sn2 0.03243 0.01724 0.04870

Cl2 moved by -0.01500 0.00003 -0.00001; energy -36007.270043
Li1 -0.01257 -0.00002 0.00899
Cl1 -0.00310 0.00204 -0.00421
Cl2 0.06434 0.02072 0.04992
Cl3 -0.00027 -0.00376 -0.00266
Cl4 -0.00222 0.00208 0.00035
Cl5 0.00070 -0.00066 -0.00018
Cl6 -0.01321 0.00139 -0.00634
Cl7 -0.00091 0.00023 -0.00090
Cl8 -0.00051 0.00066 0.00004
Cl9 -0.00133 -0.00226 0.00190
Pd1 -0.00039 -0.00051 -0.00090
Pd2 0.00161 -0.00015 0.00226
Sn1 0.00134 -0.00144 0.00261
Sn2 -0.03349 -0.01830 -0.05088

Cl2 moved by 0.00432 0.01436 -0.00001; energy -36007.270197
Li1 0.00616 0.00113 -0.00362
Cl1 0.00086 -0.00056 0.00059
Cl2 -0.03753 -0.03467 -0.04652
Cl3 0.00370 0.01111 0.00445
Cl4 -0.00293 0.00203 0.00077
Cl5 0.00024 -0.00055 -0.00010
Cl6 0.00219 -0.00228 0.00171
Cl7 -0.00135 0.00133 0.00095
Cl8 -0.00036 0.00009 -0.00039
Cl9 0.00145 0.00330 -0.00363
Pd1 0.00037 -0.00004 -0.00085
Pd2 0.00317 -0.00110 0.00024
Sn1 0.00026 -0.00132 0.00027
Sn2 0.02374 0.02156 0.04613

Cl2 moved by -0.00432 -0.01436 0.00001; energy -36007.270198
Li1 -0.00470 0.00002 0.00369
Cl1 -0.00092 0.00265 -0.00226
Cl2 0.03865 0.03426 0.04897
Cl3 -0.00378 -0.01067 -0.00570
Cl4 0.00058 -0.00263 -0.00350
Cl5 0.00064 -0.00043 -0.00050
Cl6 -0.00316 0.00258 -0.00013
Cl7 -0.00032 -0.00002 -0.00146
Cl8 -0.00047 0.00057 0.00049
Cl9 -0.00351 -0.00354 0.00353
Pd1 -0.00116 -0.00001 -0.00064
Pd2 -0.00035 0.00121 0.00024
Sn1 0.00372 -0.00210 0.00539
Sn2 -0.02524 -0.02188 -0.04813

Cl2 moved by 0.00464 0.00146 0.01419; energy -36007.269359
Li1 0.00169 0.00078 -0.00086
Cl1 0.00454 -0.00185 0.00737
Cl2 -0.06535 -0.04102 -0.13820
Cl3 0.00127 0.00506 0.00133
Cl4 -0.00259 0.00240 0.00196
Cl5 0.00104 -0.00062 -0.00132
Cl6 0.00631 -0.00106 0.00397
Cl7 -0.00443 0.00016 0.00531
Cl8 -0.00044 0.00105 -0.00121
Cl9 -0.00515 -0.00368 0.00425
Pd1 -0.00050 -0.00001 0.00022
Pd2 0.00754 0.00185 0.00309
Sn1 0.00450 -0.00048 -0.00607
Sn2 0.05157 0.03744 0.12016

Cl2 moved by -0.00464 -0.00146 -0.01419; energy -36007.269292
Li1 -0.00043 0.00030 0.00116
Cl1 -0.00440 0.00389 -0.00886
Cl2 0.07056 0.04427 0.14745
Cl3 -0.00132 -0.00467 -0.00236
Cl4 0.00027 -0.00305 -0.00475
Cl5 -0.00018 -0.00035 0.00074
Cl6 -0.00759 0.00138 -0.00247
Cl7 0.00279 0.00121 -0.00580
Cl8 -0.00038 -0.00042 0.00132
Cl9 0.00312 0.00354 -0.00449
Pd1 -0.00028 -0.00001 -0.00174
Pd2 -0.00476 -0.00183 -0.00279
Sn1 -0.00046 -0.00297 0.01176
Sn2 -0.05694 -0.04127 -0.12917

Cl3 moved by 0.01500 -0.00003 0.00001; energy -36007.270303
Li1 0.00079 0.00089 0.00065
Cl1 0.00002 0.00224 -0.00159
Cl2 0.00059 0.00369 0.00150
Cl3 -0.02994 -0.02612 0.02210
Cl4 -0.00095 -0.00046 -0.00291
Cl5 -0.00174 -0.00005 0.00227
Cl6 0.00045 -0.00649 0.00179
Cl7 0.00029 -0.00043 -0.00059
Cl8 0.00496 0.00154 -0.00451
Cl9 -0.00053 0.00001 -0.00093
Pd1 0.01170 0.00026 -0.01065
Pd2 0.00054 0.00283 -0.00078
Sn1 0.00053 -0.00250 0.00179
Sn2 0.01329 0.02462 -0.00815

Cl3 moved by -0.01500 0.00003 -0.00001; energy -36007.270302
Li1 0.00061 0.00016 -0.00058
Cl1 -0.00007 -0.00013 -0.00006
Cl2 0.00003 -0.00392 -0.00027
Cl3 0.03019 0.02687 -0.02281
Cl4 -0.00137 -0.00017 0.00019
Cl5 0.00260 -0.00095 -0.00283
Cl6 -0.00148 0.00683 -0.00023
Cl7 -0.00194 0.00179 0.00008
Cl8 -0.00567 -0.00087 0.00438
Cl9 -0.00150 -0.00016 0.00072
Pd1 -0.01236 -0.00030 0.00895
Pd2 0.00226 -0.00277 0.00119
Sn1 0.00345 -0.00092 0.00380
Sn2 -0.01476 -0.02544 0.00745

Cl3 moved by 0.00432 0.01436 -0.00001; energy -36007.269517
Li1 0.00187 0.00086 -0.00027
Cl1 0.00045 -0.00213 0.00026
Cl2 0.00429 0.01074 0.00364
Cl3 -0.03504 -0.13180 0.03338
Cl4 -0.00134 0.00023 -0.00169
Cl5 0.00090 0.00158 0.00217
Cl6 -0.00400 0.00588 -0.00028
Cl7 0.00131 0.00333 -0.00406
Cl8 -0.00028 -0.00008 -0.00207
Cl9 -0.00201 -0.00022 0.00095
Pd1 0.00683 0.00580 -0.00754
Pd2 -0.00099 0.00745 0.00243
Sn1 0.00145 -0.00510 0.00428
Sn2 0.02655 0.10347 -0.03120

Cl3 moved by -0.00432 -0.01436 0.00001; energy -36007.269549
Li1 -0.00045 0.00020 0.00033
Cl1 -0.00050 0.00422 -0.00191
Cl2 -0.00357 -0.01092 -0.00221
Cl3 0.03359 0.12444 -0.03223
Cl4 -0.00097 -0.00085 -0.00105
Cl5 0.00003 -0.00255 -0.00285
Cl6 0.00288 -0.00545 0.00182
Cl7 -0.00293 -0.00193 0.00351
Cl8 -0.00050 0.00069 0.00220
Cl9 -0.00002 0.00007 -0.00117
Pd1 -0.00770 -0.00605 0.00604
Pd2 0.00378 -0.00727 -0.00202
Sn1 0.00254 0.00170 0.00137
Sn2 -0.02619 -0.09628 0.02816

Cl3 moved by 0.00464 0.00146 0.01419; energy -36007.270162
Li1 0.00136 0.00034 -0.00195
Cl1 0.00046 -0.00171 0.00071
Cl2 0.00285 0.00651 0.00191
Cl3 0.00904 0.00626 -0.05437
Cl4 -0.00116 0.00055 0.00150
Cl5 0.00300 0.00312 0.00339
Cl6 -0.00122 0.00056 -0.00058
Cl7 -0.00147 0.00567 0.00012
Cl8 -0.00115 -0.00129 -0.00135
Cl9 -0.00357 -0.00032 0.00578
Pd1 -0.00448 0.00464 0.03086
Pd2 0.00014 -0.00219 0.00018
Sn1 0.00012 -0.00052 0.00164
Sn2 -0.00393 -0.02158 0.01217

Cl3 moved by -0.00464 -0.00146 -0.01419; energy -36007.270170
Li1 0.00004 0.00071 0.00202
Cl1 -0.00053 0.00385 -0.00235
Cl2 -0.00215 -0.00663 -0.00065
Cl3 -0.00983 -0.00464 0.05468
Cl4 -0.00116 -0.00117 -0.00424
Cl5 -0.00215 -0.00419 -0.00409
Cl6 0.00021 -0.00031 0.00213
Cl7 -0.00018 -0.00441 -0.00060
Cl8 0.00028 0.00195 0.00151
Cl9 0.00158 0.00020 -0.00586
Pd1 0.00441 -0.00517 -0.03413
Pd2 0.00270 0.00225 0.00025
Sn1 0.00399 -0.00292 0.00380
Sn2 0.00276 0.02049 -0.01248

Cl4 moved by 0.01500 -0.00003 0.00001; energy -36007.270078
Li1 0.00440 -0.00422 0.00275
Cl1 -0.00072 0.00477 -0.00205
Cl2 0.00139 -0.00228 -0.00103
Cl3 0.00022 0.00001 -0.00058
Cl4 -0.05872 -0.02218 -0.06154
Cl5 0.00081 -0.00019 -0.00202
Cl6 -0.00102 0.00114 0.00208
Cl7 0.00062 -0.00346 0.00727
Cl8 -0.00037 0.00047 0.00027
Cl9 0.01276 0.00412 0.00194
Pd1 0.00013 0.00058 -0.00241
Pd2 0.00240 -0.00037 0.00037
Sn1 0.03737 0.02263 0.05607
Sn2 0.00071 -0.00099 -0.00112

Cl4 moved by -0.01500 0.00003 -0.00001; energy -36007.270113
Li1 -0.00304 0.00520 -0.00266
Cl1 0.00066 -0.00271 0.00037
Cl2 -0.00072 0.00203 0.00224
Cl3 -0.00020 0.00052 -0.00050
Cl4 0.05636 0.02073 0.05705
Cl5 0.00006 -0.00079 0.00145
Cl6 0.00003 -0.00087 -0.00053
Cl7 -0.00230 0.00472 -0.00771
Cl8 -0.00046 0.00018 -0.00016
Cl9 -0.01475 -0.00406 -0.00199
Pd1 -0.00094 -0.00064 0.00088
Pd2 0.00040 0.00045 0.00009
Sn1 -0.03330 -0.02515 -0.04886
Sn2 -0.00184 0.00041 0.00032

Cl4 moved by 0.00432 0.01436 -0.00001; energy -36007.269984
Li1 -0.00089 0.00134 -0.00043
Cl1 0.00410 0.02134 0.00280
Cl2 -0.00162 0.00228 0.00332
Cl3 -0.00007 0.00077 0.00031
Cl4 -0.03902 -0.06339 -0.06043
Cl5 0.00094 -0.00010 -0.00134
Cl6 -0.00060 0.00120 0.00220
Cl7 -0.00435 0.00264 -0.00589
Cl8 0.00000 0.00045 0.00042
Cl9 0.00558 0.00269 0.00271
Pd1 0.00117 0.00036 -0.00234
Pd2 0.00030 -0.00058 0.00093
Sn1 0.03476 0.03266 0.06047
Sn2 -0.00031 -0.00164 -0.00272

Cl4 moved by -0.00432 -0.01436 0.00001; energy -36007.270005
Li1 0.00246 -0.00081 0.00064
Cl1 -0.00415 -0.01901 -0.00421
Cl2 0.00231 -0.00252 -0.00211
Cl3 0.00008 -0.00024 -0.00138
Cl4 0.03527 0.06264 0.05500
Cl5 -0.00007 -0.00088 0.00075
Cl6 -0.00041 -0.00096 -0.00069
Cl7 0.00271 -0.00126 0.00533
Cl8 -0.00083 0.00020 -0.00031
Cl9 -0.00745 -0.00284 -0.00290
Pd1 -0.00196 -0.00043 0.00082
Pd2 0.00249 0.00067 -0.00049
Sn1 -0.02965 -0.03562 -0.05243
Sn2 -0.00081 0.00110 0.00195

Cl4 moved by 0.00464 0.00146 0.01419; energy -36007.269333
Li1 0.00409 -0.00645 0.00589
Cl1 0.00087 0.00661 -0.00170
Cl2 -0.00119 0.00214 0.00408
Cl3 -0.00142 0.00038 0.00289
Cl4 -0.07948 -0.05505 -0.13636
Cl5 0.00102 0.00061 -0.00025
Cl6 -0.00114 0.00208 0.00399
Cl7 0.00467 -0.00577 0.00921
Cl8 0.00017 0.00067 0.00033
Cl9 0.00425 0.00305 -0.00008
Pd1 0.00329 0.00144 -0.00385
Pd2 0.00197 -0.00041 0.00046
Sn1 0.06264 0.05251 0.12195
Sn2 0.00026 -0.00178 -0.00656

Cl4 moved by -0.00464 -0.00146 -0.01419; energy -36007.269426
Li1 -0.00267 0.00738 -0.00587
Cl1 -0.00091 -0.00436 -0.00003
Cl2 0.00184 -0.00233 -0.00279
Cl3 0.00142 0.00017 -0.00394
Cl4 0.07249 0.05027 0.12659
Cl5 -0.00017 -0.00158 -0.00029
Cl6 0.00013 -0.00187 -0.00252
Cl7 -0.00614 0.00684 -0.00952
Cl8 -0.00101 -0.00002 -0.00022
Cl9 -0.00613 -0.00316 -0.00019
Pd1 -0.00398 -0.00144 0.00237
Pd2 0.00085 0.00050 0.00002
Sn1 -0.05432 -0.05157 -0.10938
Sn2 -0.00142 0.00119 0.00575

Cl5 moved by 0.01500 -0.00003 0.00001; energy -36007.269515
Li1 0.00089 0.00055 -0.00020
Cl1 0.00015 0.00196 -0.00175
Cl2 0.00006 -0.00024 0.00138
Cl3 -0.00222 0.00136 0.00285
Cl4 -0.00078 0.00011 -0.00088
Cl5 -0.13624 -0.00443 -0.03183
Cl6 -0.00040 0.00186 0.00044
Cl7 0.00357 -0.00255 -0.00075
Cl8 0.00819 0.00005 0.00576
Cl9 0.00177 -0.00202 0.00258
Pd1 0.08176 0.04393 0.01412
Pd2 0.03909 -0.03858 0.00643
Sn1 0.00657 0.00063 -0.00061
Sn2 -0.00244 -0.00262 0.00246

Cl5 moved by -0.01500 0.00003 -0.00001; energy -36007.269527
Li1 0.00053 0.00050 0.00027
Cl1 -0.00021 0.00012 0.00016
Cl2 0.00059 0.00002 -0.00011
Cl3 0.00212 -0.00085 -0.00379
Cl4 -0.00152 -0.00071 -0.00181
Cl5 0.13207 0.00142 0.02959
Cl6 -0.00069 -0.00161 0.00122
Cl7 -0.00520 0.00379 0.00014
Cl8 -0.00887 0.00081 -0.00551
Cl9 -0.00385 0.00191 -0.00286
Pd1 -0.07843 -0.04102 -0.01413
Pd2 -0.03548 0.03741 -0.00577
Sn1 -0.00231 -0.00405 0.00595
Sn2 0.00124 0.00228 -0.00334

Cl5 moved by 0.00432 0.01436 -0.00001; energy -36007.269450
Li1 0.00053 0.00043 -0.00001
Cl1 0.00053 0.00327 -0.00008
Cl2 0.00042 -0.00026 0.00066
Cl3 -0.00021 0.00253 0.00384
Cl4 -0.00076 0.00011 -0.00025
Cl5 -0.04456 -0.13638 0.00016
Cl6 -0.00148 0.00110 0.00080
Cl7 -0.00067 -0.00291 0.00130
Cl8 -0.00269 0.01155 0.00364
Cl9 -0.00236 0.00021 -0.00200
Pd1 0.06922 0.04923 0.01524
Pd2 -0.02108 0.07061 -0.01992
Sn1 0.00317 -0.00055 0.00015
Sn2 -0.00007 0.00108 -0.00351

Cl5 moved by -0.00432 -0.01436 0.00001; energy -36007.269463
Li1 0.00087 0.00063 0.00010
Cl1 -0.00057 -0.00119 -0.00162
Cl2 0.00024 0.00004 0.00059
Cl3 0.00018 -0.00198 -0.00479
Cl4 -0.00156 -0.00073 -0.00249
Cl5 0.03872 0.13672 -0.00336
Cl6 0.00047 -0.00084 0.00076
Cl7 -0.00100 0.00429 -0.00191
Cl8 0.00240 -0.01113 -0.00332
Cl9 0.00033 -0.00038 0.00180
Pd1 -0.06599 -0.04720 -0.01533
Pd2 0.02605 -0.07364 0.02134
Sn1 0.00089 -0.00289 0.00537
Sn2 -0.00105 -0.00167 0.00288

Cl5 moved by 0.00464 0.00146 0.01419; energy -36007.270028
Li1 0.00083 0.00039 0.00037
Cl1 0.00038 0.00343 -0.00112
Cl2 0.00015 0.00007 -0.00020
Cl3 0.00181 0.00262 0.00368
Cl4 -0.00263 -0.00069 -0.00058
Cl5 -0.07122 -0.00545 -0.04638
Cl6 0.00011 -0.00026 0.00084
Cl7 -0.00001 0.00128 -0.00097
Cl8 0.00482 -0.00258 -0.00531
Cl9 0.00139 -0.00244 0.00388
Pd1 0.04679 0.03068 0.02370
Pd2 0.01386 -0.02266 0.01749
Sn1 0.00421 -0.00131 0.00107
Sn2 -0.00050 -0.00307 0.00353

Cl5 moved by -0.00464 -0.00146 -0.01419; energy -36007.270036
Li1 0.00057 0.00068 -0.00029
Cl1 -0.00041 -0.00138 -0.00052
Cl2 0.00050 -0.00029 0.00141
Cl3 -0.00175 -0.00197 -0.00459
Cl4 0.00037 0.00007 -0.00229
Cl5 0.07036 0.00313 0.04595
Cl6 -0.00113 0.00054 0.00072
Cl7 -0.00170 0.00005 0.00049
Cl8 -0.00556 0.00317 0.00529
Cl9 -0.00352 0.00240 -0.00424
Pd1 -0.04568 -0.02946 -0.02481
Pd2 -0.01106 0.02285 -0.01737
Sn1 -0.00040 -0.00223 0.00453
Sn2 -0.00060 0.00247 -0.00427

Cl6 moved by 0.01500 -0.00003 0.00001; energy -36007.269340
Li1 0.00211 0.00033 0.00072
Cl1 0.00045 0.00062 -0.00105
Cl2 0.01303 -0.00113 0.00410
Cl3 0.00096 -0.00366 -0.00119
Cl4 -0.00170 -0.00026 -0.00189
Cl5 0.00058 -0.00154 0.00041
Cl6 -0.15914 0.06509 0.01638
Cl7 0.00094 0.00241 -0.00161
Cl8 0.00265 0.00128 0.00108
Cl9 -0.00143 0.00008 -0.00029
Pd1 -0.00216 0.00160 -0.00088
Pd2 0.00110 -0.00435 0.00424
Sn1 0.00321 -0.00232 0.00403
Sn2 0.13938 -0.05812 -0.02404

Cl6 moved by -0.01500 0.00003 -0.00001; energy -36007.269399
Li1 -0.00067 0.00073 -0.00060
Cl1 -0.00049 0.00149 -0.00062
Cl2 -0.01224 0.00087 -0.00255
Cl3 -0.00098 0.00413 0.00016
Cl4 -0.00064 -0.00038 -0.00088
Cl5 0.00030 0.00059 -0.00103
Cl6 0.14940 -0.05985 -0.01365
Cl7 -0.00253 -0.00105 0.00104
Cl8 -0.00349 -0.00069 -0.00100
Cl9 -0.00059 -0.00023 0.00007
Pd1 0.00140 -0.00167 -0.00064
Pd2 0.00177 0.00437 -0.00377
Sn1 0.00082 -0.00110 0.00166
Sn2 -0.13205 0.05282 0.02181

Cl6 moved by 0.00432 0.01436 -0.00001; energy -36007.270389
Li1 0.00079 0.00085 -0.00033
Cl1 0.00022 0.00090 -0.00072
Cl2 0.00275 -0.00248 0.00094
Cl3 -0.00604 0.00667 0.00103
Cl4 -0.00033 0.00051 0.00010
Cl5 0.00216 -0.00032 -0.00110
Cl6 0.01508 -0.02384 -0.00482
Cl7 -0.00093 0.00080 0.00063
Cl8 0.00188 0.00428 0.00111
Cl9 -0.00104 -0.00009 -0.00001
Pd1 -0.00077 -0.00043 -0.00195
Pd2 0.00212 -0.00133 -0.00088
Sn1 0.00103 -0.00197 0.00228
Sn2 -0.01694 0.01649 0.00371

Cl6 moved by -0.00432 -0.01436 0.00001; energy -36007.270390
Li1 0.00060 0.00021 0.00041
Cl1 -0.00026 0.00123 -0.00094
Cl2 -0.00214 0.00224 0.00029
Cl3 0.00615 -0.00626 -0.00208
Cl4 -0.00196 -0.00111 -0.00281
Cl5 -0.00126 -0.00064 0.00048
Cl6 -0.01554 0.02372 0.00634
Cl7 -0.00073 0.00052 -0.00112
Cl8 -0.00281 -0.00364 -0.00108
Cl9 -0.00098 -0.00005 -0.00021
Pd1 0.00000 0.00037 0.00043
Pd2 0.00067 0.00145 0.00128
Sn1 0.00295 -0.00146 0.00338
Sn2 0.01529 -0.01654 -0.00437

Cl6 moved by 0.00464 0.00146 0.01419; energy -36007.270383
Li1 0.00019 0.00015 -0.00302
Cl1 0.00012 0.00039 0.00081
Cl2 0.01083 -0.00172 0.00279
Cl3 0.00060 -0.00147 -0.00209
Cl4 0.00002 0.00088 0.00142
Cl5 0.00029 -0.00063 -0.00001
Cl6 -0.02766 0.00528 -0.01235
Cl7 -0.00039 0.00035 0.00452
Cl8 0.00146 0.00212 0.00109
Cl9 -0.00118 -0.00036 0.00044
Pd1 -0.00093 -0.00012 0.00004
Pd2 0.00044 -0.00032 -0.00070
Sn1 0.00124 0.00011 -0.00001
Sn2 0.01497 -0.00463 0.00706

Cl6 moved by -0.00464 -0.00146 -0.01419; energy -36007.270364
Li1 0.00121 0.00091 0.00307
Cl1 -0.00017 0.00173 -0.00244
Cl2 -0.00996 0.00148 -0.00147
Cl3 -0.00062 0.00204 0.00103
Cl4 -0.00231 -0.00144 -0.00409
Cl5 0.00060 -0.00032 -0.00059
Cl6 0.02724 -0.00528 0.01401
Cl7 -0.00130 0.00096 -0.00517
Cl8 -0.00233 -0.00153 -0.00100
Cl9 -0.00084 0.00022 -0.00066
Pd1 0.00017 0.00006 -0.00157
Pd2 0.00233 0.00043 0.00109
Sn1 0.00275 -0.00354 0.00564
Sn2 -0.01678 0.00431 -0.00787

Cl7 moved by 0.01500 -0.00003 0.00001; energy -36007.270047
Li1 0.00736 0.00352 0.01022
Cl1 0.00585 0.00231 0.00116
Cl2 0.00041 -0.00067 -0.00313
Cl3 0.00112 0.00211 -0.00179
Cl4 0.00032 -0.00444 0.00427
Cl5 0.00480 -0.00158 -0.00068
Cl6 0.00121 -0.00048 0.00077
Cl7 -0.06286 0.00934 0.00993
Cl8 -0.00238 0.00353 -0.00072
Cl9 -0.00049 0.00483 -0.00203
Pd1 -0.00245 -0.00492 -0.00203
Pd2 0.03221 -0.00020 -0.01793
Sn1 0.01340 -0.01464 0.00553
Sn2 0.00149 0.00131 -0.00356

Cl7 moved by -0.01500 0.00003 -0.00001; energy -36007.270064
Li1 -0.00592 -0.00259 -0.01035
Cl1 -0.00589 -0.00035 -0.00289
Cl2 0.00024 0.00046 0.00443
Cl3 -0.00112 -0.00163 0.00071
Cl4 -0.00260 0.00383 -0.00709
Cl5 -0.00398 0.00069 0.00018
Cl6 -0.00225 0.00077 0.00081
Cl7 0.06285 -0.00776 -0.01187
Cl8 0.00162 -0.00290 0.00079
Cl9 -0.00151 -0.00492 0.00178
Pd1 0.00171 0.00486 0.00054
Pd2 -0.03117 0.00006 0.01992
Sn1 -0.00929 0.01139 0.00011
Sn2 -0.00270 -0.00190 0.00293

Cl7 moved by 0.00432 0.01436 -0.00001; energy -36007.270142
Li1 0.00420 0.00347 0.00504
Cl1 0.00238 0.00921 -0.00086
Cl2 0.00077 0.00028 -0.00119
Cl3 -0.00074 0.00379 0.00429
Cl4 -0.00466 0.00160 -0.00517
Cl5 -0.00134 -0.00347 0.00144
Cl6 0.00164 -0.00040 -0.00005
Cl7 -0.01029 -0.05114 0.00567
Cl8 0.00526 0.00484 -0.00439
Cl9 0.00136 0.00995 -0.00015
Pd1 -0.00418 0.00984 -0.00234
Pd2 0.00509 0.01509 -0.00652
Sn1 -0.00007 0.00295 0.00552
Sn2 0.00057 -0.00600 -0.00131

Cl7 moved by -0.00432 -0.01436 0.00001; energy -36007.270134
Li1 -0.00292 -0.00245 -0.00526
Cl1 -0.00251 -0.00705 -0.00083
Cl2 -0.00011 -0.00049 0.00246
Cl3 0.00074 -0.00321 -0.00528
Cl4 0.00232 -0.00228 0.00243
Cl5 0.00222 0.00256 -0.00211
Cl6 -0.00268 0.00068 0.00159
Cl7 0.00971 0.05124 -0.00596
Cl8 -0.00618 -0.00425 0.00466
Cl9 -0.00333 -0.01003 -0.00023
Pd1 0.00331 -0.00978 0.00086
Pd2 -0.00269 -0.01531 0.00738
Sn1 0.00376 -0.00504 -0.00026
Sn2 -0.00166 0.00542 0.00056

Cl7 moved by 0.00464 0.00146 0.01419; energy -36007.270117
Li1 0.00938 0.00539 0.01582
Cl1 0.00258 0.00370 -0.00132
Cl2 0.00099 0.00078 0.00460
Cl3 -0.00007 -0.00251 0.00043
Cl4 0.00587 -0.00884 0.00754
Cl5 0.00109 0.00060 -0.00099
Cl6 -0.00105 0.00116 0.00589
Cl7 -0.00852 0.00074 -0.05429
Cl8 -0.00143 -0.00141 0.00175
Cl9 -0.00095 0.00035 -0.00058
Pd1 -0.00229 0.00239 -0.00082
Pd2 -0.00237 -0.00144 0.01561
Sn1 0.00315 0.00009 0.01213
Sn2 -0.00640 -0.00099 -0.00577

Cl7 moved by -0.00464 -0.00146 -0.01419; energy -36007.270121
Li1 -0.00869 -0.00493 -0.01713
Cl1 -0.00265 -0.00165 -0.00030
Cl2 -0.00034 -0.00101 -0.00342
Cl3 0.00010 0.00301 -0.00153
Cl4 -0.00837 0.00841 -0.01054
Cl5 -0.00016 -0.00157 0.00042
Cl6 0.00006 -0.00087 -0.00419
Cl7 0.00803 0.00119 0.05527
Cl8 0.00055 0.00207 -0.00164
Cl9 -0.00105 -0.00050 0.00037
Pd1 0.00149 -0.00252 -0.00069
Pd2 0.00493 0.00136 -0.01502
Sn1 0.00085 -0.00342 -0.00658
Sn2 0.00524 0.00045 0.00498

Cl8 moved by 0.01500 -0.00003 0.00001; energy -36007.269570
Li1 0.00102 0.00055 -0.00048
Cl1 -0.00014 -0.00023 0.00125
Cl2 0.00042 -0.00009 0.00054
Cl3 0.00525 -0.00123 -0.00279
Cl4 -0.00111 0.00012 -0.00080
Cl5 0.00887 -0.00580 0.00285
Cl6 0.00257 0.00169 0.00164
Cl7 -0.00282 0.00725 -0.00134
Cl8 -0.12633 0.00060 -0.02279
Cl9 -0.00161 -0.00038 -0.00051
Pd1 0.07816 0.03964 0.01539
Pd2 0.03156 -0.03356 0.00582
Sn1 0.00321 -0.00248 0.00478
Sn2 0.00093 -0.00606 -0.00357

Cl8 moved by -0.01500 0.00003 -0.00001; energy -36007.269554
Li1 0.00039 0.00051 0.00056
Cl1 0.00009 0.00235 -0.00291
Cl2 0.00023 -0.00014 0.00069
Cl3 -0.00537 0.00174 0.00190
Cl4 -0.00120 -0.00072 -0.00193
Cl5 -0.00818 0.00467 -0.00363
Cl6 -0.00357 -0.00136 -0.00004
Cl7 0.00118 -0.00587 0.00078
Cl8 0.13104 0.00243 0.02423
Cl9 -0.00042 0.00024 0.00029
Pd1 -0.08416 -0.04251 -0.01800
Pd2 -0.02875 0.03402 -0.00550
Sn1 0.00087 -0.00100 0.00066
Sn2 -0.00217 0.00566 0.00289

Cl8 moved by 0.00432 0.01436 -0.00001; energy -36007.269518
Li1 0.00094 0.00057 -0.00047
Cl1 -0.00010 0.00044 -0.00038
Cl2 0.00003 -0.00024 0.00147
Cl3 0.00267 -0.00090 -0.00311
Cl4 -0.00100 -0.00010 -0.00091
Cl5 0.00226 0.00952 -0.00344
Cl6 0.00137 0.00427 0.00224
Cl7 0.00171 0.00623 -0.00379
Cl8 -0.03563 -0.13030 0.00870
Cl9 -0.00121 0.00013 -0.00014
Pd1 0.05640 0.03728 0.01312
Pd2 -0.02708 0.07532 -0.01793
Sn1 0.00092 -0.00236 0.00345
Sn2 -0.00130 0.00014 0.00118

Cl8 moved by -0.00432 -0.01436 0.00001; energy -36007.269518
Li1 0.00047 0.00048 0.00054
Cl1 0.00004 0.00168 -0.00128
Cl2 0.00062 0.00003 -0.00022
Cl3 -0.00270 0.00142 0.00213
Cl4 -0.00130 -0.00052 -0.00182
Cl5 -0.00197 -0.01036 0.00263
Cl6 -0.00230 -0.00396 -0.00057
Cl7 -0.00331 -0.00479 0.00312
Cl8 0.04059 0.12782 -0.00626
Cl9 -0.00082 -0.00027 -0.00008
Pd1 -0.06050 -0.03847 -0.01536
Pd2 0.02793 -0.07121 0.01694
Sn1 0.00311 -0.00108 0.00213
Sn2 0.00012 -0.00074 -0.00191

Cl8 moved by 0.00464 0.00146 0.01419; energy -36007.270099
Li1 0.00085 0.00070 0.00004
Cl1 -0.00024 0.00110 0.00014
Cl2 0.00032 -0.00055 -0.00054
Cl3 -0.00244 -0.00110 -0.00139
Cl4 -0.00093 0.00013 -0.00099
Cl5 0.00831 0.00085 -0.00688
Cl6 0.00156 0.00180 0.00181
Cl7 -0.00184 -0.00115 0.00146
Cl8 -0.06178 0.00133 -0.04011
Cl9 -0.00033 0.00067 0.00077
Pd1 0.03909 0.02327 0.02350
Pd2 0.01341 -0.02343 0.01864
Sn1 0.00373 -0.00177 0.00516
Sn2 0.00028 -0.00184 -0.00161

Cl8 moved by -0.00464 -0.00146 -0.01419; energy -36007.270099
Li1 0.00056 0.00036 0.00002
Cl1 0.00020 0.00098 -0.00179
Cl2 0.00033 0.00034 0.00178
Cl3 0.00245 0.00166 0.00039
Cl4 -0.00139 -0.00075 -0.00176
Cl5 -0.00758 -0.00189 0.00639
Cl6 -0.00251 -0.00146 -0.00023
Cl7 0.00022 0.00255 -0.00198
Cl8 0.06240 0.00006 0.04007
Cl9 -0.00171 -0.00085 -0.00103
Pd1 -0.04122 -0.02397 -0.02499
Pd2 -0.01055 0.02354 -0.01798
Sn1 0.00015 -0.00172 0.00030
Sn2 -0.00136 0.00117 0.00082

Cl9 moved by 0.01500 -0.00003 0.00001; energy -36007.269279
Li1 0.00539 -0.00495 0.00047
Cl1 0.01182 -0.00627 -0.00338
Cl2 0.00065 0.00236 -0.00411
Cl3 0.00048 -0.00092 -0.00326
Cl4 0.01259 0.00223 -0.00075
Cl5 0.00326 -0.00276 0.00165
Cl6 -0.00093 0.00023 0.00073
Cl7 -0.00031 0.00291 -0.00061
Cl8 -0.00100 0.00030 0.00097
Cl9 -0.16403 -0.01095 0.05228
Pd1 0.00223 0.00168 0.00263
Pd2 0.00152 0.00088 0.00057
Sn1 0.12738 0.01429 -0.04970
Sn2 0.00095 0.00100 0.00249

Cl9 moved by -0.01500 0.00003 -0.00001; energy -36007.269266
Li1 -0.00399 0.00618 -0.00041
Cl1 -0.01209 0.00872 0.00174
Cl2 -0.00003 -0.00259 0.00534
Cl3 -0.00049 0.00146 0.00224
Cl4 -0.01492 -0.00309 -0.00216
Cl5 -0.00236 0.00174 -0.00218
Cl6 -0.00009 0.00005 0.00083
Cl7 -0.00132 -0.00165 0.00009
Cl8 0.00019 0.00034 -0.00088
Cl9 0.17080 0.01230 -0.05655
Pd1 -0.00304 -0.00175 -0.00416
Pd2 0.00125 -0.00079 -0.00009
Sn1 -0.13187 -0.01936 0.05949
Sn2 -0.00205 -0.00155 -0.00331

Cl9 moved by 0.00432 0.01436 -0.00001; energy -36007.270183
Li1 0.00054 -0.00255 0.00074
Cl1 -0.00685 0.00271 0.00047
Cl2 0.00256 0.00344 -0.00545
Cl3 0.00023 -0.00025 -0.00160
Cl4 0.00665 0.00205 0.00051
Cl5 -0.00063 -0.00026 -0.00168
Cl6 -0.00048 0.00011 0.00043
Cl7 0.00395 0.00989 -0.00226
Cl8 -0.00088 0.00061 0.00116
Cl9 -0.05976 -0.02960 0.02503
Pd1 0.00126 0.00063 0.00102
Pd2 0.00050 0.00043 -0.00052
Sn1 0.05261 0.01219 -0.02018
Sn2 0.00031 0.00057 0.00235

Cl9 moved by -0.00432 -0.01436 0.00001; energy -36007.270196
Li1 0.00079 0.00391 -0.00070
Cl1 0.00686 -0.00063 -0.00215
Cl2 -0.00185 -0.00356 0.00655
Cl3 -0.00022 0.00077 0.00054
Cl4 -0.00911 -0.00267 -0.00329
Cl5 0.00151 -0.00068 0.00108
Cl6 -0.00054 0.00018 0.00113
Cl7 -0.00572 -0.00859 0.00191
Cl8 0.00005 0.00004 -0.00105
Cl9 0.05906 0.02865 -0.02572
Pd1 -0.00200 -0.00065 -0.00252
Pd2 0.00234 -0.00037 0.00096
Sn1 -0.04978 -0.01520 0.02637
Sn2 -0.00140 -0.00112 -0.00312

Cl9 moved by 0.00464 0.00146 0.01419; energy -36007.270358
Li1 0.00190 0.00089 0.00183
Cl1 0.00291 -0.00113 -0.00431
Cl2 -0.00125 -0.00201 0.00397
Cl3 -0.00062 0.00115 0.00445
Cl4 0.00533 0.00286 -0.00175
Cl5 0.00375 -0.00381 0.00367
Cl6 -0.00080 0.00031 0.00132
Cl7 -0.00199 0.00284 -0.00052
Cl8 -0.00102 0.00045 0.00149
Cl9 -0.00293 0.00330 -0.02281
Pd1 -0.00305 -0.00119 -0.00171
Pd2 0.00137 0.00028 0.00125
Sn1 -0.00359 -0.00338 0.01658
Sn2 -0.00001 -0.00055 -0.00346

Cl9 moved by -0.00464 -0.00146 -0.01419; energy -36007.270370
Li1 -0.00047 0.00015 -0.00177
Cl1 -0.00288 0.00321 0.00268
Cl2 0.00193 0.00181 -0.00276
Cl3 0.00064 -0.00065 -0.00567
Cl4 -0.00771 -0.00352 -0.00097
Cl5 -0.00274 0.00270 -0.00411
Cl6 -0.00022 -0.00003 0.00024
Cl7 0.00035 -0.00149 -0.00001
Cl8 0.00016 0.00023 -0.00129
Cl9 -0.00001 -0.00338 0.02293
Pd1 0.00226 0.00116 0.00024
Pd2 0.00142 -0.00019 -0.00077
Sn1 0.00835 0.00002 -0.01140
Sn2 -0.00108 -0.00001 0.00267

Pd1 moved by 0.01500 -0.00003 0.00001; energy -36007.269101
Li1 0.00135 -0.00071 0.00022
Cl1 -0.00244 -0.00186 -0.00019
Cl2 0.00033 0.00069 0.00044
Cl3 0.01182 0.00431 -0.00919
Cl4 -0.00063 0.00116 0.00214
Cl5 0.07849 0.04424 0.01671
Cl6 -0.00232 0.00029 0.00078
Cl7 -0.00293 -0.00255 -0.00123
Cl8 0.08348 0.03855 0.01263
Cl9 0.00165 0.00084 -0.00390
Pd1 -0.19002 -0.08163 0.00426
Pd2 0.00311 0.00175 0.00032
Sn1 0.01839 -0.00130 -0.02465
Sn2 -0.00028 -0.00376 0.00165

Pd1 moved by -0.01500 0.00003 -0.00001; energy -36007.269116
Li1 0.00007 0.00175 -0.00017
Cl1 0.00238 0.00391 -0.00141
Cl2 0.00032 -0.00091 0.00084
Cl3 -0.01223 -0.00358 0.00883
Cl4 -0.00169 -0.00179 -0.00488
Cl5 -0.08170 -0.04867 -0.01908
Cl6 0.00125 0.00002 0.00081
Cl7 0.00122 0.00406 0.00074
Cl8 -0.07883 -0.03465 -0.01168
Cl9 -0.00363 -0.00097 0.00362
Pd1 0.18855 0.08147 -0.00551
Pd2 -0.00028 -0.00169 0.00017
Sn1 -0.01459 -0.00209 0.03014
Sn2 -0.00084 0.00317 -0.00244

Pd1 moved by 0.00432 0.01436 -0.00001; energy -36007.269334
Li1 0.00024 -0.00036 -0.00015
Cl1 -0.00256 0.00533 -0.00627
Cl2 0.00079 -0.00004 0.00043
Cl3 0.00369 0.00733 0.00130
Cl4 -0.00043 0.00033 0.00089
Cl5 0.06216 0.04791 0.01742
Cl6 0.00053 -0.00067 0.00027
Cl7 -0.00604 0.01096 0.00230
Cl8 0.06425 0.03737 0.01224
Cl9 0.00138 0.00033 -0.00291
Pd1 -0.13286 -0.12585 -0.03597
Pd2 0.00537 0.00923 0.00112
Sn1 0.00744 0.00035 0.00725
Sn2 -0.00397 0.00780 0.00209

Pd1 moved by -0.00432 -0.01436 0.00001; energy -36007.269334
Li1 0.00117 0.00142 0.00021
Cl1 0.00245 -0.00327 0.00460
Cl2 -0.00013 -0.00019 0.00081
Cl3 -0.00380 -0.00663 -0.00200
Cl4 -0.00190 -0.00096 -0.00364
Cl5 -0.06542 -0.05081 -0.01975
Cl6 -0.00158 0.00099 0.00131
Cl7 0.00450 -0.00958 -0.00286
Cl8 -0.06121 -0.03580 -0.01148
Cl9 -0.00342 -0.00048 0.00273
Pd1 0.13267 0.12657 0.03484
Pd2 -0.00253 -0.00917 -0.00066
Sn1 -0.00359 -0.00370 -0.00119
Sn2 0.00279 -0.00839 -0.00292

Pd1 moved by 0.00464 0.00146 0.01419; energy -36007.268980
Li1 0.00091 0.00009 0.00107
Cl1 -0.00168 -0.00052 0.00123
Cl2 0.00052 -0.00001 0.00150
Cl3 -0.00594 -0.00146 0.03408
Cl4 -0.00251 -0.00098 -0.00276
Cl5 0.04168 0.02779 0.02510
Cl6 -0.00102 -0.00104 0.00167
Cl7 -0.00315 -0.00047 0.00023
Cl8 0.04521 0.02403 0.02275
Cl9 0.00324 0.00102 -0.00356
Pd1 -0.06242 -0.07173 -0.18858
Pd2 0.00325 0.00207 0.00028
Sn1 -0.01884 0.00895 0.11243
Sn2 0.00074 0.01227 -0.00545

Pd1 moved by -0.00464 -0.00146 -0.01419; energy -36007.268984
Li1 0.00049 0.00098 -0.00101
Cl1 0.00163 0.00279 -0.00288
Cl2 0.00016 -0.00019 -0.00026
Cl3 0.00519 0.00268 -0.03307
Cl4 0.00016 0.00026 -0.00021
Cl5 -0.04288 -0.03043 -0.02619
Cl6 0.00000 0.00134 -0.00014
Cl7 0.00152 0.00171 -0.00066
Cl8 -0.04458 -0.02256 -0.02271
Cl9 -0.00517 -0.00113 0.00333
Pd1 0.06106 0.07263 0.19181
Pd2 -0.00043 -0.00197 0.00013
Sn1 0.02471 -0.01322 -0.11295
Sn2 -0.00190 -0.01285 0.00479

Pd2 moved by 0.01500 -0.00003 0.00001; energy -36007.269412
Li1 -0.00123 -0.00079 -0.00246
Cl1 0.00015 -0.00111 -0.00229
Cl2 0.00015 0.00180 0.00705
Cl3 -0.00087 -0.00202 -0.00136
Cl4 -0.00016 -0.00174 -0.00096
Cl5 0.03721 -0.03545 0.00430
Cl6 -0.00093 0.00105 -0.00013
Cl7 0.03186 -0.00469 -0.01475
Cl8 0.02975 -0.03813 0.00687
Cl9 -0.00088 -0.00107 -0.00008
Pd1 0.00133 0.00356 0.00027
Pd2 -0.14992 0.06107 0.06295
Sn1 -0.00388 0.01062 0.00114
Sn2 0.05740 0.00692 -0.06055

Pd2 moved by -0.01500 0.00003 -0.00001; energy -36007.269368
Li1 0.00266 0.00185 0.00254
Cl1 -0.00019 0.00327 0.00073
Cl2 0.00053 -0.00200 -0.00570
Cl3 0.00087 0.00246 0.00032
Cl4 -0.00216 0.00114 -0.00178
Cl5 -0.03736 0.03646 -0.00515
Cl6 -0.00027 -0.00067 0.00184
Cl7 -0.03149 0.00631 0.01255
Cl8 -0.03054 0.03770 -0.00663
Cl9 -0.00115 0.00093 -0.00014
Pd1 -0.00206 -0.00363 -0.00175
Pd2 0.15324 -0.06198 -0.06415
Sn1 0.00797 -0.01419 0.00452
Sn2 -0.06005 -0.00763 0.06281

Pd2 moved by 0.00432 0.01436 -0.00001; energy -36007.269200
Li1 -0.00072 -0.00045 -0.00117
Cl1 0.00014 -0.00033 -0.00129
Cl2 0.00046 -0.00077 0.00437
Cl3 0.00242 0.00614 -0.00455
Cl4 -0.00127 -0.00123 -0.00154
Cl5 -0.02638 0.07379 -0.01918
Cl6 -0.00478 0.00025 0.00147
Cl7 0.00849 0.01448 -0.00746
Cl8 -0.02287 0.07025 -0.01889
Cl9 -0.00017 -0.00018 -0.00015
Pd1 0.00171 0.00977 0.00016
Pd2 0.01617 -0.19001 0.07551
Sn1 0.00352 0.00851 0.00018
Sn2 0.02326 0.00980 -0.02746

Pd2 moved by -0.00432 -0.01436 0.00001; energy -36007.269184
Li1 0.00213 0.00153 0.00128
Cl1 -0.00019 0.00249 -0.00035
Cl2 0.00021 0.00056 -0.00315
Cl3 -0.00247 -0.00566 0.00354
Cl4 -0.00106 0.00062 -0.00122
Cl5 0.02466 -0.07164 0.01758
Cl6 0.00377 0.00002 0.00003
Cl7 -0.00959 -0.01281 0.00633
Cl8 0.02425 -0.07390 0.02081
Cl9 -0.00185 0.00008 -0.00009
Pd1 -0.00259 -0.00971 -0.00165
Pd2 -0.01357 0.19061 -0.07558
Sn1 0.00054 -0.01201 0.00543
Sn2 -0.02427 -0.01015 0.02704

Pd2 moved by 0.00464 0.00146 0.01419; energy -36007.269768
Li1 -0.00015 0.00058 0.00220
Cl1 0.00144 -0.00236 0.00118
Cl2 -0.00161 0.00096 0.00638
Cl3 -0.00095 0.00267 -0.00114
Cl4 -0.00076 -0.00015 -0.00117
Cl5 0.01401 -0.02508 0.01715
Cl6 0.00269 -0.00178 -0.00133
Cl7 -0.00870 -0.00079 0.01642
Cl8 0.01089 -0.02202 0.01836
Cl9 -0.00058 -0.00117 0.00088
Pd1 0.00035 0.00284 -0.00042
Pd2 0.02144 0.05450 -0.12038
Sn1 0.00064 -0.00091 0.00129
Sn2 -0.03872 -0.00728 0.06058

Pd2 moved by -0.00464 -0.00146 -0.01419; energy -36007.269752
Li1 0.00160 0.00049 -0.00210
Cl1 -0.00155 0.00451 -0.00289
Cl2 0.00228 -0.00111 -0.00497
Cl3 0.00090 -0.00223 0.00012
Cl4 -0.00157 -0.00047 -0.00159
Cl5 -0.01311 0.02439 -0.01739
Cl6 -0.00383 0.00213 0.00289
Cl7 0.00754 0.00245 -0.01718
Cl8 -0.01181 0.02213 -0.01838
Cl9 -0.00144 0.00107 -0.00112
Pd1 -0.00118 -0.00287 -0.00110
Pd2 -0.01729 -0.05396 0.11962
Sn1 0.00348 -0.00274 0.00441
Sn2 0.03595 0.00625 -0.06033

Sn1 moved by 0.01500 -0.00003 0.00001; energy -36007.269031
Li1 -0.00755 0.01494 -0.00442
Cl1 0.01795 -0.02057 0.00698
Cl2 0.00097 -0.00212 0.00322
Cl3 -0.00145 0.00015 -0.00208
Cl4 0.03414 0.02232 0.04577
Cl5 0.00478 -0.00066 0.00068
Cl6 0.00069 -0.00122 -0.00028
Cl7 0.01053 -0.00478 -0.00217
Cl8 0.00078 -0.00115 0.00171
Cl9 0.13292 0.01518 -0.05234
Pd1 0.01634 0.00077 -0.02923
Pd2 -0.00452 0.00335 0.00030
Sn1 -0.20310 -0.02846 0.03539
Sn2 -0.00250 0.00228 -0.00352

Sn1 moved by -0.01500 0.00003 -0.00001; energy -36007.269016
Li1 0.00891 -0.01377 0.00450
Cl1 -0.01778 0.02284 -0.00863
Cl2 -0.00033 0.00189 -0.00198
Cl3 0.00146 0.00039 0.00104
Cl4 -0.03653 -0.02372 -0.04998
Cl5 -0.00408 -0.00037 -0.00132
Cl6 -0.00170 0.00150 0.00183
Cl7 -0.01219 0.00605 0.00170
Cl8 -0.00157 0.00183 -0.00162
Cl9 -0.12631 -0.01372 0.04806
Pd1 -0.01664 -0.00079 0.02751
Pd2 0.00737 -0.00329 0.00010
Sn1 0.19802 0.02406 -0.02399
Sn2 0.00136 -0.00289 0.00278

Sn1 moved by 0.00432 0.01436 -0.00001; energy -36007.269339
Li1 0.01039 0.01991 0.00044
Cl1 -0.01938 0.06174 -0.02375
Cl2 0.00027 -0.00021 0.00268
Cl3 -0.00118 -0.00292 0.00081
Cl4 0.03133 0.03333 0.05360
Cl5 0.00393 -0.00002 -0.00035
Cl6 -0.00075 -0.00033 0.00251
Cl7 -0.00984 0.00611 0.00436
Cl8 -0.00076 -0.00053 0.00079
Cl9 0.05301 0.01275 -0.02275
Pd1 0.00486 0.00207 0.00145
Pd2 0.01155 0.00763 -0.00332
Sn1 -0.08061 -0.14028 -0.01143
Sn2 -0.00284 0.00077 -0.00505

Sn1 moved by -0.00432 -0.01436 0.00001; energy -36007.269378
Li1 -0.00893 -0.01885 -0.00056
Cl1 0.01781 -0.05542 0.02072
Cl2 0.00040 0.00000 -0.00143
Cl3 0.00119 0.00349 -0.00187
Cl4 -0.03474 -0.03446 -0.05859
Cl5 -0.00311 -0.00093 -0.00029
Cl6 -0.00026 0.00061 -0.00098
Cl7 0.00856 -0.00627 -0.00463
Cl8 -0.00001 0.00118 -0.00066
Cl9 -0.05393 -0.01327 0.02200
Pd1 -0.00542 -0.00220 -0.00382
Pd2 -0.00883 -0.00765 0.00392
Sn1 0.08557 0.13518 0.02187
Sn2 0.00170 -0.00140 0.00432

Sn1 moved by 0.00464 0.00146 0.01419; energy -36007.268574
Li1 -0.00639 0.00897 -0.00472
Cl1 0.00938 -0.02213 0.01790
Cl2 0.00071 -0.00327 -0.00716
Cl3 -0.00153 0.00166 -0.00168
Cl4 0.05952 0.04830 0.10940
Cl5 -0.00107 -0.00215 -0.00061
Cl6 0.00091 -0.00117 -0.00244
Cl7 0.00396 0.00190 0.00798
Cl8 0.00191 -0.00010 0.00241
Cl9 -0.01129 -0.00221 0.01546
Pd1 -0.02231 0.01272 0.11439
Pd2 -0.00082 -0.00035 -0.00096
Sn1 -0.03078 -0.04632 -0.26339
Sn2 -0.00223 0.00416 0.01342

Sn1 moved by -0.00464 -0.00146 -0.01419; energy -36007.268465
Li1 0.00779 -0.00803 0.00487
Cl1 -0.00935 0.02434 -0.01927
Cl2 -0.00005 0.00307 0.00840
Cl3 0.00143 -0.00106 0.00081
Cl4 -0.06628 -0.05332 -0.11928
Cl5 0.00193 0.00113 -0.00007
Cl6 -0.00195 0.00145 0.00400
Cl7 -0.00565 -0.00051 -0.00846
Cl8 -0.00256 0.00077 -0.00224
Cl9 0.00849 0.00195 -0.01516
Pd1 0.01946 -0.01225 -0.11011
Pd2 0.00363 0.00046 0.00135
Sn1 0.04200 0.04671 0.26935
Sn2 0.00110 -0.00470 -0.01418

Sn2 moved by 0.01500 -0.00003 0.00001; energy -36007.268744
Li1 -0.00464 0.00037 -0.00045
Cl1 0.00000 0.00252 0.00080
Cl2 0.03326 0.01580 0.04617
Cl3 0.01416 0.02342 -0.01102
Cl4 0.00012 -0.00044 -0.00090
Cl5 -0.00140 0.00057 0.00028
Cl6 0.13090 -0.05520 -0.02016
Cl7 0.00132 0.00121 -0.00718
Cl8 0.00118 -0.00092 0.00058
Cl9 0.00049 0.00037 -0.00008
Pd1 -0.00016 -0.00364 0.00091
Pd2 0.06079 0.00733 -0.06058
Sn1 0.00006 -0.00352 0.00189
Sn2 -0.23608 0.01215 0.04974

Sn2 moved by -0.01500 0.00003 -0.00001; energy -36007.268726
Li1 0.00607 0.00068 0.00053
Cl1 -0.00004 -0.00039 -0.00245
Cl2 -0.03266 -0.01559 -0.04375
Cl3 -0.01389 -0.02275 0.00988
Cl4 -0.00244 -0.00019 -0.00186
Cl5 0.00226 -0.00155 -0.00082
Cl6 -0.14053 0.06023 0.02318
Cl7 -0.00288 0.00013 0.00663
Cl8 -0.00193 0.00149 -0.00038
Cl9 -0.00251 -0.00051 -0.00013
Pd1 -0.00071 0.00361 -0.00238
Pd2 -0.05666 -0.00685 0.05810
Sn1 0.00395 0.00007 0.00375
Sn2 0.24195 -0.01837 -0.05029

Sn2 moved by 0.00432 0.01436 -0.00001; energy -36007.269307
Li1 -0.00264 0.00015 0.00356
Cl1 -0.00093 0.00551 -0.00230
Cl2 0.02698 0.02090 0.04662
Cl3 0.02745 0.09555 -0.04112
Cl4 -0.00146 -0.00151 -0.00240
Cl5 -0.00248 0.00195 -0.00240
Cl6 -0.01420 0.01575 0.00398
Cl7 0.00132 -0.00532 -0.00286
Cl8 -0.00556 0.00210 0.00031
Cl9 0.00065 0.00053 -0.00082
Pd1 -0.00361 0.00801 0.01259
Pd2 0.02533 0.00976 -0.02687
Sn1 0.00393 -0.00189 0.00613
Sn2 -0.05478 -0.15148 0.00558

Sn2 moved by -0.00432 -0.01436 0.00001; energy -36007.269275
Li1 0.00407 0.00091 -0.00353
Cl1 0.00089 -0.00344 0.00066
Cl2 -0.02597 -0.02134 -0.04422
Cl3 -0.02903 -0.10306 0.04242
Cl4 -0.00085 0.00090 -0.00035
Cl5 0.00326 -0.00283 0.00179
Cl6 0.01372 -0.01598 -0.00250
Cl7 -0.00295 0.00672 0.00231
Cl8 0.00476 -0.00147 -0.00016
Cl9 -0.00266 -0.00068 0.00060
Pd1 0.00286 -0.00810 -0.01412
Pd2 -0.02257 -0.01008 0.02731
Sn1 0.00009 -0.00155 -0.00059
Sn2 0.05436 0.16000 -0.00962

Sn2 moved by 0.00464 0.00146 0.01419; energy -36007.268950
Li1 -0.00580 0.00220 0.01216
Cl1 -0.00011 0.00406 -0.00516
Cl2 0.06152 0.04058 0.12794
Cl3 -0.00060 -0.00998 0.00968
Cl4 -0.00150 -0.00258 -0.00707
Cl5 0.00234 -0.00388 0.00304
Cl6 0.01477 -0.00406 0.00854
Cl7 -0.00303 0.00021 -0.00685
Cl8 -0.00356 0.00259 -0.00025
Cl9 0.00235 0.00201 -0.00435
Pd1 0.00129 0.00172 -0.00480
Pd2 -0.03732 -0.00614 0.06086
Sn1 -0.00135 -0.00595 0.01806
Sn2 -0.02902 -0.02075 -0.21183

Sn2 moved by -0.00464 -0.00146 -0.01419; energy -36007.269014
Li1 0.00717 -0.00111 -0.01198
Cl1 0.00005 -0.00194 0.00347
Cl2 -0.05652 -0.03748 -0.11833
Cl3 0.00067 0.01094 -0.01101
Cl4 -0.00080 0.00194 0.00430
Cl5 -0.00151 0.00298 -0.00366
Cl6 -0.01506 0.00400 -0.00693
Cl7 0.00150 0.00113 0.00629
Cl8 0.00272 -0.00198 0.00038
Cl9 -0.00432 -0.00211 0.00408
Pd1 -0.00209 -0.00167 0.00345
Pd2 0.04173 0.00649 -0.06139
Sn1 0.00534 0.00252 -0.01241
Sn2 0.02110 0.01632 0.20374
```

The force constants are Φ(iα, jβ) = −ΔF(jβ)/Δu(iα), with the forces at rest taken off. In the first cell the force on Li1 changes by -0.03505 eV/Å along its shift, so its spring that way is 0.03505/0.015 = 2.337 eV/Å² from this one sense. The two senses are averaged, and symmetry supplies the other atoms.

An exact Φ is symmetric, and each row sums to zero over the atoms, since moving the whole crystal costs nothing. The raw one is asymmetric by 0.00065 eV/Å² in root mean square and 0.0051 at most, and its sums miss zero by up to 0.0047. Both faults were taken out. That repair, weighted by the masses and applied to a mode's eigenvector, measures the mode's noise, which is taken as no less than the root-mean-square asymmetry divided by the mode's mean mass, weighted by the squared displacements. For the lowest mode its size is 3.36e-05 eV/Å²/amu, which is worth 521.47 × √3.36e-05 = 3.0 cm⁻¹. A mode whose frequency is under its own noise can't be told from zero.

Each site's own block of Φ gives the springs that hold it when all other atoms stand still, and the frequencies at which it would rattle alone:

| Site | Atoms | Principal springs (eV/Å²) | Lone frequencies (cm⁻¹) |
| --- | --- | --- | --- |
| Li1 | 1 | 0.87 2.17 2.79 | 185 292 331 |
| Cl1 | 1 | 1.38 2.93 8.41 | 103 150 254 |
| Cl2 | 1 | 1.18 2.56 11.26 | 95 140 294 |
| Cl3 | 1 | 1.18 3.98 9.75 | 95 175 273 |
| Cl4 | 1 | 1.31 2.68 11.49 | 100 143 297 |
| Cl5 | 1 | 1.98 9.52 9.55 | 123 270 271 |
| Cl6 | 1 | 0.83 1.26 12.28 | 80 98 307 |
| Cl7 | 1 | 3.02 4.06 4.96 | 152 177 195 |
| Cl8 | 1 | 1.91 8.85 9.20 | 121 261 266 |
| Cl9 | 1 | 1.24 1.98 12.62 | 97 123 311 |
| Pd1 | 1 | 3.23 13.40 16.40 | 91 185 205 |
| Pd2 | 1 | 3.08 14.43 17.32 | 89 192 210 |
| Sn1 | 1 | 7.94 13.75 19.99 | 135 177 214 |
| Sn2 | 1 | 10.93 12.54 19.30 | 158 169 210 |

### The modes

Dividing Φ by the square roots of the two masses gives the dynamical matrix, whose eigenvalues are the squared frequencies. Three are the crystal's rigid translations, which leaves 39 optical modes. The matrix was first split by the point group's representations, so that each mode has a label however close two frequencies lie. By symmetry the optical modes are 39A, allowed in both Raman and infrared spectra.

For the highest mode the eigenvalue is 0.4679 eV/Å²/amu, and 521.47 × √0.4679 = 356.7 cm⁻¹. These are transverse frequencies, without the field of a long polar wave. The number of atoms that take part is the inverse of the sum of the squares of their shares of the kinetic energy.

| Mode | cm⁻¹ | THz | Symmetry | Allowed in | Atoms taking part | Kinetic energy and motion |
| --- | --- | --- | --- | --- | --- | --- |
| 1 | 33.4 | 1.00 | A | Raman and infrared | 7.3 | Cl 66%, Sn 31% |
| 2 | 44.1 | 1.32 | A | Raman and infrared | 7.4 | Cl 52%, Sn 43% |
| 3 | 56.1 | 1.68 | A | Raman and infrared | 6.6 | Cl 56%, Sn 24%, Pd 19% |
| 4 | 62.3 | 1.87 | A | Raman and infrared | 8.5 | Cl 68%, Sn 17%, Pd 15% |
| 5 | 68.3 | 2.05 | A | Raman and infrared | 5.5 | Cl 39%, Pd 38%, Sn 22% |
| 6 | 74.0 | 2.22 | A | Raman and infrared | 11.1 | Cl 67%, Pd 21% |
| 7 | 78.0 | 2.34 | A | Raman and infrared | 7.8 | Cl 57%, Pd 23%, Sn 19% |
| 8 | 81.5 | 2.44 | A | Raman and infrared | 9.3 | Cl 63%, Sn 18%, Pd 17% |
| 9 | 87.9 | 2.63 | A | Raman and infrared | 5.0 | Cl 82% |
| 10 | 89.4 | 2.68 | A | Raman and infrared | 8.7 | Cl 72%, Pd 24% |
| 11 | 99.2 | 2.98 | A | Raman and infrared | 8.6 | Cl 63%, Sn 25% |
| 12 | 101.1 | 3.03 | A | Raman and infrared | 9.5 | Cl 62%, Pd 22% |
| 13 | 105.8 | 3.17 | A | Raman and infrared | 8.4 | Cl 72%, Pd 16% |
| 14 | 108.4 | 3.25 | A | Raman and infrared | 7.0 | Cl 66%, Sn 17%, Pd 15% |
| 15 | 114.9 | 3.44 | A | Raman and infrared | 7.1 | Cl 52%, Pd 42% |
| 16 | 120.6 | 3.62 | A | Raman and infrared | 7.0 | Cl 76% |
| 17 | 122.5 | 3.67 | A | Raman and infrared | 6.2 | Cl 71%, Pd 20% |
| 18 | 132.5 | 3.97 | A | Raman and infrared | 7.9 | Cl 84% |
| 19 | 145.5 | 4.36 | A | Raman and infrared | 7.0 | Cl 80%, Sn 16% |
| 20 | 150.4 | 4.51 | A | Raman and infrared | 7.7 | Cl 85% |
| 21 | 168.5 | 5.05 | A | Raman and infrared | 5.9 | Cl 84% |
| 22 | 172.4 | 5.17 | A | Raman and infrared | 4.3 | Cl 81% |
| 23 | 189.5 | 5.68 | A | Raman and infrared | 2.2 | Cl 93%; stretches Sn–Cl |
| 24 | 193.1 | 5.79 | A | Raman and infrared | 3.1 | Cl 75%, Sn 20% |
| 25 | 197.9 | 5.93 | A | Raman and infrared | 2.3 | Li 62%, Cl 37% |
| 26 | 224.3 | 6.72 | A | Raman and infrared | 3.2 | Pd 51%, Cl 32%, Sn 16% |
| 27 | 234.8 | 7.04 | A | Raman and infrared | 3.1 | Pd 53%, Cl 38%; stretches Pd–Cl |
| 28 | 265.7 | 7.97 | A | Raman and infrared | 2.1 | Cl 82%; stretches Sn–Cl |
| 29 | 274.5 | 8.23 | A | Raman and infrared | 2.5 | Cl 98%; stretches Pd–Cl |
| 30 | 281.5 | 8.44 | A | Raman and infrared | 2.0 | Cl 100%; stretches Pd–Cl |
| 31 | 304.0 | 9.11 | A | Raman and infrared | 2.2 | Cl 69%, Sn 18%; stretches Sn–Cl |
| 32 | 307.1 | 9.21 | A | Raman and infrared | 2.0 | Li 69%, Cl 26% |
| 33 | 318.9 | 9.56 | A | Raman and infrared | 3.7 | Cl 63%, Pd 37%; stretches Pd–Cl |
| 34 | 320.3 | 9.60 | A | Raman and infrared | 3.9 | Cl 63%, Pd 36%; stretches Pd–Cl |
| 35 | 325.5 | 9.76 | A | Raman and infrared | 3.1 | Cl 69%, Sn 18%; stretches Sn–Cl |
| 36 | 338.5 | 10.15 | A | Raman and infrared | 2.8 | Cl 71%, Sn 24%; stretches Sn–Cl |
| 37 | 348.9 | 10.46 | A | Raman and infrared | 2.7 | Li 54%, Cl 35% |
| 38 | 349.7 | 10.48 | A | Raman and infrared | 2.7 | Cl 70%, Sn 23%; stretches Sn–Cl |
| 39 | 356.7 | 10.69 | A | Raman and infrared | 6.2 | Cl 58%, Li 21%, Sn 20%; stretches Sn–Cl |

The eigenvectors of the lowest and highest modes follow, weighted by mass and of unit length, with one partner of any degenerate set:

| Atom | 33 cm⁻¹ (A) | 44 cm⁻¹ (A) | 56 cm⁻¹ (A) | 350 cm⁻¹ (A) | 357 cm⁻¹ (A) |
| --- | --- | --- | --- | --- | --- |
| Li1 | 0.085 -0.058 0.049 | 0.109 0.077 0.017 | -0.056 0.022 0.011 | 0.226 0.000 -0.028 | 0.324 0.021 -0.319 |
| Cl1 | 0.156 -0.143 -0.063 | 0.188 0.194 -0.119 | -0.133 -0.022 0.054 | -0.046 0.004 -0.007 | -0.060 -0.054 0.041 |
| Cl2 | 0.001 -0.113 -0.058 | 0.017 -0.208 -0.128 | -0.309 0.235 -0.186 | 0.001 0.010 0.018 | -0.214 -0.095 -0.279 |
| Cl3 | -0.417 0.164 -0.160 | -0.038 -0.201 0.022 | 0.035 0.012 0.117 | 0.001 -0.052 -0.010 | 0.019 0.040 -0.050 |
| Cl4 | 0.188 -0.164 0.082 | 0.301 0.164 -0.075 | -0.099 0.042 0.172 | -0.017 -0.012 -0.045 | 0.148 0.124 0.241 |
| Cl5 | 0.027 -0.014 -0.146 | -0.033 -0.022 0.015 | 0.134 -0.010 0.048 | 0.001 -0.012 -0.002 | -0.019 -0.006 -0.008 |
| Cl6 | -0.029 0.378 -0.066 | -0.122 -0.212 0.138 | -0.157 -0.030 -0.446 | -0.674 0.306 0.091 | 0.259 -0.119 -0.046 |
| Cl7 | 0.117 -0.106 0.139 | 0.025 0.123 0.150 | 0.065 -0.002 -0.033 | 0.002 0.008 -0.026 | -0.009 0.025 0.043 |
| Cl8 | -0.094 0.026 0.194 | -0.045 -0.022 0.028 | 0.132 -0.027 0.082 | -0.002 0.000 -0.004 | -0.022 -0.008 -0.004 |
| Cl9 | 0.164 -0.112 0.046 | 0.194 0.135 0.182 | -0.019 0.143 0.073 | -0.347 -0.031 0.129 | -0.465 -0.049 0.188 |
| Pd1 | -0.080 0.022 -0.001 | -0.093 0.020 -0.026 | 0.256 -0.109 0.264 | -0.004 0.017 0.032 | -0.005 0.015 0.097 |
| Pd2 | -0.045 0.001 0.026 | -0.136 -0.056 0.008 | 0.178 -0.091 -0.031 | -0.057 -0.014 0.076 | 0.049 0.006 -0.047 |
| Sn1 | 0.313 -0.211 0.117 | 0.203 0.405 0.009 | 0.027 0.082 0.207 | 0.192 0.011 -0.058 | 0.171 -0.040 -0.291 |
| Sn2 | -0.277 0.249 -0.135 | -0.279 -0.362 -0.112 | -0.233 -0.084 -0.365 | 0.402 -0.135 -0.116 | -0.094 0.093 0.253 |

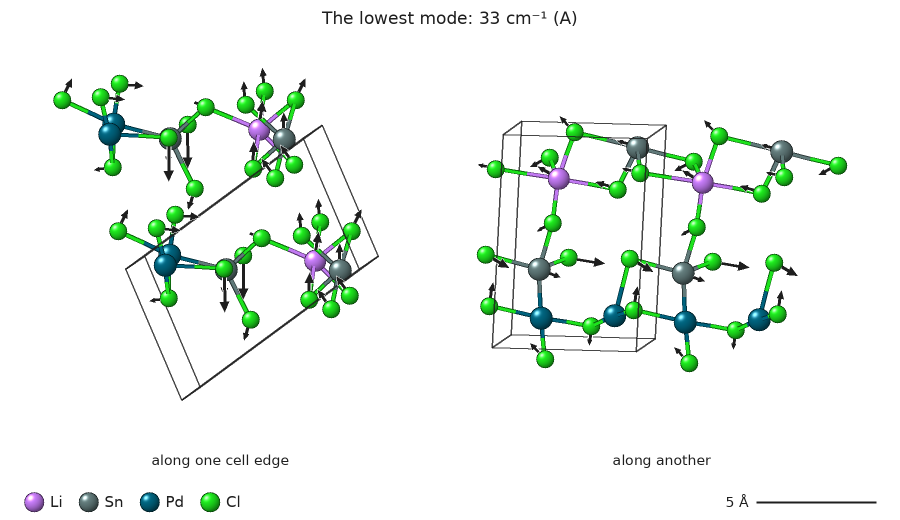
The lowest mode of polymorph S1 of LiSn2Pd2Cl9, at 33 cm⁻¹ (A). Its kinetic energy and motion: Cl 66%, Sn 31%. The arrows give the atoms' displacements, much enlarged and seen along two edges of the cell. Those under 15% of the largest are left out.

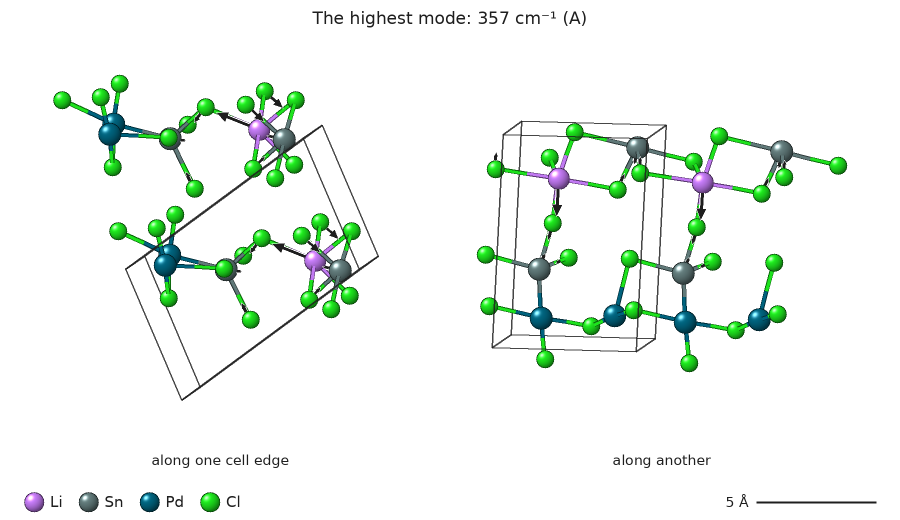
The highest mode of polymorph S1 of LiSn2Pd2Cl9, at 357 cm⁻¹ (A). Its kinetic energy and motion: Cl 58%, Li 21%, Sn 20%; stretches Sn–Cl. The arrows give the atoms' displacements, much enlarged and seen along two edges of the cell. Those under 15% of the largest are left out.

### Convergence and error bars

To test the settings, a mode was frozen in, by 0.03 Å for the atom that moves most, in both senses. The table has its normal coordinate Q in Å √amu, and the returned forces projected on it, in eV/(Å √amu). The frequency is 521.47 times the root of (F₋ − F₊)/2Q.

| Mode | k-mesh | Cutoff (eV) | Q | F₊ | F₋ | cm⁻¹ |
| --- | --- | --- | --- | --- | --- | --- |
| 108 cm⁻¹ (A) | 5×5×3 | 500 | 0.32442 | -0.013990 | 0.014050 | 108.40 |
| 108 cm⁻¹ (A) | 8×7×5 | 500 | 0.32442 | -0.013990 | 0.014050 | 108.40 |
| 108 cm⁻¹ (A) | 5×5×3 | 650 | 0.32442 | -0.013977 | 0.014064 | 108.41 |
| 357 cm⁻¹ (A) | 5×5×3 | 500 | 0.17351 | -0.082963 | 0.079476 | 356.78 |
| 357 cm⁻¹ (A) | 8×7×5 | 500 | 0.17351 | -0.082963 | 0.079477 | 356.78 |
| 357 cm⁻¹ (A) | 5×5×3 | 650 | 0.17351 | -0.082924 | 0.079508 | 356.77 |

So the mode at 108 cm⁻¹ (A) moves by 0.00 for the finer mesh, 0.00 for the higher cutoff, 0.05 for freezing the mode in place of single atoms and 0.07 for the noise in the force constants, which add in quadrature to ±0.1 cm⁻¹.

So the mode at 357 cm⁻¹ (A) moves by 0.00 for the finer mesh, 0.01 for the higher cutoff, 0.07 for freezing the mode in place of single atoms and 0.03 for the noise in the force constants, which add in quadrature to ±0.1 cm⁻¹.

The error bars are numerical, and rounded up. They leave out the functional's own error, which is usually the larger, and all effects of temperature.

### Against the learned potential

The search for structures calculated the same modes in its learned interatomic potential, which is neither PET-MAD nor PET-OMat, and returned the frequencies in the last column.

| Place | DFT (cm⁻¹) | Potential (cm⁻¹) |
| --- | --- | --- |
| 1 | 33 | 32 |
| 2 | 44 | 45 |
| 3 | 56 | 56 |
| 4 | 62 | 62 |
| 5 | 68 | 70 |
| 6 | 74 | 74 |
| 7 | 78 | 80 |
| 8 | 82 | 82 |
| 9 | 88 | 87 |
| 10 | 89 | 91 |
| 11 | 99 | 101 |
| 12 | 101 | 103 |
| 13 | 106 | 106 |
| 14 | 108 | 111 |
| 15 | 115 | 119 |
| 16 | 121 | 123 |
| 17 | 122 | 125 |
| 18 | 133 | 135 |
| 19 | 146 | 149 |
| 20 | 150 | 153 |
| 21 | 169 | 169 |
| 22 | 172 | 177 |
| 23 | 190 | 194 |
| 24 | 193 | 198 |
| 25 | 198 | 202 |
| 26 | 224 | 233 |
| 27 | 235 | 249 |
| 28 | 266 | 277 |
| 29 | 274 | 285 |
| 30 | 281 | 293 |
| 31 | 304 | 321 |
| 32 | 307 | 322 |
| 33 | 319 | 335 |
| 34 | 320 | 337 |
| 35 | 325 | 341 |
| 36 | 339 | 354 |
| 37 | 349 | 359 |
| 38 | 350 | 368 |
| 39 | 357 | 372 |

Paired in order of frequency, the learned potential's 39 optical modes differ from DFT's by 9 cm⁻¹ in root mean square, and by 18 at most. Above 100 cm⁻¹ the potential is 3.1% higher at the median. Its lowest is 32 cm⁻¹ and its highest 372. Each method is on its own relaxed cell.

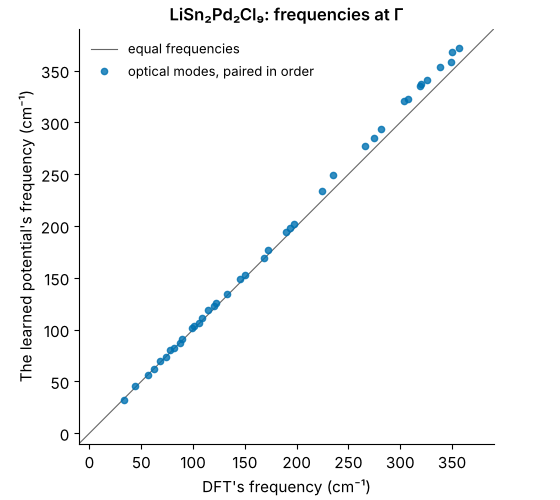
The optical frequencies at Γ of polymorph S1 of LiSn2Pd2Cl9, in the learned potential against DFT, paired in order of frequency and not by symmetry. An imaginary frequency is drawn as negative.

```
Our DFT code, r²SCAN+rVV10, a relaxation of the cell and the atoms: 14 atoms (P1 at rest), 5×5×3 k-points, 500 eV, 6 s on one NVIDIA H100 GPU
Our DFT code, r²SCAN+rVV10, the forces and stress at rest: 14 atoms (P1 at rest), 5×5×3 k-points, 500 eV, 3 s on one NVIDIA H100 GPU
Our DFT code, r²SCAN+rVV10, the forces of a displaced cell: 14 atoms (P1 at rest), 5×5×3 k-points, 500 eV, 3 s (median of 84 runs) on one NVIDIA H100 GPU
Our DFT code, r²SCAN+rVV10, the forces of a frozen mode: 14 atoms (P1 at rest), 5×5×3 k-points, 500 eV, 3 s (median of 4 runs) on one NVIDIA H100 GPU
Our DFT code, r²SCAN+rVV10, the forces of a frozen mode: 14 atoms (P1 at rest), 8×7×5 k-points, 500 eV, 4 s (median of 4 runs) on one NVIDIA H100 GPU
Our DFT code, r²SCAN+rVV10, the forces of a frozen mode: 14 atoms (P1 at rest), 5×5×3 k-points, 650 eV, 4 s (median of 4 runs) on one NVIDIA H100 GPU
```

### Limits

Only Γ was calculated, so these modes say nothing of distortions that enlarge the cell. They are harmonic, at 0 K.

## The vibrations under pressure: polymorph S1 of LiSn2Pd2Cl9

The modes are from r²SCAN+rVV10, in our DFT code.

Pressure shortens bonds and usually raises their frequencies, and a mode that falls instead may point to a coming distortion. The elastic constants and the atoms' shifts under strain, from strained cells, gave the cell and the atoms for a small pressure of each sign. Each of those cells then had its force constants calculated as the relaxed one had, by displacements of 0.015 Å in r²SCAN+rVV10, in our DFT code.

### The squeezed cell

Its vectors, as rows in Å, are:

```
 6.2658  -0.0084  -0.0055
 1.8964   6.3026  -0.0010
 2.9951   0.9543   9.2000
```

It returned this stress in GPa, positive in tension:

```
-0.1425   0.0002  -0.0006
 0.0002  -0.1418   0.0010
-0.0006   0.0010  -0.1429
```

So its pressure is +0.1418 GPa from the relaxed cell's 0.0006, at a volume -1.20% from it. The largest force left on an atom is 3.6 meV/Å. Its displaced cells returned these forces in eV/Å, with the shifts in Å:

```
at rest
Li1 0.00044 0.00069 -0.00004
Cl1 0.00100 0.00042 -0.00048
Cl2 -0.00071 -0.00054 -0.00027
Cl3 0.00039 0.00092 -0.00127
Cl4 -0.00087 -0.00006 -0.00099
Cl5 0.00132 -0.00055 0.00019
Cl6 0.00033 -0.00032 0.00083
Cl7 -0.00117 0.00070 -0.00014
Cl8 -0.00093 0.00080 -0.00007
Cl9 -0.00164 -0.00001 0.00012
Pd1 -0.00065 0.00005 -0.00083
Pd2 0.00141 -0.00025 0.00028
Sn1 0.00182 -0.00149 0.00269
Sn2 -0.00074 -0.00037 -0.00002

Li1 moved by 0.01500 -0.00002 -0.00001
Li1 -0.03518 -0.00740 0.00692
Cl1 0.02079 -0.00019 -0.00200
Cl2 0.01295 0.00124 -0.00416
Cl3 0.00048 0.00209 -0.00073
Cl4 0.00286 -0.00298 0.00167
Cl5 0.00150 -0.00078 0.00030
Cl6 0.00173 -0.00065 -0.00018
Cl7 0.00546 0.00248 0.00721
Cl8 -0.00063 0.00095 -0.00005
Cl9 0.00307 -0.00169 0.00000
Pd1 0.00000 -0.00062 -0.00075
Pd2 -0.00054 -0.00114 0.00005
Sn1 -0.00635 0.01095 -0.00335
Sn2 -0.00616 -0.00227 -0.00494

Li1 moved by -0.01500 0.00002 0.00001
Li1 0.03699 0.00916 -0.00715
Cl1 -0.02026 0.00063 0.00156
Cl2 -0.01387 -0.00231 0.00304
Cl3 0.00030 -0.00024 -0.00181
Cl4 -0.00457 0.00290 -0.00364
Cl5 0.00114 -0.00031 0.00009
Cl6 -0.00108 0.00000 0.00184
Cl7 -0.00782 -0.00097 -0.00729
Cl8 -0.00124 0.00065 -0.00010
Cl9 -0.00638 0.00165 0.00023
Pd1 -0.00129 0.00073 -0.00091
Pd2 0.00337 0.00064 0.00050
Sn1 0.01004 -0.01406 0.00872
Sn2 0.00465 0.00152 0.00492

Li1 moved by 0.00432 0.01436 0.00000
Li1 -0.01765 -0.02023 -0.00216
Cl1 0.00984 0.00051 -0.00168
Cl2 0.00367 0.00033 -0.00124
Cl3 0.00077 0.00147 -0.00144
Cl4 -0.00443 0.00203 -0.00611
Cl5 0.00140 -0.00072 0.00008
Cl6 0.00053 -0.00003 0.00016
Cl7 0.00368 0.00325 0.00609
Cl8 -0.00081 0.00087 0.00010
Cl9 -0.00568 -0.00184 0.00233
Pd1 -0.00164 -0.00068 -0.00081
Pd2 -0.00042 -0.00111 0.00071
Sn1 0.01319 0.01738 0.00360
Sn2 -0.00247 -0.00124 0.00038

Li1 moved by -0.00432 -0.01436 0.00000
Li1 0.01904 0.02141 0.00163
Cl1 -0.00817 0.00029 0.00085
Cl2 -0.00517 -0.00146 0.00072
Cl3 0.00001 0.00037 -0.00110
Cl4 0.00252 -0.00160 0.00400
Cl5 0.00123 -0.00037 0.00030
Cl6 0.00012 -0.00062 0.00149
Cl7 -0.00595 -0.00183 -0.00617
Cl8 -0.00105 0.00072 -0.00024
Cl9 0.00248 0.00150 -0.00206
Pd1 0.00036 0.00078 -0.00085
Pd2 0.00323 0.00061 -0.00018
Sn1 -0.00966 -0.02036 0.00197
Sn2 0.00100 0.00055 -0.00037

Li1 moved by 0.00462 0.00147 0.01419
Li1 -0.00543 -0.00797 -0.03081
Cl1 0.00317 0.00066 0.00123
Cl2 -0.00486 -0.00111 0.00059
Cl3 0.00104 0.00083 -0.00326
Cl4 0.00238 -0.00207 0.00444
Cl5 0.00115 -0.00062 0.00062
Cl6 0.00136 -0.00095 -0.00277
Cl7 0.01134 0.00392 0.01640
Cl8 -0.00134 0.00050 0.00016
Cl9 -0.00033 -0.00013 0.00192
Pd1 -0.00037 -0.00045 0.00020
Pd2 -0.00166 -0.00108 0.00325
Sn1 -0.00349 0.00573 -0.00252
Sn2 -0.00297 0.00273 0.01054

Li1 moved by -0.00462 -0.00147 -0.01419
Li1 0.00523 0.00867 0.02939
Cl1 -0.00103 0.00019 -0.00217
Cl2 0.00359 0.00002 -0.00128
Cl3 -0.00027 0.00103 0.00073
Cl4 -0.00409 0.00195 -0.00637
Cl5 0.00149 -0.00047 -0.00023
Cl6 -0.00072 0.00030 0.00449
Cl7 -0.01297 -0.00192 -0.01523
Cl8 -0.00051 0.00110 -0.00030
Cl9 -0.00298 0.00011 -0.00167
Pd1 -0.00092 0.00054 -0.00186
Pd2 0.00446 0.00058 -0.00269
Sn1 0.00712 -0.00862 0.00779
Sn2 0.00161 -0.00349 -0.01060

Cl1 moved by 0.01500 -0.00002 -0.00001
Li1 0.02169 0.00415 -0.00509
Cl1 -0.05746 0.02935 -0.00904
Cl2 0.00269 -0.00058 0.00381
Cl3 0.00044 0.00141 -0.00081
Cl4 -0.00150 0.00445 -0.00031
Cl5 0.00150 -0.00003 0.00050
Cl6 0.00084 -0.00021 0.00080
Cl7 0.00512 0.00151 0.00058
Cl8 -0.00104 0.00076 -0.00026
Cl9 0.01058 -0.01089 0.00027
Pd1 -0.00308 -0.00183 -0.00161
Pd2 0.00154 -0.00010 0.00195
Sn1 0.01939 -0.02663 0.00922
Sn2 -0.00073 -0.00136 -0.00001

Cl1 moved by -0.01500 0.00002 0.00001
Li1 -0.01936 -0.00233 0.00451
Cl1 0.05810 -0.02862 0.00864
Cl2 -0.00420 -0.00049 -0.00452
Cl3 0.00035 0.00041 -0.00175
Cl4 -0.00023 -0.00452 -0.00167
Cl5 0.00114 -0.00108 -0.00011
Cl6 -0.00021 -0.00043 0.00085
Cl7 -0.00748 0.00006 -0.00078
Cl8 -0.00083 0.00083 0.00012
Cl9 -0.01363 0.01059 -0.00007
Pd1 0.00176 0.00200 -0.00007
Pd2 0.00129 -0.00037 -0.00139
Sn1 -0.01595 0.02329 -0.00378
Sn2 -0.00075 0.00067 0.00001

Cl1 moved by 0.00432 0.01436 0.00000
Li1 0.00615 0.00189 -0.00114
Cl1 0.01092 -0.09076 0.02079
Cl2 -0.00073 -0.00196 -0.00156
Cl3 0.00154 -0.00247 -0.00396
Cl4 0.00264 0.02029 0.00144
Cl5 0.00229 0.00174 0.00237
Cl6 0.00001 -0.00031 0.00029
Cl7 0.00192 0.00875 0.00163
Cl8 -0.00222 0.00054 0.00037
Cl9 -0.00535 0.00083 -0.00005
Pd1 -0.00409 0.00466 -0.00236
Pd2 -0.00071 -0.00103 -0.00199
Sn1 -0.01308 0.05439 -0.01794
Sn2 0.00072 0.00346 0.00213

Cl1 moved by -0.00432 -0.01436 0.00000
Li1 -0.00488 -0.00043 0.00093
Cl1 -0.01114 0.09567 -0.02288
Cl2 -0.00065 0.00090 0.00108
Cl3 -0.00077 0.00434 0.00145
Cl4 -0.00429 -0.02064 -0.00366
Cl5 0.00035 -0.00280 -0.00196
Cl6 0.00065 -0.00034 0.00136
Cl7 -0.00417 -0.00732 -0.00189
Cl8 0.00037 0.00107 -0.00051
Cl9 0.00204 -0.00077 0.00027
Pd1 0.00286 -0.00457 0.00079
Pd2 0.00352 0.00053 0.00253
Sn1 0.01831 -0.06143 0.02467
Sn2 -0.00221 -0.00422 -0.00218

Cl1 moved by 0.00462 0.00147 0.01419
Li1 0.00497 0.00095 0.00083
Cl1 -0.02213 0.02300 -0.02828
Cl2 0.00382 -0.00028 0.00814
Cl3 -0.00019 0.00197 0.00020
Cl4 -0.00184 0.00708 -0.00129
Cl5 0.00053 0.00104 0.00045
Cl6 0.00028 -0.00013 0.00251
Cl7 0.00285 0.00129 -0.00083
Cl8 0.00090 0.00060 0.00029
Cl9 -0.00121 -0.00080 -0.00276
Pd1 -0.00114 -0.00562 0.00132
Pd2 -0.00019 -0.00026 0.00330
Sn1 0.01235 -0.02667 0.02052
Sn2 0.00099 -0.00219 -0.00438

Cl1 moved by -0.00462 -0.00147 -0.01419
Li1 -0.00423 0.00041 -0.00093
Cl1 0.02450 -0.02212 0.02753
Cl2 -0.00545 -0.00074 -0.00885
Cl3 0.00098 -0.00013 -0.00275
Cl4 0.00012 -0.00724 -0.00067
Cl5 0.00209 -0.00208 -0.00004
Cl6 0.00036 -0.00051 -0.00087
Cl7 -0.00509 0.00019 0.00052
Cl8 -0.00272 0.00098 -0.00038
Cl9 -0.00215 0.00084 0.00297
Pd1 -0.00020 0.00565 -0.00291
Pd2 0.00302 -0.00021 -0.00259
Sn1 -0.00877 0.02348 -0.01540
Sn2 -0.00247 0.00150 0.00439

Cl2 moved by 0.01500 -0.00002 -0.00001
Li1 0.01360 0.00127 -0.00861
Cl1 0.00449 -0.00067 0.00347
Cl2 -0.06592 -0.02144 -0.04876
Cl3 0.00070 0.00497 0.00079
Cl4 0.00024 -0.00247 -0.00269
Cl5 0.00106 -0.00036 0.00006
Cl6 0.01342 -0.00158 0.00756
Cl7 -0.00108 0.00114 0.00047
Cl8 -0.00083 0.00045 -0.00008
Cl9 -0.00121 0.00233 -0.00203
Pd1 -0.00065 0.00053 -0.00067
Pd2 0.00125 -0.00008 -0.00174
Sn1 0.00245 -0.00174 0.00294
Sn2 0.03246 0.01766 0.04927

Cl2 moved by -0.01500 0.00002 0.00001
Li1 -0.01321 0.00011 0.00917
Cl1 -0.00240 0.00148 -0.00429
Cl2 0.06493 0.02086 0.04908
Cl3 0.00009 -0.00316 -0.00334
Cl4 -0.00199 0.00239 0.00075
Cl5 0.00158 -0.00073 0.00031
Cl6 -0.01290 0.00096 -0.00618
Cl7 -0.00127 0.00025 -0.00077
Cl8 -0.00103 0.00114 -0.00008
Cl9 -0.00205 -0.00234 0.00227
Pd1 -0.00063 -0.00044 -0.00098
Pd2 0.00161 -0.00041 0.00233
Sn1 0.00119 -0.00122 0.00243
Sn2 -0.03392 -0.01889 -0.05069

Cl2 moved by 0.00432 0.01436 0.00000
Li1 0.00603 0.00129 -0.00377
Cl1 0.00194 -0.00132 0.00103
Cl2 -0.03964 -0.03609 -0.04772
Cl3 0.00419 0.01224 0.00346
Cl4 -0.00270 0.00231 0.00114
Cl5 0.00112 -0.00060 0.00038
Cl6 0.00319 -0.00279 0.00175
Cl7 -0.00170 0.00138 0.00109
Cl8 -0.00088 0.00057 -0.00052
Cl9 0.00099 0.00354 -0.00359
Pd1 0.00010 -0.00001 -0.00090
Pd2 0.00320 -0.00137 0.00034
Sn1 0.00005 -0.00104 0.00012
Sn2 0.02409 0.02189 0.04718

Cl2 moved by -0.00432 -0.01436 0.00000
Li1 -0.00509 0.00019 0.00368
Cl1 0.00004 0.00214 -0.00200
Cl2 0.03872 0.03483 0.04845
Cl3 -0.00350 -0.01047 -0.00620
Cl4 0.00093 -0.00241 -0.00310
Cl5 0.00152 -0.00049 -0.00001
Cl6 -0.00249 0.00215 -0.00007
Cl7 -0.00066 0.00001 -0.00137
Cl8 -0.00098 0.00103 0.00037
Cl9 -0.00432 -0.00366 0.00395
Pd1 -0.00141 0.00011 -0.00072
Pd2 -0.00035 0.00091 0.00024
Sn1 0.00358 -0.00194 0.00526
Sn2 -0.02600 -0.02239 -0.04848

Cl2 moved by 0.00462 0.00147 0.01419
Li1 0.00127 0.00097 -0.00075
Cl1 0.00611 -0.00259 0.00833
Cl2 -0.06718 -0.04191 -0.13989
Cl3 0.00165 0.00556 0.00056
Cl4 -0.00234 0.00262 0.00228
Cl5 0.00191 -0.00067 -0.00085
Cl6 0.00710 -0.00150 0.00402
Cl7 -0.00474 0.00020 0.00543
Cl8 -0.00097 0.00154 -0.00135
Cl9 -0.00583 -0.00369 0.00450
Pd1 -0.00078 0.00000 0.00015
Pd2 0.00744 0.00158 0.00328
Sn1 0.00435 -0.00029 -0.00610
Sn2 0.05199 0.03818 0.12039

Cl2 moved by -0.00462 -0.00147 -0.01419
Li1 -0.00054 0.00043 0.00089
Cl1 -0.00391 0.00335 -0.00909
Cl2 0.07034 0.04437 0.14730
Cl3 -0.00093 -0.00386 -0.00307
Cl4 0.00059 -0.00277 -0.00431
Cl5 0.00070 -0.00042 0.00124
Cl6 -0.00672 0.00089 -0.00241
Cl7 0.00240 0.00124 -0.00568
Cl8 -0.00088 0.00004 0.00121
Cl9 0.00253 0.00367 -0.00429
Pd1 -0.00051 0.00012 -0.00181
Pd2 -0.00463 -0.00214 -0.00289
Sn1 -0.00067 -0.00272 0.01152
Sn2 -0.05778 -0.04222 -0.12860

Cl3 moved by 0.01500 -0.00002 -0.00001
Li1 0.00053 0.00106 0.00058
Cl1 0.00105 0.00162 -0.00123
Cl2 -0.00042 0.00336 0.00058
Cl3 -0.02976 -0.02556 0.02167
Cl4 -0.00058 -0.00017 -0.00258
Cl5 -0.00087 -0.00015 0.00274
Cl6 0.00136 -0.00700 0.00184
Cl7 -0.00006 -0.00043 -0.00045
Cl8 0.00459 0.00199 -0.00452
Cl9 -0.00117 0.00008 -0.00074
Pd1 0.01143 0.00027 -0.01091
Pd2 0.00057 0.00255 -0.00077
Sn1 0.00034 -0.00229 0.00165
Sn2 0.01299 0.02468 -0.00785

Cl3 moved by -0.01500 0.00002 0.00001
Li1 0.00035 0.00031 -0.00067
Cl1 0.00096 -0.00078 0.00029
Cl2 -0.00103 -0.00444 -0.00113
Cl3 0.03078 0.02763 -0.02385
Cl4 -0.00117 0.00005 0.00063
Cl5 0.00349 -0.00097 -0.00234
Cl6 -0.00072 0.00640 -0.00018
Cl7 -0.00229 0.00186 0.00018
Cl8 -0.00633 -0.00037 0.00414
Cl9 -0.00213 -0.00010 0.00098
Pd1 -0.01260 -0.00017 0.00908
Pd2 0.00226 -0.00306 0.00127
Sn1 0.00328 -0.00069 0.00367
Sn2 -0.01485 -0.02566 0.00792

Cl3 moved by 0.00432 0.01436 0.00000
Li1 0.00159 0.00101 -0.00035
Cl1 0.00149 -0.00279 0.00058
Cl2 0.00332 0.01079 0.00252
Cl3 -0.03469 -0.13174 0.03335
Cl4 -0.00102 0.00047 -0.00136
Cl5 0.00181 0.00150 0.00260
Cl6 -0.00317 0.00542 -0.00022
Cl7 0.00092 0.00336 -0.00388
Cl8 -0.00079 0.00039 -0.00217
Cl9 -0.00262 -0.00017 0.00123
Pd1 0.00654 0.00576 -0.00759
Pd2 -0.00099 0.00711 0.00242
Sn1 0.00125 -0.00483 0.00418
Sn2 0.02636 0.10372 -0.03129

Cl3 moved by -0.00432 -0.01436 0.00000
Li1 -0.00069 0.00037 0.00026
Cl1 0.00051 0.00362 -0.00153
Cl2 -0.00468 -0.01184 -0.00286
Cl3 0.03402 0.12571 -0.03364
Cl4 -0.00072 -0.00058 -0.00060
Cl5 0.00088 -0.00259 -0.00231
Cl6 0.00373 -0.00593 0.00185
Cl7 -0.00323 -0.00189 0.00357
Cl8 -0.00102 0.00116 0.00204
Cl9 -0.00067 0.00015 -0.00099
Pd1 -0.00792 -0.00586 0.00596
Pd2 0.00380 -0.00750 -0.00192
Sn1 0.00238 0.00186 0.00120
Sn2 -0.02638 -0.09669 0.02897

Cl3 moved by 0.00462 0.00147 0.01419
Li1 0.00109 0.00050 -0.00203
Cl1 0.00150 -0.00237 0.00105
Cl2 0.00177 0.00595 0.00100
Cl3 0.00956 0.00741 -0.05609
Cl4 -0.00090 0.00077 0.00195
Cl5 0.00390 0.00302 0.00388
Cl6 -0.00041 0.00014 -0.00052
Cl7 -0.00185 0.00574 0.00026
Cl8 -0.00155 -0.00083 -0.00146
Cl9 -0.00417 -0.00018 0.00643
Pd1 -0.00488 0.00480 0.03118
Pd2 0.00019 -0.00249 0.00024
Sn1 -0.00004 -0.00030 0.00146
Sn2 -0.00421 -0.02214 0.01266

Cl3 moved by -0.00462 -0.00147 -0.01419
Li1 -0.00021 0.00087 0.00194
Cl1 0.00049 0.00324 -0.00199
Cl2 -0.00315 -0.00692 -0.00152
Cl3 -0.00958 -0.00448 0.05489
Cl4 -0.00084 -0.00089 -0.00392
Cl5 -0.00129 -0.00421 -0.00362
Cl6 0.00108 -0.00082 0.00217
Cl7 -0.00049 -0.00441 -0.00051
Cl8 -0.00036 0.00244 0.00138
Cl9 0.00092 0.00019 -0.00603
Pd1 0.00430 -0.00518 -0.03458
Pd2 0.00267 0.00198 0.00028
Sn1 0.00380 -0.00270 0.00371
Sn2 0.00266 0.02090 -0.01220

Cl4 moved by 0.01500 -0.00002 -0.00001
Li1 0.00413 -0.00409 0.00267
Cl1 0.00035 0.00417 -0.00172
Cl2 0.00041 -0.00279 -0.00197
Cl3 0.00069 0.00068 -0.00139
Cl4 -0.05874 -0.02154 -0.06089
Cl5 0.00171 -0.00025 -0.00153
Cl6 -0.00018 0.00073 0.00219
Cl7 0.00029 -0.00339 0.00733
Cl8 -0.00087 0.00094 0.00015
Cl9 0.01253 0.00413 0.00207
Pd1 -0.00014 0.00065 -0.00246
Pd2 0.00240 -0.00064 0.00042
Sn1 0.03688 0.02246 0.05585
Sn2 0.00054 -0.00106 -0.00072

Cl4 moved by -0.01500 0.00002 0.00001
Li1 -0.00329 0.00539 -0.00273
Cl1 0.00163 -0.00338 0.00075
Cl2 -0.00182 0.00168 0.00140
Cl3 0.00011 0.00117 -0.00118
Cl4 0.05697 0.02060 0.05718
Cl5 0.00092 -0.00085 0.00193
Cl6 0.00087 -0.00139 -0.00054
Cl7 -0.00266 0.00472 -0.00754
Cl8 -0.00099 0.00066 -0.00029
Cl9 -0.01578 -0.00394 -0.00167
Pd1 -0.00117 -0.00057 0.00080
Pd2 0.00043 0.00014 0.00014
Sn1 -0.03317 -0.02456 -0.04892
Sn2 -0.00205 0.00033 0.00067

Cl4 moved by 0.00432 0.01436 0.00000
Li1 -0.00122 0.00172 -0.00059
Cl1 0.00514 0.02078 0.00314
Cl2 -0.00269 0.00187 0.00239
Cl3 0.00037 0.00140 -0.00049
Cl4 -0.03855 -0.06311 -0.06003
Cl5 0.00183 -0.00016 -0.00084
Cl6 0.00028 0.00082 0.00238
Cl7 -0.00468 0.00268 -0.00571
Cl8 -0.00050 0.00092 0.00030
Cl9 0.00498 0.00278 0.00299
Pd1 0.00087 0.00043 -0.00239
Pd2 0.00030 -0.00086 0.00096
Sn1 0.03436 0.03242 0.06019
Sn2 -0.00050 -0.00169 -0.00230

Cl4 moved by -0.00432 -0.01436 0.00000
Li1 0.00227 -0.00088 0.00065
Cl1 -0.00315 -0.01973 -0.00385
Cl2 0.00130 -0.00296 -0.00296
Cl3 0.00041 0.00044 -0.00206
Cl4 0.03540 0.06291 0.05539
Cl5 0.00080 -0.00095 0.00123
Cl6 0.00038 -0.00151 -0.00078
Cl7 0.00234 -0.00124 0.00538
Cl8 -0.00135 0.00067 -0.00044
Cl9 -0.00812 -0.00280 -0.00273
Pd1 -0.00216 -0.00035 0.00075
Pd2 0.00251 0.00037 -0.00042
Sn1 -0.02964 -0.03497 -0.05245
Sn2 -0.00101 0.00099 0.00229

Cl4 moved by 0.00462 0.00147 0.01419
Li1 0.00381 -0.00631 0.00581
Cl1 0.00190 0.00595 -0.00126
Cl2 -0.00223 0.00169 0.00312
Cl3 -0.00105 0.00100 0.00221
Cl4 -0.07920 -0.05472 -0.13687
Cl5 0.00191 0.00055 0.00026
Cl6 -0.00026 0.00178 0.00426
Cl7 0.00429 -0.00565 0.00926
Cl8 -0.00032 0.00115 0.00022
Cl9 0.00363 0.00317 0.00019
Pd1 0.00298 0.00150 -0.00394
Pd2 0.00195 -0.00068 0.00050
Sn1 0.06249 0.05239 0.12243
Sn2 0.00009 -0.00182 -0.00618

Cl4 moved by -0.00462 -0.00147 -0.01419
Li1 -0.00291 0.00756 -0.00594
Cl1 0.00011 -0.00497 0.00023
Cl2 0.00080 -0.00273 -0.00361
Cl3 0.00182 0.00087 -0.00474
Cl4 0.07278 0.05046 0.12780
Cl5 0.00071 -0.00164 0.00017
Cl6 0.00091 -0.00250 -0.00269
Cl7 -0.00645 0.00679 -0.00934
Cl8 -0.00156 0.00045 -0.00036
Cl9 -0.00677 -0.00316 -0.00001
Pd1 -0.00418 -0.00136 0.00232
Pd2 0.00089 0.00019 0.00007
Sn1 -0.05451 -0.05103 -0.11006
Sn2 -0.00163 0.00107 0.00614

Cl5 moved by 0.01500 -0.00002 -0.00001
Li1 0.00063 0.00072 -0.00029
Cl1 0.00118 0.00135 -0.00143
Cl2 -0.00098 -0.00067 0.00048
Cl3 -0.00185 0.00205 0.00211
Cl4 -0.00047 0.00037 -0.00050
Cl5 -0.13605 -0.00399 -0.03211
Cl6 0.00047 0.00140 0.00050
Cl7 0.00338 -0.00236 -0.00055
Cl8 0.00797 0.00021 0.00566
Cl9 0.00127 -0.00211 0.00306
Pd1 0.08165 0.04409 0.01441
Pd2 0.03905 -0.03917 0.00653
Sn1 0.00647 0.00090 -0.00079
Sn2 -0.00272 -0.00280 0.00292

Cl5 moved by -0.01500 0.00002 0.00001
Li1 0.00027 0.00065 0.00020
Cl1 0.00081 -0.00055 0.00054
Cl2 -0.00045 -0.00040 -0.00099
Cl3 0.00251 -0.00022 -0.00454
Cl4 -0.00126 -0.00047 -0.00143
Cl5 0.13365 0.00088 0.03082
Cl6 0.00011 -0.00208 0.00125
Cl7 -0.00571 0.00367 0.00018
Cl8 -0.00967 0.00160 -0.00566
Cl9 -0.00462 0.00213 -0.00288
Pd1 -0.07883 -0.04105 -0.01451
Pd2 -0.03542 0.03741 -0.00578
Sn1 -0.00256 -0.00387 0.00586
Sn2 0.00115 0.00230 -0.00304

Cl5 moved by 0.00432 0.01436 0.00000
Li1 0.00027 0.00059 -0.00010
Cl1 0.00156 0.00280 0.00041
Cl2 -0.00061 -0.00068 -0.00023
Cl3 0.00014 0.00318 0.00308
Cl4 -0.00047 0.00037 0.00013
Cl5 -0.04337 -0.13660 0.00054
Cl6 -0.00065 0.00064 0.00087
Cl7 -0.00084 -0.00282 0.00150
Cl8 -0.00341 0.01205 0.00364
Cl9 -0.00313 0.00033 -0.00198
Pd1 0.06902 0.04901 0.01547
Pd2 -0.02131 0.07043 -0.02013
Sn1 0.00306 -0.00032 0.00000
Sn2 -0.00026 0.00102 -0.00321

Cl5 moved by -0.00432 -0.01436 0.00000
Li1 0.00061 0.00079 0.00002
Cl1 0.00044 -0.00199 -0.00141
Cl2 -0.00081 -0.00039 -0.00031
Cl3 0.00060 -0.00131 -0.00551
Cl4 -0.00127 -0.00049 -0.00211
Cl5 0.03932 0.13685 -0.00279
Cl6 0.00131 -0.00131 0.00080
Cl7 -0.00153 0.00425 -0.00188
Cl8 0.00208 -0.01068 -0.00357
Cl9 -0.00017 -0.00038 0.00223
Pd1 -0.06632 -0.04688 -0.01568
Pd2 0.02631 -0.07403 0.02163
Sn1 0.00065 -0.00267 0.00525
Sn2 -0.00124 -0.00177 0.00334

Cl5 moved by 0.00462 0.00147 0.01419
Li1 0.00057 0.00055 0.00030
Cl1 0.00141 0.00295 -0.00071
Cl2 -0.00089 -0.00036 -0.00110
Cl3 0.00220 0.00323 0.00296
Cl4 -0.00233 -0.00043 -0.00017
Cl5 -0.07114 -0.00537 -0.04659
Cl6 0.00095 -0.00075 0.00091
Cl7 -0.00018 0.00137 -0.00083
Cl8 0.00434 -0.00214 -0.00533
Cl9 0.00098 -0.00263 0.00447
Pd1 0.04689 0.03093 0.02387
Pd2 0.01380 -0.02314 0.01738
Sn1 0.00413 -0.00107 0.00088
Sn2 -0.00073 -0.00315 0.00396

Cl5 moved by -0.00462 -0.00147 -0.01419
Li1 0.00031 0.00084 -0.00037
Cl1 0.00061 -0.00217 -0.00022
Cl2 -0.00053 -0.00071 0.00054
Cl3 -0.00136 -0.00127 -0.00535
Cl4 0.00065 0.00031 -0.00192
Cl5 0.07203 0.00290 0.04712
Cl6 -0.00030 0.00010 0.00074
Cl7 -0.00223 0.00003 0.00058
Cl8 -0.00610 0.00367 0.00506
Cl9 -0.00439 0.00273 -0.00439
Pd1 -0.04626 -0.02954 -0.02510
Pd2 -0.01098 0.02275 -0.01719
Sn1 -0.00067 -0.00204 0.00445
Sn2 -0.00076 0.00240 -0.00394

Cl6 moved by 0.01500 -0.00002 -0.00001
Li1 0.00187 0.00048 0.00065
Cl1 0.00153 -0.00007 -0.00065
Cl2 0.01251 -0.00154 0.00301
Cl3 0.00142 -0.00303 -0.00198
Cl4 -0.00141 0.00003 -0.00147
Cl5 0.00150 -0.00161 0.00089
Cl6 -0.15855 0.06467 0.01698
Cl7 0.00053 0.00242 -0.00141
Cl8 0.00218 0.00185 0.00104
Cl9 -0.00208 0.00014 -0.00007
Pd1 -0.00245 0.00172 -0.00091
Pd2 0.00116 -0.00461 0.00428
Sn1 0.00304 -0.00206 0.00387
Sn2 0.13877 -0.05840 -0.02424

Cl6 moved by -0.01500 0.00002 0.00001
Li1 -0.00095 0.00089 -0.00068
Cl1 0.00048 0.00091 -0.00032
Cl2 -0.01381 0.00043 -0.00324
Cl3 -0.00066 0.00482 -0.00053
Cl4 -0.00035 -0.00017 -0.00054
Cl5 0.00114 0.00054 -0.00054
Cl6 0.15054 -0.06036 -0.01411
Cl7 -0.00282 -0.00100 0.00108
Cl8 -0.00404 -0.00032 -0.00121
Cl9 -0.00121 -0.00016 0.00030
Pd1 0.00118 -0.00165 -0.00074
Pd2 0.00173 0.00405 -0.00372
Sn1 0.00063 -0.00092 0.00155
Sn2 -0.13187 0.05294 0.02272

Cl6 moved by 0.00432 0.01436 0.00000
Li1 0.00053 0.00102 -0.00042
Cl1 0.00125 0.00027 -0.00036
Cl2 0.00184 -0.00293 0.00003
Cl3 -0.00567 0.00734 0.00031
Cl4 0.00001 0.00084 0.00064
Cl5 0.00305 -0.00038 -0.00063
Cl6 0.01587 -0.02486 -0.00516
Cl7 -0.00129 0.00082 0.00079
Cl8 0.00149 0.00514 0.00101
Cl9 -0.00167 -0.00003 0.00022
Pd1 -0.00107 -0.00035 -0.00203
Pd2 0.00223 -0.00162 -0.00080
Sn1 0.00082 -0.00172 0.00212
Sn2 -0.01739 0.01647 0.00427

Cl6 moved by -0.00432 -0.01436 0.00000
Li1 0.00034 0.00036 0.00034
Cl1 0.00074 0.00059 -0.00059
Cl2 -0.00331 0.00185 -0.00058
Cl3 0.00655 -0.00561 -0.00284
Cl4 -0.00172 -0.00094 -0.00258
Cl5 -0.00039 -0.00070 0.00099
Cl6 -0.01466 0.02381 0.00678
Cl7 -0.00106 0.00056 -0.00105
Cl8 -0.00345 -0.00356 -0.00124
Cl9 -0.00162 0.00001 0.00002
Pd1 -0.00020 0.00043 0.00038
Pd2 0.00058 0.00115 0.00129
Sn1 0.00281 -0.00126 0.00326
Sn2 0.01537 -0.01669 -0.00417

Cl6 moved by 0.00462 0.00147 0.01419
Li1 -0.00012 0.00030 -0.00319
Cl1 0.00115 -0.00025 0.00126
Cl2 0.00983 -0.00212 0.00188
Cl3 0.00099 -0.00079 -0.00283
Cl4 0.00039 0.00127 0.00202
Cl5 0.00119 -0.00067 0.00049
Cl6 -0.02613 0.00409 -0.01283
Cl7 -0.00075 0.00038 0.00481
Cl8 0.00100 0.00270 0.00104
Cl9 -0.00181 -0.00031 0.00068
Pd1 -0.00116 -0.00010 0.00000
Pd2 0.00061 -0.00057 -0.00063
Sn1 0.00102 0.00039 -0.00020
Sn2 0.01379 -0.00431 0.00751

Cl6 moved by -0.00462 -0.00147 -0.01419
Li1 0.00100 0.00108 0.00308
Cl1 0.00085 0.00110 -0.00218
Cl2 -0.01103 0.00103 -0.00235
Cl3 -0.00023 0.00268 0.00029
Cl4 -0.00209 -0.00132 -0.00391
Cl5 0.00145 -0.00039 -0.00012
Cl6 0.02740 -0.00504 0.01457
Cl7 -0.00163 0.00100 -0.00523
Cl8 -0.00291 -0.00117 -0.00120
Cl9 -0.00148 0.00029 -0.00044
Pd1 -0.00012 0.00019 -0.00166
Pd2 0.00217 0.00011 0.00111
Sn1 0.00262 -0.00337 0.00556
Sn2 -0.01599 0.00384 -0.00753

Cl7 moved by 0.01500 -0.00002 -0.00001
Li1 0.00710 0.00365 0.01019
Cl1 0.00731 0.00161 0.00150
Cl2 -0.00063 -0.00110 -0.00399
Cl3 0.00150 0.00273 -0.00256
Cl4 0.00063 -0.00416 0.00459
Cl5 0.00585 -0.00151 -0.00005
Cl6 0.00199 -0.00095 0.00082
Cl7 -0.06378 0.00951 0.00999
Cl8 -0.00288 0.00398 -0.00085
Cl9 -0.00110 0.00492 -0.00182
Pd1 -0.00273 -0.00491 -0.00214
Pd2 0.03213 -0.00047 -0.01791
Sn1 0.01326 -0.01459 0.00545
Sn2 0.00136 0.00128 -0.00322

Cl7 moved by -0.01500 0.00002 0.00001
Li1 -0.00619 -0.00239 -0.01049
Cl1 -0.00529 -0.00093 -0.00253
Cl2 -0.00080 0.00004 0.00350
Cl3 -0.00073 -0.00093 0.00000
Cl4 -0.00232 0.00406 -0.00665
Cl5 -0.00326 0.00050 0.00053
Cl6 -0.00135 0.00030 0.00086
Cl7 0.06307 -0.00787 -0.01169
Cl8 0.00109 -0.00240 0.00067
Cl9 -0.00217 -0.00488 0.00202
Pd1 0.00148 0.00499 0.00052
Pd2 -0.03107 -0.00025 0.01998
Sn1 -0.00951 0.01178 -0.00007
Sn2 -0.00295 -0.00202 0.00335

Cl7 moved by 0.00432 0.01436 0.00000
Li1 0.00396 0.00359 0.00499
Cl1 0.00348 0.00864 -0.00040
Cl2 -0.00025 -0.00014 -0.00206
Cl3 -0.00038 0.00443 0.00358
Cl4 -0.00434 0.00185 -0.00472
Cl5 -0.00026 -0.00347 0.00196
Cl6 0.00244 -0.00087 0.00001
Cl7 -0.01065 -0.05191 0.00552
Cl8 0.00479 0.00529 -0.00448
Cl9 0.00078 0.01028 0.00017
Pd1 -0.00455 0.00999 -0.00238
Pd2 0.00498 0.01462 -0.00651
Sn1 -0.00044 0.00379 0.00521
Sn2 0.00044 -0.00608 -0.00089

Cl7 moved by -0.00432 -0.01436 0.00000
Li1 -0.00319 -0.00224 -0.00536
Cl1 -0.00156 -0.00774 -0.00059
Cl2 -0.00116 -0.00092 0.00155
Cl3 0.00115 -0.00253 -0.00605
Cl4 0.00258 -0.00203 0.00275
Cl5 0.00290 0.00244 -0.00165
Cl6 -0.00180 0.00022 0.00163
Cl7 0.00938 0.05205 -0.00557
Cl8 -0.00673 -0.00374 0.00450
Cl9 -0.00401 -0.01024 -0.00011
Pd1 0.00317 -0.00978 0.00077
Pd2 -0.00256 -0.01543 0.00747
Sn1 0.00375 -0.00541 -0.00023
Sn2 -0.00191 0.00535 0.00090

Cl7 moved by 0.00462 0.00147 0.01419
Li1 0.00919 0.00553 0.01584
Cl1 0.00364 0.00313 -0.00094
Cl2 -0.00005 0.00037 0.00372
Cl3 0.00033 -0.00181 -0.00029
Cl4 0.00613 -0.00851 0.00786
Cl5 0.00211 0.00065 -0.00047
Cl6 -0.00014 0.00071 0.00608
Cl7 -0.00909 0.00046 -0.05433
Cl8 -0.00193 -0.00091 0.00167
Cl9 -0.00160 0.00048 -0.00030
Pd1 -0.00260 0.00247 -0.00092
Pd2 -0.00235 -0.00176 0.01552
Sn1 0.00296 0.00027 0.01197
Sn2 -0.00661 -0.00108 -0.00541

Cl7 moved by -0.00462 -0.00147 -0.01419
Li1 -0.00902 -0.00475 -0.01731
Cl1 -0.00167 -0.00235 0.00002
Cl2 -0.00138 -0.00146 -0.00433
Cl3 0.00047 0.00363 -0.00229
Cl4 -0.00805 0.00858 -0.01009
Cl5 0.00059 -0.00174 0.00087
Cl6 0.00083 -0.00135 -0.00428
Cl7 0.00791 0.00153 0.05554
Cl8 0.00002 0.00252 -0.00180
Cl9 -0.00167 -0.00050 0.00054
Pd1 0.00129 -0.00245 -0.00072
Pd2 0.00494 0.00111 -0.01485
Sn1 0.00068 -0.00316 -0.00668
Sn2 0.00507 0.00038 0.00538

Cl8 moved by 0.01500 -0.00002 -0.00001
Li1 0.00075 0.00072 -0.00058
Cl1 0.00089 -0.00090 0.00160
Cl2 -0.00061 -0.00052 -0.00036
Cl3 0.00580 -0.00061 -0.00343
Cl4 -0.00081 0.00037 -0.00039
Cl5 0.01004 -0.00616 0.00332
Cl6 0.00345 0.00134 0.00173
Cl7 -0.00315 0.00733 -0.00123
Cl8 -0.12726 0.00139 -0.02346
Cl9 -0.00223 -0.00031 -0.00024
Pd1 0.07800 0.03989 0.01553
Pd2 0.03141 -0.03410 0.00609
Sn1 0.00300 -0.00223 0.00463
Sn2 0.00072 -0.00621 -0.00320

Cl8 moved by -0.01500 0.00002 0.00001
Li1 0.00014 0.00066 0.00050
Cl1 0.00111 0.00174 -0.00256
Cl2 -0.00082 -0.00056 -0.00019
Cl3 -0.00513 0.00243 0.00106
Cl4 -0.00092 -0.00048 -0.00157
Cl5 -0.00758 0.00491 -0.00314
Cl6 -0.00278 -0.00193 -0.00003
Cl7 0.00082 -0.00588 0.00090
Cl8 0.13095 0.00258 0.02467
Cl9 -0.00107 0.00030 0.00047
Pd1 -0.08453 -0.04260 -0.01828
Pd2 -0.02857 0.03398 -0.00568
Sn1 0.00072 -0.00081 0.00055
Sn2 -0.00235 0.00566 0.00329

Cl8 moved by 0.00432 0.01436 0.00000
Li1 0.00068 0.00073 -0.00055
Cl1 0.00093 -0.00021 -0.00003
Cl2 -0.00101 -0.00066 0.00059
Cl3 0.00308 -0.00025 -0.00382
Cl4 -0.00071 0.00015 -0.00051
Cl5 0.00292 0.00949 -0.00292
Cl6 0.00232 0.00420 0.00234
Cl7 0.00134 0.00625 -0.00363
Cl8 -0.03594 -0.12931 0.00862
Cl9 -0.00187 0.00021 0.00006
Pd1 0.05613 0.03690 0.01319
Pd2 -0.02712 0.07454 -0.01820
Sn1 0.00077 -0.00212 0.00328
Sn2 -0.00150 0.00009 0.00159

Cl8 moved by -0.00432 -0.01436 0.00000
Li1 0.00021 0.00065 0.00047
Cl1 0.00106 0.00106 -0.00092
Cl2 -0.00042 -0.00041 -0.00112
Cl3 -0.00233 0.00208 0.00137
Cl4 -0.00101 -0.00026 -0.00146
Cl5 -0.00086 -0.01044 0.00308
Cl6 -0.00157 -0.00481 -0.00057
Cl7 -0.00364 -0.00475 0.00320
Cl8 0.03984 0.12782 -0.00641
Cl9 -0.00142 -0.00022 0.00017
Pd1 -0.06072 -0.03792 -0.01555
Pd2 0.02801 -0.07107 0.01729
Sn1 0.00290 -0.00088 0.00203
Sn2 -0.00006 -0.00085 -0.00156

Cl8 moved by 0.00462 0.00147 0.01419
Li1 0.00058 0.00086 -0.00005
Cl1 0.00078 0.00046 0.00050
Cl2 -0.00072 -0.00097 -0.00144
Cl3 -0.00190 -0.00045 -0.00213
Cl4 -0.00063 0.00038 -0.00059
Cl5 0.00924 0.00086 -0.00631
Cl6 0.00250 0.00142 0.00193
Cl7 -0.00218 -0.00109 0.00162
Cl8 -0.06281 0.00204 -0.04058
Cl9 -0.00095 0.00071 0.00097
Pd1 0.03897 0.02344 0.02351
Pd2 0.01350 -0.02422 0.01882
Sn1 0.00352 -0.00150 0.00501
Sn2 0.00010 -0.00194 -0.00125

Cl8 moved by -0.00462 -0.00147 -0.01419
Li1 0.00031 0.00052 -0.00005
Cl1 0.00122 0.00035 -0.00144
Cl2 -0.00071 -0.00008 0.00089
Cl3 0.00269 0.00233 -0.00035
Cl4 -0.00111 -0.00050 -0.00139
Cl5 -0.00676 -0.00202 0.00679
Cl6 -0.00178 -0.00201 -0.00024
Cl7 -0.00014 0.00255 -0.00190
Cl8 0.06242 0.00028 0.04029
Cl9 -0.00236 -0.00077 -0.00078
Pd1 -0.04162 -0.02399 -0.02514
Pd2 -0.01062 0.02377 -0.01808
Sn1 0.00001 -0.00155 0.00018
Sn2 -0.00156 0.00111 0.00123

Cl9 moved by 0.01500 -0.00002 -0.00001
Li1 0.00516 -0.00490 0.00040
Cl1 0.01300 -0.00691 -0.00313
Cl2 -0.00031 0.00211 -0.00510
Cl3 0.00086 -0.00023 -0.00397
Cl4 0.01328 0.00239 -0.00045
Cl5 0.00427 -0.00300 0.00235
Cl6 -0.00011 -0.00022 0.00079
Cl7 -0.00063 0.00298 -0.00053
Cl8 -0.00150 0.00073 0.00086
Cl9 -0.16535 -0.01109 0.05284
Pd1 0.00193 0.00174 0.00256
Pd2 0.00151 0.00061 0.00066
Sn1 0.12712 0.01488 -0.05015
Sn2 0.00078 0.00092 0.00287

Cl9 moved by -0.01500 0.00002 0.00001
Li1 -0.00428 0.00645 -0.00049
Cl1 -0.01122 0.00810 0.00220
Cl2 -0.00115 -0.00318 0.00455
Cl3 -0.00009 0.00209 0.00149
Cl4 -0.01503 -0.00276 -0.00169
Cl5 -0.00161 0.00186 -0.00191
Cl6 0.00077 -0.00043 0.00087
Cl7 -0.00169 -0.00167 0.00023
Cl8 -0.00034 0.00085 -0.00102
Cl9 0.17083 0.01260 -0.05668
Pd1 -0.00326 -0.00166 -0.00421
Pd2 0.00128 -0.00109 -0.00009
Sn1 -0.13195 -0.01953 0.05969
Sn2 -0.00225 -0.00162 -0.00293

Cl9 moved by 0.00432 0.01436 0.00000
Li1 0.00016 -0.00198 0.00059
Cl1 -0.00576 0.00214 0.00085
Cl2 0.00167 0.00321 -0.00650
Cl3 0.00061 0.00040 -0.00225
Cl4 0.00700 0.00231 0.00095
Cl5 0.00014 -0.00026 -0.00135
Cl6 0.00035 -0.00036 0.00048
Cl7 0.00363 0.01020 -0.00212
Cl8 -0.00139 0.00109 0.00101
Cl9 -0.06073 -0.03051 0.02575
Pd1 0.00100 0.00072 0.00094
Pd2 0.00051 0.00013 -0.00052
Sn1 0.05270 0.01242 -0.02059
Sn2 0.00011 0.00049 0.00276

Cl9 moved by -0.00432 -0.01436 0.00000
Li1 0.00064 0.00368 -0.00072
Cl1 0.00782 -0.00133 -0.00183
Cl2 -0.00304 -0.00418 0.00580
Cl3 0.00016 0.00144 -0.00028
Cl4 -0.00889 -0.00243 -0.00296
Cl5 0.00250 -0.00080 0.00172
Cl6 0.00031 -0.00029 0.00118
Cl7 -0.00609 -0.00883 0.00201
Cl8 -0.00047 0.00052 -0.00115
Cl9 0.05879 0.02965 -0.02599
Pd1 -0.00226 -0.00059 -0.00257
Pd2 0.00235 -0.00064 0.00105
Sn1 -0.05024 -0.01500 0.02652
Sn2 -0.00158 -0.00120 -0.00276

Cl9 moved by 0.00462 0.00147 0.01419
Li1 0.00164 0.00101 0.00175
Cl1 0.00387 -0.00171 -0.00397
Cl2 -0.00238 -0.00252 0.00312
Cl3 -0.00025 0.00187 0.00413
Cl4 0.00563 0.00317 -0.00132
Cl5 0.00490 -0.00419 0.00453
Cl6 0.00004 -0.00015 0.00138
Cl7 -0.00234 0.00303 -0.00037
Cl8 -0.00149 0.00087 0.00133
Cl9 -0.00327 0.00363 -0.02356
Pd1 -0.00328 -0.00114 -0.00182
Pd2 0.00135 0.00002 0.00133
Sn1 -0.00423 -0.00329 0.01655
Sn2 -0.00019 -0.00060 -0.00309

Cl9 moved by -0.00462 -0.00147 -0.01419
Li1 -0.00073 0.00035 -0.00184
Cl1 -0.00179 0.00253 0.00303
Cl2 0.00097 0.00148 -0.00369
Cl3 0.00105 -0.00006 -0.00685
Cl4 -0.00743 -0.00333 -0.00064
Cl5 -0.00212 0.00296 -0.00398
Cl6 0.00062 -0.00050 0.00028
Cl7 0.00001 -0.00160 0.00007
Cl8 -0.00040 0.00075 -0.00138
Cl9 -0.00095 -0.00357 0.02414
Pd1 0.00198 0.00125 0.00021
Pd2 0.00146 -0.00050 -0.00076
Sn1 0.00862 0.00038 -0.01165
Sn2 -0.00129 -0.00012 0.00306

Pd1 moved by 0.01500 -0.00002 -0.00001
Li1 0.00109 -0.00055 0.00016
Cl1 -0.00142 -0.00251 0.00015
Cl2 -0.00073 0.00026 -0.00048
Cl3 0.01220 0.00495 -0.01012
Cl4 -0.00035 0.00136 0.00248
Cl5 0.07951 0.04418 0.01752
Cl6 -0.00151 -0.00022 0.00088
Cl7 -0.00331 -0.00262 -0.00116
Cl8 0.08307 0.03894 0.01267
Cl9 0.00096 0.00092 -0.00363
Pd1 -0.19060 -0.08153 0.00426
Pd2 0.00327 0.00173 0.00037
Sn1 0.01820 -0.00106 -0.02515
Sn2 -0.00038 -0.00385 0.00204

Pd1 moved by -0.01500 0.00002 0.00001
Li1 -0.00020 0.00192 -0.00026
Cl1 0.00342 0.00330 -0.00105
Cl2 -0.00071 -0.00132 -0.00003
Cl3 -0.01184 -0.00291 0.00829
Cl4 -0.00140 -0.00149 -0.00445
Cl5 -0.08097 -0.04871 -0.01895
Cl6 0.00211 -0.00041 0.00081
Cl7 0.00090 0.00420 0.00089
Cl8 -0.07944 -0.03411 -0.01195
Cl9 -0.00421 -0.00093 0.00380
Pd1 0.18861 0.08151 -0.00561
Pd2 -0.00041 -0.00226 0.00021
Sn1 -0.01476 -0.00189 0.03036
Sn2 -0.00112 0.00310 -0.00206

Pd1 moved by 0.00432 0.01436 0.00000
Li1 -0.00002 -0.00021 -0.00022
Cl1 -0.00156 0.00473 -0.00595
Cl2 -0.00025 -0.00051 -0.00053
Cl3 0.00401 0.00788 0.00063
Cl4 -0.00014 0.00056 0.00124
Cl5 0.06322 0.04757 0.01819
Cl6 0.00140 -0.00115 0.00027
Cl7 -0.00645 0.01105 0.00239
Cl8 0.06394 0.03729 0.01229
Cl9 0.00072 0.00042 -0.00269
Pd1 -0.13322 -0.12524 -0.03616
Pd2 0.00529 0.00939 0.00122
Sn1 0.00730 0.00042 0.00688
Sn2 -0.00424 0.00779 0.00243

Pd1 moved by -0.00432 -0.01436 0.00000
Li1 0.00091 0.00158 0.00012
Cl1 0.00350 -0.00393 0.00498
Cl2 -0.00117 -0.00057 -0.00001
Cl3 -0.00336 -0.00586 -0.00283
Cl4 -0.00161 -0.00069 -0.00322
Cl5 -0.06470 -0.05054 -0.01957
Cl6 -0.00078 0.00054 0.00141
Cl7 0.00422 -0.00960 -0.00272
Cl8 -0.06195 -0.03480 -0.01178
Cl9 -0.00403 -0.00045 0.00296
Pd1 0.13251 0.12610 0.03493
Pd2 -0.00243 -0.00991 -0.00068
Sn1 -0.00380 -0.00333 -0.00108
Sn2 0.00268 -0.00854 -0.00250

Pd1 moved by 0.00462 0.00147 0.01419
Li1 0.00065 0.00025 0.00100
Cl1 -0.00067 -0.00120 0.00162
Cl2 -0.00051 -0.00044 0.00058
Cl3 -0.00571 -0.00078 0.03375
Cl4 -0.00221 -0.00073 -0.00242
Cl5 0.04289 0.02785 0.02580
Cl6 -0.00015 -0.00154 0.00174
Cl7 -0.00355 -0.00041 0.00031
Cl8 0.04491 0.02446 0.02271
Cl9 0.00257 0.00108 -0.00335
Pd1 -0.06286 -0.07160 -0.18967
Pd2 0.00335 0.00202 0.00027
Sn1 -0.01924 0.00894 0.11283
Sn2 0.00051 0.01210 -0.00517

Pd1 moved by -0.00462 -0.00147 -0.01419
Li1 0.00023 0.00114 -0.00109
Cl1 0.00266 0.00220 -0.00257
Cl2 -0.00090 -0.00062 -0.00113
Cl3 0.00573 0.00331 -0.03420
Cl4 0.00044 0.00051 0.00021
Cl5 -0.04236 -0.03062 -0.02595
Cl6 0.00080 0.00091 -0.00011
Cl7 0.00123 0.00172 -0.00051
Cl8 -0.04530 -0.02205 -0.02291
Cl9 -0.00577 -0.00107 0.00357
Pd1 0.06101 0.07266 0.19283
Pd2 -0.00051 -0.00250 0.00024
Sn1 0.02477 -0.01276 -0.11365
Sn2 -0.00205 -0.01284 0.00527

Pd2 moved by 0.01500 -0.00002 -0.00001
Li1 -0.00150 -0.00063 -0.00249
Cl1 0.00113 -0.00179 -0.00194
Cl2 -0.00087 0.00139 0.00601
Cl3 -0.00046 -0.00138 -0.00205
Cl4 0.00011 -0.00149 -0.00060
Cl5 0.03804 -0.03569 0.00480
Cl6 -0.00005 0.00067 0.00008
Cl7 0.03144 -0.00474 -0.01456
Cl8 0.02907 -0.03762 0.00693
Cl9 -0.00154 -0.00099 0.00012
Pd1 0.00122 0.00349 0.00027
Pd2 -0.15026 0.06100 0.06349
Sn1 -0.00409 0.01096 0.00099
Sn2 0.05777 0.00681 -0.06105

Pd2 moved by -0.01500 0.00002 0.00001
Li1 0.00241 0.00201 0.00242
Cl1 0.00088 0.00269 0.00108
Cl2 -0.00053 -0.00243 -0.00644
Cl3 0.00124 0.00313 -0.00047
Cl4 -0.00185 0.00140 -0.00138
Cl5 -0.03643 0.03659 -0.00468
Cl6 0.00052 -0.00123 0.00174
Cl7 -0.03175 0.00642 0.01260
Cl8 -0.03090 0.03813 -0.00692
Cl9 -0.00176 0.00098 0.00011
Pd1 -0.00246 -0.00342 -0.00189
Pd2 0.15363 -0.06251 -0.06467
Sn1 0.00783 -0.01410 0.00440
Sn2 -0.06083 -0.00767 0.06411

Pd2 moved by 0.00432 0.01436 0.00000
Li1 -0.00097 -0.00028 -0.00122
Cl1 0.00116 -0.00102 -0.00088
Cl2 -0.00059 -0.00117 0.00346
Cl3 0.00281 0.00675 -0.00529
Cl4 -0.00096 -0.00098 -0.00115
Cl5 -0.02586 0.07386 -0.01891
Cl6 -0.00389 -0.00020 0.00158
Cl7 0.00811 0.01431 -0.00734
Cl8 -0.02373 0.07038 -0.01945
Cl9 -0.00080 -0.00013 0.00009
Pd1 0.00176 0.01018 0.00022
Pd2 0.01651 -0.19000 0.07611
Sn1 0.00331 0.00890 0.00000
Sn2 0.02315 0.00940 -0.02724

Pd2 moved by -0.00432 -0.01436 0.00000
Li1 0.00187 0.00168 0.00119
Cl1 0.00084 0.00191 -0.00005
Cl2 -0.00081 0.00010 -0.00403
Cl3 -0.00208 -0.00495 0.00280
Cl4 -0.00078 0.00086 -0.00084
Cl5 0.02589 -0.07184 0.01828
Cl6 0.00456 -0.00047 0.00002
Cl7 -0.00991 -0.01258 0.00644
Cl8 0.02409 -0.07302 0.02113
Cl9 -0.00249 0.00016 0.00012
Pd1 -0.00316 -0.00996 -0.00185
Pd2 -0.01388 0.18997 -0.07611
Sn1 0.00039 -0.01196 0.00533
Sn2 -0.02452 -0.00990 0.02757

Pd2 moved by 0.00462 0.00147 0.01419
Li1 -0.00044 0.00073 0.00216
Cl1 0.00260 -0.00305 0.00174
Cl2 -0.00266 0.00059 0.00557
Cl3 -0.00058 0.00329 -0.00185
Cl4 -0.00048 0.00009 -0.00080
Cl5 0.01485 -0.02534 0.01749
Cl6 0.00354 -0.00218 -0.00120
Cl7 -0.00911 -0.00082 0.01642
Cl8 0.01048 -0.02185 0.01834
Cl9 -0.00117 -0.00116 0.00113
Pd1 0.00017 0.00297 -0.00052
Pd2 0.02193 0.05460 -0.12100
Sn1 0.00042 -0.00050 0.00115
Sn2 -0.03955 -0.00737 0.06136

Pd2 moved by -0.00462 -0.00147 -0.01419
Li1 0.00137 0.00066 -0.00221
Cl1 -0.00067 0.00392 -0.00276
Cl2 0.00125 -0.00160 -0.00595
Cl3 0.00131 -0.00153 -0.00065
Cl4 -0.00127 -0.00020 -0.00119
Cl5 -0.01218 0.02453 -0.01676
Cl6 -0.00300 0.00160 0.00287
Cl7 0.00726 0.00255 -0.01695
Cl8 -0.01242 0.02288 -0.01860
Cl9 -0.00212 0.00118 -0.00092
Pd1 -0.00151 -0.00286 -0.00112
Pd2 -0.01775 -0.05461 0.12031
Sn1 0.00335 -0.00271 0.00428
Sn2 0.03638 0.00618 -0.06036

Sn1 moved by 0.01500 -0.00002 -0.00001
Li1 -0.00778 0.01512 -0.00448
Cl1 0.01879 -0.02125 0.00721
Cl2 -0.00009 -0.00257 0.00239
Cl3 -0.00108 0.00078 -0.00279
Cl4 0.03412 0.02234 0.04612
Cl5 0.00575 -0.00067 0.00124
Cl6 0.00153 -0.00173 -0.00027
Cl7 0.01021 -0.00496 -0.00205
Cl8 0.00023 -0.00064 0.00156
Cl9 0.13220 0.01561 -0.05245
Pd1 0.01608 0.00089 -0.02972
Pd2 -0.00453 0.00305 0.00029
Sn1 -0.20277 -0.02821 0.03616
Sn2 -0.00267 0.00224 -0.00322

Sn1 moved by -0.01500 0.00002 0.00001
Li1 0.00861 -0.01362 0.00440
Cl1 -0.01657 0.02225 -0.00816
Cl2 -0.00135 0.00149 -0.00294
Cl3 0.00186 0.00107 0.00028
Cl4 -0.03592 -0.02323 -0.04954
Cl5 -0.00328 -0.00047 -0.00091
Cl6 -0.00087 0.00108 0.00191
Cl7 -0.01257 0.00629 0.00181
Cl8 -0.00205 0.00227 -0.00171
Cl9 -0.12687 -0.01400 0.04861
Pd1 -0.01689 -0.00076 0.02787
Pd2 0.00741 -0.00356 0.00020
Sn1 0.19733 0.02420 -0.02504
Sn2 0.00115 -0.00300 0.00323

Sn1 moved by 0.00432 0.01436 0.00000
Li1 0.01011 0.02009 0.00036
Cl1 -0.01854 0.06137 -0.02332
Cl2 -0.00077 -0.00059 0.00176
Cl3 -0.00080 -0.00221 0.00007
Cl4 0.03129 0.03319 0.05386
Cl5 0.00488 -0.00008 0.00017
Cl6 0.00013 -0.00080 0.00259
Cl7 -0.01032 0.00672 0.00439
Cl8 -0.00126 -0.00004 0.00070
Cl9 0.05268 0.01282 -0.02282
Pd1 0.00462 0.00201 0.00112
Pd2 0.01166 0.00747 -0.00314
Sn1 -0.08060 -0.14056 -0.01099
Sn2 -0.00309 0.00059 -0.00475

Sn1 moved by -0.00432 -0.01436 0.00000
Li1 -0.00918 -0.01872 -0.00063
Cl1 0.01901 -0.05629 0.02101
Cl2 -0.00063 -0.00047 -0.00229
Cl3 0.00159 0.00410 -0.00261
Cl4 -0.03410 -0.03378 -0.05805
Cl5 -0.00230 -0.00099 0.00016
Cl6 0.00053 0.00014 -0.00096
Cl7 0.00836 -0.00684 -0.00443
Cl8 -0.00055 0.00164 -0.00081
Cl9 -0.05485 -0.01321 0.02252
Pd1 -0.00569 -0.00198 -0.00363
Pd2 -0.00892 -0.00807 0.00383
Sn1 0.08516 0.13588 0.02112
Sn2 0.00157 -0.00139 0.00478

Sn1 moved by 0.00462 0.00147 0.01419
Li1 -0.00656 0.00915 -0.00475
Cl1 0.01017 -0.02243 0.01786
Cl2 -0.00031 -0.00371 -0.00794
Cl3 -0.00115 0.00235 -0.00246
Cl4 0.05979 0.04830 0.11035
Cl5 -0.00021 -0.00220 -0.00014
Cl6 0.00173 -0.00166 -0.00243
Cl7 0.00364 0.00177 0.00807
Cl8 0.00137 0.00035 0.00228
Cl9 -0.01237 -0.00227 0.01579
Pd1 -0.02274 0.01257 0.11487
Pd2 -0.00080 -0.00066 -0.00092
Sn1 -0.03013 -0.04568 -0.26445
Sn2 -0.00241 0.00411 0.01387

Sn1 moved by -0.00462 -0.00147 -0.01419
Li1 0.00744 -0.00789 0.00474
Cl1 -0.00808 0.02335 -0.01853
Cl2 -0.00111 0.00266 0.00739
Cl3 0.00182 -0.00043 0.00011
Cl4 -0.06598 -0.05280 -0.11953
Cl5 0.00284 0.00106 0.00044
Cl6 -0.00109 0.00101 0.00410
Cl7 -0.00603 -0.00031 -0.00832
Cl8 -0.00305 0.00126 -0.00236
Cl9 0.00832 0.00213 -0.01503
Pd1 0.01937 -0.01196 -0.11070
Pd2 0.00363 0.00020 0.00140
Sn1 0.04102 0.04654 0.27016
Sn2 0.00091 -0.00481 -0.01387

Sn2 moved by 0.01500 -0.00002 -0.00001
Li1 -0.00494 0.00050 -0.00070
Cl1 0.00102 0.00195 0.00120
Cl2 0.03245 0.01579 0.04563
Cl3 0.01444 0.02422 -0.01186
Cl4 0.00042 -0.00018 -0.00049
Cl5 -0.00062 0.00055 0.00075
Cl6 0.13136 -0.05583 -0.02073
Cl7 0.00102 0.00129 -0.00709
Cl8 0.00066 -0.00046 0.00048
Cl9 -0.00014 0.00042 0.00017
Pd1 -0.00033 -0.00368 0.00081
Pd2 0.06139 0.00701 -0.06143
Sn1 -0.00009 -0.00336 0.00173
Sn2 -0.23666 0.01180 0.05153

Sn2 moved by -0.01500 0.00002 0.00001
Li1 0.00585 0.00087 0.00062
Cl1 0.00099 -0.00109 -0.00215
Cl2 -0.03392 -0.01641 -0.04498
Cl3 -0.01339 -0.02223 0.00924
Cl4 -0.00216 0.00005 -0.00151
Cl5 0.00324 -0.00164 -0.00032
Cl6 -0.13927 0.05994 0.02389
Cl7 -0.00328 0.00012 0.00676
Cl8 -0.00244 0.00198 -0.00053
Cl9 -0.00316 -0.00043 0.00007
Pd1 -0.00106 0.00379 -0.00241
Pd2 -0.05721 -0.00710 0.05900
Sn1 0.00374 0.00035 0.00364
Sn2 0.24206 -0.01820 -0.05133

Sn2 moved by 0.00432 0.01436 0.00000
Li1 -0.00291 0.00029 0.00352
Cl1 0.00004 0.00497 -0.00196
Cl2 0.02660 0.02088 0.04659
Cl3 0.02783 0.09655 -0.04244
Cl4 -0.00116 -0.00123 -0.00198
Cl5 -0.00173 0.00194 -0.00190
Cl6 -0.01367 0.01536 0.00419
Cl7 0.00103 -0.00529 -0.00276
Cl8 -0.00615 0.00262 0.00017
Cl9 0.00001 0.00059 -0.00056
Pd1 -0.00383 0.00812 0.01238
Pd2 0.02540 0.00915 -0.02696
Sn1 0.00380 -0.00179 0.00603
Sn2 -0.05527 -0.15216 0.00568

Sn2 moved by -0.00432 -0.01436 0.00000
Li1 0.00382 0.00109 -0.00365
Cl1 0.00196 -0.00416 0.00103
Cl2 -0.02765 -0.02216 -0.04592
Cl3 -0.02863 -0.10274 0.04230
Cl4 -0.00058 0.00112 -0.00001
Cl5 0.00427 -0.00294 0.00226
Cl6 0.01485 -0.01652 -0.00261
Cl7 -0.00336 0.00675 0.00245
Cl8 0.00432 -0.00104 -0.00028
Cl9 -0.00329 -0.00061 0.00079
Pd1 0.00257 -0.00806 -0.01404
Pd2 -0.02262 -0.01005 0.02750
Sn1 -0.00013 -0.00120 -0.00076
Sn2 0.05445 0.16051 -0.00907

Sn2 moved by 0.00462 0.00147 0.01419
Li1 -0.00608 0.00238 0.01210
Cl1 0.00089 0.00345 -0.00478
Cl2 0.06101 0.04091 0.12693
Cl3 -0.00029 -0.00966 0.00902
Cl4 -0.00120 -0.00229 -0.00669
Cl5 0.00327 -0.00403 0.00357
Cl6 0.01470 -0.00411 0.00861
Cl7 -0.00340 0.00029 -0.00675
Cl8 -0.00411 0.00311 -0.00039
Cl9 0.00171 0.00210 -0.00413
Pd1 0.00105 0.00175 -0.00498
Pd2 -0.03795 -0.00644 0.06132
Sn1 -0.00156 -0.00583 0.01803
Sn2 -0.02804 -0.02162 -0.21185

Sn2 moved by -0.00462 -0.00147 -0.01419
Li1 0.00692 -0.00098 -0.01208
Cl1 0.00110 -0.00260 0.00380
Cl2 -0.05804 -0.03860 -0.11914
Cl3 0.00113 0.01192 -0.01184
Cl4 -0.00053 0.00215 0.00469
Cl5 -0.00068 0.00302 -0.00322
Cl6 -0.01330 0.00310 -0.00692
Cl7 0.00118 0.00111 0.00643
Cl8 0.00224 -0.00155 0.00028
Cl9 -0.00495 -0.00207 0.00432
Pd1 -0.00236 -0.00155 0.00350
Pd2 0.04241 0.00621 -0.06175
Sn1 0.00519 0.00284 -0.01265
Sn2 0.01968 0.01699 0.20460
```

### The stretched cell

Its vectors, as rows in Å, are:

```
 6.3188  -0.0131   0.0176
 1.9078   6.3457  -0.0049
 3.0538   0.9429   9.2886
```

It returned this stress in GPa, positive in tension:

```
 0.1323   0.0003  -0.0005
 0.0003   0.1330   0.0010
-0.0005   0.0010   0.1319
```

So its pressure is -0.1330 GPa from the relaxed cell's 0.0006, at a volume +1.20% from it. The largest force left on an atom is 3.5 meV/Å. Its displaced cells returned these forces in eV/Å, with the shifts in Å:

```
at rest
Li1 0.00047 0.00064 -0.00001
Cl1 0.00090 0.00055 -0.00052
Cl2 -0.00058 -0.00040 -0.00015
Cl3 0.00028 0.00082 -0.00113
Cl4 -0.00089 -0.00006 -0.00104
Cl5 0.00125 -0.00050 0.00012
Cl6 0.00020 -0.00020 0.00086
Cl7 -0.00118 0.00064 -0.00012
Cl8 -0.00086 0.00077 0.00000
Cl9 -0.00150 -0.00004 0.00002
Pd1 -0.00071 0.00004 -0.00063
Pd2 0.00144 -0.00024 0.00028
Sn1 0.00187 -0.00161 0.00254
Sn2 -0.00067 -0.00041 -0.00021

Li1 moved by 0.01500 -0.00003 0.00004
Li1 -0.03406 -0.00778 0.00598
Cl1 0.02036 -0.00010 -0.00164
Cl2 0.01232 0.00131 -0.00348
Cl3 0.00037 0.00203 -0.00057
Cl4 0.00286 -0.00285 0.00165
Cl5 0.00143 -0.00073 0.00021
Cl6 0.00158 -0.00052 -0.00006
Cl7 0.00545 0.00241 0.00713
Cl8 -0.00054 0.00091 0.00005
Cl9 0.00316 -0.00146 -0.00011
Pd1 -0.00008 -0.00063 -0.00055
Pd2 -0.00049 -0.00115 0.00012
Sn1 -0.00637 0.01087 -0.00365
Sn2 -0.00599 -0.00230 -0.00507

Li1 moved by -0.01500 0.00003 -0.00004
Li1 0.03599 0.00945 -0.00617
Cl1 -0.02001 0.00078 0.00108
Cl2 -0.01303 -0.00212 0.00265
Cl3 0.00019 -0.00039 -0.00168
Cl4 -0.00462 0.00277 -0.00372
Cl5 0.00106 -0.00026 0.00002
Cl6 -0.00118 0.00012 0.00177
Cl7 -0.00782 -0.00102 -0.00717
Cl8 -0.00119 0.00063 -0.00004
Cl9 -0.00619 0.00137 0.00016
Pd1 -0.00136 0.00072 -0.00070
Pd2 0.00338 0.00068 0.00044
Sn1 0.01015 -0.01421 0.00871
Sn2 0.00463 0.00147 0.00466

Li1 moved by 0.00432 0.01436 -0.00001
Li1 -0.01762 -0.01923 -0.00249
Cl1 0.00970 0.00062 -0.00154
Cl2 0.00355 0.00047 -0.00102
Cl3 0.00064 0.00139 -0.00129
Cl4 -0.00437 0.00159 -0.00608
Cl5 0.00131 -0.00067 0.00000
Cl6 0.00042 0.00007 0.00024
Cl7 0.00370 0.00327 0.00608
Cl8 -0.00075 0.00085 0.00018
Cl9 -0.00538 -0.00254 0.00231
Pd1 -0.00170 -0.00069 -0.00061
Pd2 -0.00038 -0.00112 0.00075
Sn1 0.01320 0.01723 0.00337
Sn2 -0.00231 -0.00126 0.00012

Li1 moved by -0.00432 -0.01436 0.00001
Li1 0.01910 0.02026 0.00203
Cl1 -0.00825 0.00042 0.00063
Cl2 -0.00479 -0.00133 0.00074
Cl3 -0.00009 0.00023 -0.00096
Cl4 0.00243 -0.00119 0.00388
Cl5 0.00118 -0.00032 0.00023
Cl6 -0.00002 -0.00047 0.00146
Cl7 -0.00599 -0.00196 -0.00612
Cl8 -0.00097 0.00069 -0.00017
Cl9 0.00244 0.00219 -0.00224
Pd1 0.00028 0.00077 -0.00064
Pd2 0.00327 0.00065 -0.00021
Sn1 -0.00958 -0.02043 0.00188
Sn2 0.00099 0.00049 -0.00050

Li1 moved by 0.00466 0.00144 0.01418
Li1 -0.00596 -0.00813 -0.03026
Cl1 0.00338 0.00073 0.00131
Cl2 -0.00444 -0.00099 0.00034
Cl3 0.00091 0.00076 -0.00311
Cl4 0.00237 -0.00193 0.00441
Cl5 0.00108 -0.00056 0.00053
Cl6 0.00123 -0.00080 -0.00254
Cl7 0.01116 0.00387 0.01619
Cl8 -0.00124 0.00047 0.00025
Cl9 -0.00018 -0.00004 0.00183
Pd1 -0.00047 -0.00046 0.00039
Pd2 -0.00170 -0.00108 0.00325
Sn1 -0.00353 0.00565 -0.00283
Sn2 -0.00261 0.00252 0.01022

Li1 moved by -0.00466 -0.00144 -0.01418
Li1 0.00587 0.00872 0.02892
Cl1 -0.00144 0.00037 -0.00233
Cl2 0.00343 0.00016 -0.00080
Cl3 -0.00037 0.00090 0.00086
Cl4 -0.00414 0.00180 -0.00644
Cl5 0.00141 -0.00043 -0.00029
Cl6 -0.00084 0.00041 0.00431
Cl7 -0.01283 -0.00198 -0.01500
Cl8 -0.00048 0.00106 -0.00024
Cl9 -0.00285 -0.00003 -0.00176
Pd1 -0.00096 0.00054 -0.00164
Pd2 0.00457 0.00061 -0.00268
Sn1 0.00726 -0.00875 0.00778
Sn2 0.00139 -0.00336 -0.01067

Cl1 moved by 0.01500 -0.00003 0.00004
Li1 0.02140 0.00417 -0.00467
Cl1 -0.05577 0.02909 -0.00907
Cl2 0.00221 -0.00037 0.00307
Cl3 0.00033 0.00128 -0.00068
Cl4 -0.00163 0.00445 -0.00034
Cl5 0.00143 0.00000 0.00042
Cl6 0.00062 -0.00009 0.00086
Cl7 0.00428 0.00153 0.00074
Cl8 -0.00098 0.00073 -0.00019
Cl9 0.01041 -0.01094 0.00036
Pd1 -0.00313 -0.00182 -0.00138
Pd2 0.00166 -0.00011 0.00166
Sn1 0.01982 -0.02661 0.00941
Sn2 -0.00063 -0.00132 -0.00018

Cl1 moved by -0.01500 0.00003 -0.00004
Li1 -0.01901 -0.00244 0.00417
Cl1 0.05619 -0.02811 0.00854
Cl2 -0.00346 -0.00044 -0.00352
Cl3 0.00024 0.00033 -0.00160
Cl4 -0.00014 -0.00452 -0.00174
Cl5 0.00107 -0.00101 -0.00018
Cl6 -0.00023 -0.00030 0.00085
Cl7 -0.00666 -0.00010 -0.00092
Cl8 -0.00076 0.00080 0.00020
Cl9 -0.01317 0.01058 -0.00034
Pd1 0.00166 0.00197 0.00011
Pd2 0.00124 -0.00034 -0.00109
Sn1 -0.01628 0.02303 -0.00428
Sn2 -0.00070 0.00054 -0.00020

Cl1 moved by 0.00432 0.01436 -0.00001
Li1 0.00606 0.00186 -0.00106
Cl1 0.01085 -0.08958 0.02135
Cl2 -0.00063 -0.00162 -0.00158
Cl3 0.00141 -0.00252 -0.00379
Cl4 0.00251 0.02013 0.00152
Cl5 0.00216 0.00148 0.00204
Cl6 -0.00004 -0.00023 0.00031
Cl7 0.00176 0.00858 0.00156
Cl8 -0.00211 0.00052 0.00044
Cl9 -0.00527 0.00067 -0.00015
Pd1 -0.00411 0.00460 -0.00205
Pd2 -0.00054 -0.00095 -0.00201
Sn1 -0.01273 0.05378 -0.01852
Sn2 0.00067 0.00331 0.00197

Cl1 moved by -0.00432 -0.01436 0.00001
Li1 -0.00471 -0.00050 0.00089
Cl1 -0.01125 0.09469 -0.02356
Cl2 -0.00050 0.00082 0.00133
Cl3 -0.00087 0.00418 0.00156
Cl4 -0.00422 -0.02050 -0.00382
Cl5 0.00034 -0.00244 -0.00178
Cl6 0.00044 -0.00017 0.00140
Cl7 -0.00404 -0.00726 -0.00178
Cl8 0.00039 0.00102 -0.00043
Cl9 0.00225 -0.00067 0.00018
Pd1 0.00274 -0.00452 0.00088
Pd2 0.00342 0.00048 0.00256
Sn1 0.01803 -0.06099 0.02497
Sn2 -0.00202 -0.00415 -0.00240

Cl1 moved by 0.00466 0.00144 0.01418
Li1 0.00535 0.00099 0.00094
Cl1 -0.02180 0.02396 -0.02704
Cl2 0.00299 -0.00004 0.00715
Cl3 -0.00032 0.00193 0.00037
Cl4 -0.00187 0.00703 -0.00150
Cl5 0.00051 0.00076 0.00024
Cl6 0.00004 0.00001 0.00239
Cl7 0.00262 0.00101 -0.00083
Cl8 0.00097 0.00058 0.00034
Cl9 -0.00091 -0.00102 -0.00284
Pd1 -0.00119 -0.00557 0.00143
Pd2 -0.00013 -0.00035 0.00282
Sn1 0.01276 -0.02713 0.02112
Sn2 0.00097 -0.00217 -0.00459

Cl1 moved by -0.00466 -0.00144 -0.01418
Li1 -0.00454 0.00026 -0.00100
Cl1 0.02393 -0.02276 0.02619
Cl2 -0.00432 -0.00073 -0.00759
Cl3 0.00087 -0.00030 -0.00264
Cl4 0.00010 -0.00718 -0.00055
Cl5 0.00197 -0.00171 0.00001
Cl6 0.00035 -0.00040 -0.00070
Cl7 -0.00488 0.00035 0.00056
Cl8 -0.00265 0.00095 -0.00029
Cl9 -0.00217 0.00099 0.00285
Pd1 -0.00028 0.00559 -0.00262
Pd2 0.00302 -0.00011 -0.00213
Sn1 -0.00908 0.02367 -0.01631
Sn2 -0.00231 0.00140 0.00421

Cl2 moved by 0.01500 -0.00003 0.00004
Li1 0.01294 0.00117 -0.00811
Cl1 0.00377 -0.00039 0.00258
Cl2 -0.06264 -0.02022 -0.04849
Cl3 0.00053 0.00475 0.00105
Cl4 0.00009 -0.00236 -0.00270
Cl5 0.00098 -0.00033 0.00000
Cl6 0.01225 -0.00139 0.00782
Cl7 -0.00111 0.00106 0.00052
Cl8 -0.00078 0.00043 0.00000
Cl9 -0.00123 0.00202 -0.00185
Pd1 -0.00070 0.00052 -0.00050
Pd2 0.00127 -0.00002 -0.00170
Sn1 0.00255 -0.00185 0.00271
Sn2 0.03207 0.01662 0.04868

Cl2 moved by -0.01500 0.00003 -0.00004
Li1 -0.01243 0.00010 0.00867
Cl1 -0.00189 0.00145 -0.00351
Cl2 0.06186 0.01986 0.04906
Cl3 0.00003 -0.00315 -0.00332
Cl4 -0.00189 0.00227 0.00066
Cl5 0.00151 -0.00066 0.00023
Cl6 -0.01200 0.00102 -0.00636
Cl7 -0.00126 0.00021 -0.00077
Cl8 -0.00095 0.00110 -0.00001
Cl9 -0.00175 -0.00209 0.00190
Pd1 -0.00072 -0.00044 -0.00074
Pd2 0.00167 -0.00045 0.00230
Sn1 0.00119 -0.00133 0.00235
Sn2 -0.03336 -0.01790 -0.05045

Cl2 moved by 0.00432 0.01436 -0.00001
Li1 0.00581 0.00124 -0.00360
Cl1 0.00173 -0.00096 0.00081
Cl2 -0.03738 -0.03402 -0.04692
Cl3 0.00387 0.01123 0.00407
Cl4 -0.00261 0.00226 0.00112
Cl5 0.00104 -0.00055 0.00032
Cl6 0.00274 -0.00259 0.00180
Cl7 -0.00170 0.00130 0.00107
Cl8 -0.00081 0.00052 -0.00044
Cl9 0.00079 0.00316 -0.00331
Pd1 0.00006 0.00006 -0.00073
Pd2 0.00319 -0.00140 0.00024
Sn1 0.00017 -0.00127 -0.00001
Sn2 0.02308 0.02102 0.04562

Cl2 moved by -0.00432 -0.01436 0.00001
Li1 -0.00480 0.00012 0.00356
Cl1 0.00005 0.00203 -0.00186
Cl2 0.03665 0.03300 0.04778
Cl3 -0.00340 -0.00969 -0.00651
Cl4 0.00079 -0.00236 -0.00317
Cl5 0.00145 -0.00044 -0.00010
Cl6 -0.00230 0.00220 -0.00006
Cl7 -0.00068 -0.00003 -0.00130
Cl8 -0.00091 0.00102 0.00044
Cl9 -0.00383 -0.00332 0.00347
Pd1 -0.00150 0.00002 -0.00049
Pd2 -0.00028 0.00095 0.00035
Sn1 0.00356 -0.00194 0.00508
Sn2 -0.02478 -0.02156 -0.04719

Cl2 moved by 0.00466 0.00144 0.01418
Li1 0.00162 0.00086 -0.00111
Cl1 0.00495 -0.00226 0.00713
Cl2 -0.06546 -0.04081 -0.13815
Cl3 0.00155 0.00575 0.00077
Cl4 -0.00229 0.00267 0.00235
Cl5 0.00185 -0.00064 -0.00090
Cl6 0.00704 -0.00142 0.00405
Cl7 -0.00482 0.00012 0.00545
Cl8 -0.00088 0.00147 -0.00125
Cl9 -0.00560 -0.00358 0.00436
Pd1 -0.00080 0.00012 0.00036
Pd2 0.00770 0.00156 0.00300
Sn1 0.00434 -0.00034 -0.00646
Sn2 0.05080 0.03648 0.12041

Cl2 moved by -0.00466 -0.00144 -0.01418
Li1 -0.00082 0.00044 0.00130
Cl1 -0.00299 0.00328 -0.00803
Cl2 0.06883 0.04341 0.14592
Cl3 -0.00105 -0.00426 -0.00299
Cl4 0.00049 -0.00283 -0.00448
Cl5 0.00062 -0.00035 0.00114
Cl6 -0.00690 0.00106 -0.00239
Cl7 0.00246 0.00120 -0.00566
Cl8 -0.00084 0.00005 0.00126
Cl9 0.00258 0.00351 -0.00433
Pd1 -0.00063 -0.00001 -0.00161
Pd2 -0.00483 -0.00209 -0.00260
Sn1 -0.00056 -0.00289 0.01157
Sn2 -0.05637 -0.04050 -0.12909

Cl3 moved by 0.01500 -0.00003 0.00004
Li1 0.00056 0.00099 0.00059
Cl1 0.00095 0.00172 -0.00128
Cl2 -0.00035 0.00330 0.00076
Cl3 -0.02950 -0.02547 0.02119
Cl4 -0.00076 -0.00024 -0.00253
Cl5 -0.00092 -0.00002 0.00268
Cl6 0.00109 -0.00680 0.00187
Cl7 -0.00007 -0.00042 -0.00047
Cl8 0.00439 0.00200 -0.00466
Cl9 -0.00103 0.00004 -0.00077
Pd1 0.01138 0.00039 -0.01031
Pd2 0.00057 0.00255 -0.00070
Sn1 0.00041 -0.00238 0.00150
Sn2 0.01328 0.02435 -0.00786

Cl3 moved by -0.01500 0.00003 -0.00004
Li1 0.00039 0.00028 -0.00063
Cl1 0.00085 -0.00063 0.00025
Cl2 -0.00085 -0.00413 -0.00106
Cl3 0.03029 0.02732 -0.02310
Cl4 -0.00103 0.00011 0.00048
Cl5 0.00339 -0.00100 -0.00243
Cl6 -0.00071 0.00646 -0.00015
Cl7 -0.00230 0.00173 0.00024
Cl8 -0.00599 -0.00044 0.00443
Cl9 -0.00200 -0.00013 0.00083
Pd1 -0.01269 -0.00030 0.00890
Pd2 0.00233 -0.00304 0.00121
Sn1 0.00330 -0.00082 0.00351
Sn2 -0.01499 -0.02541 0.00755

Cl3 moved by 0.00432 0.01436 -0.00001
Li1 0.00166 0.00097 -0.00032
Cl1 0.00136 -0.00261 0.00060
Cl2 0.00332 0.01001 0.00308
Cl3 -0.03473 -0.13065 0.03209
Cl4 -0.00111 0.00050 -0.00130
Cl5 0.00167 0.00160 0.00263
Cl6 -0.00328 0.00553 -0.00022
Cl7 0.00100 0.00331 -0.00398
Cl8 -0.00074 0.00036 -0.00215
Cl9 -0.00253 -0.00017 0.00104
Pd1 0.00653 0.00597 -0.00742
Pd2 -0.00094 0.00723 0.00253
Sn1 0.00134 -0.00505 0.00395
Sn2 0.02642 0.10299 -0.03052

Cl3 moved by -0.00432 -0.01436 0.00001
Li1 -0.00070 0.00030 0.00027
Cl1 0.00044 0.00368 -0.00164
Cl2 -0.00441 -0.01077 -0.00319
Cl3 0.03382 0.12439 -0.03217
Cl4 -0.00068 -0.00062 -0.00077
Cl5 0.00087 -0.00259 -0.00250
Cl6 0.00357 -0.00579 0.00191
Cl7 -0.00334 -0.00195 0.00371
Cl8 -0.00094 0.00113 0.00218
Cl9 -0.00048 0.00009 -0.00099
Pd1 -0.00806 -0.00609 0.00619
Pd2 0.00381 -0.00760 -0.00203
Sn1 0.00238 0.00186 0.00111
Sn2 -0.02629 -0.09604 0.02791

Cl3 moved by 0.00466 0.00144 0.01418
Li1 0.00115 0.00045 -0.00201
Cl1 0.00138 -0.00220 0.00102
Cl2 0.00197 0.00634 0.00117
Cl3 0.00917 0.00633 -0.05406
Cl4 -0.00086 0.00082 0.00177
Cl5 0.00379 0.00314 0.00378
Cl6 -0.00048 0.00017 -0.00051
Cl7 -0.00180 0.00561 0.00023
Cl8 -0.00171 -0.00083 -0.00140
Cl9 -0.00409 -0.00035 0.00553
Pd1 -0.00467 0.00462 0.03062
Pd2 0.00014 -0.00246 0.00021
Sn1 -0.00003 -0.00041 0.00139
Sn2 -0.00396 -0.02123 0.01224

Cl3 moved by -0.00466 -0.00144 -0.01418
Li1 -0.00020 0.00082 0.00196
Cl1 0.00040 0.00331 -0.00205
Cl2 -0.00310 -0.00704 -0.00144
Cl3 -0.00940 -0.00360 0.05318
Cl4 -0.00093 -0.00095 -0.00385
Cl5 -0.00133 -0.00423 -0.00367
Cl6 0.00089 -0.00060 0.00222
Cl7 -0.00057 -0.00439 -0.00044
Cl8 -0.00006 0.00238 0.00146
Cl9 0.00111 0.00030 -0.00536
Pd1 0.00394 -0.00502 -0.03360
Pd2 0.00279 0.00196 0.00031
Sn1 0.00388 -0.00282 0.00346
Sn2 0.00255 0.01990 -0.01218

Cl4 moved by 0.01500 -0.00003 0.00004
Li1 0.00419 -0.00409 0.00270
Cl1 0.00015 0.00422 -0.00172
Cl2 0.00042 -0.00250 -0.00174
Cl3 0.00041 0.00056 -0.00111
Cl4 -0.05817 -0.02232 -0.06144
Cl5 0.00160 -0.00019 -0.00161
Cl6 -0.00032 0.00075 0.00209
Cl7 0.00025 -0.00352 0.00746
Cl8 -0.00084 0.00092 0.00021
Cl9 0.01188 0.00420 0.00215
Pd1 -0.00017 0.00064 -0.00229
Pd2 0.00247 -0.00067 0.00042
Sn1 0.03754 0.02311 0.05584
Sn2 0.00058 -0.00112 -0.00096

Cl4 moved by -0.01500 0.00003 -0.00004
Li1 -0.00328 0.00528 -0.00272
Cl1 0.00163 -0.00318 0.00066
Cl2 -0.00157 0.00165 0.00142
Cl3 0.00015 0.00108 -0.00116
Cl4 0.05632 0.02134 0.05761
Cl5 0.00089 -0.00081 0.00186
Cl6 0.00074 -0.00116 -0.00039
Cl7 -0.00263 0.00473 -0.00763
Cl8 -0.00089 0.00062 -0.00021
Cl9 -0.01485 -0.00408 -0.00195
Pd1 -0.00128 -0.00057 0.00104
Pd2 0.00043 0.00019 0.00014
Sn1 -0.03372 -0.02540 -0.04920
Sn2 -0.00194 0.00030 0.00053

Cl4 moved by 0.00432 0.01436 -0.00001
Li1 -0.00106 0.00123 -0.00041
Cl1 0.00501 0.02074 0.00310
Cl2 -0.00249 0.00197 0.00259
Cl3 0.00015 0.00135 -0.00024
Cl4 -0.03894 -0.06317 -0.06010
Cl5 0.00173 -0.00012 -0.00094
Cl6 0.00007 0.00079 0.00215
Cl7 -0.00473 0.00260 -0.00582
Cl8 -0.00046 0.00090 0.00037
Cl9 0.00504 0.00271 0.00279
Pd1 0.00090 0.00043 -0.00221
Pd2 0.00036 -0.00087 0.00100
Sn1 0.03484 0.03323 0.06029
Sn2 -0.00044 -0.00179 -0.00257

Cl4 moved by -0.00432 -0.01436 0.00001
Li1 0.00217 -0.00048 0.00051
Cl1 -0.00321 -0.01944 -0.00391
Cl2 0.00136 -0.00280 -0.00292
Cl3 0.00041 0.00028 -0.00203
Cl4 0.03569 0.06286 0.05531
Cl5 0.00075 -0.00089 0.00117
Cl6 0.00033 -0.00122 -0.00049
Cl7 0.00237 -0.00128 0.00554
Cl8 -0.00127 0.00064 -0.00036
Cl9 -0.00791 -0.00279 -0.00271
Pd1 -0.00233 -0.00036 0.00098
Pd2 0.00252 0.00041 -0.00045
Sn1 -0.02997 -0.03594 -0.05281
Sn2 -0.00092 0.00101 0.00218

Cl4 moved by 0.00466 0.00144 0.01418
Li1 0.00389 -0.00633 0.00585
Cl1 0.00178 0.00611 -0.00148
Cl2 -0.00209 0.00186 0.00338
Cl3 -0.00114 0.00098 0.00224
Cl4 -0.07919 -0.05487 -0.13514
Cl5 0.00183 0.00060 0.00013
Cl6 -0.00048 0.00160 0.00387
Cl7 0.00434 -0.00588 0.00941
Cl8 -0.00031 0.00111 0.00027
Cl9 0.00373 0.00302 0.00001
Pd1 0.00301 0.00153 -0.00370
Pd2 0.00204 -0.00071 0.00052
Sn1 0.06246 0.05294 0.12101
Sn2 0.00012 -0.00194 -0.00636

Cl4 moved by -0.00466 -0.00144 -0.01418
Li1 -0.00291 0.00747 -0.00593
Cl1 0.00003 -0.00489 0.00037
Cl2 0.00092 -0.00264 -0.00363
Cl3 0.00168 0.00068 -0.00448
Cl4 0.07274 0.05057 0.12609
Cl5 0.00064 -0.00159 0.00014
Cl6 0.00088 -0.00205 -0.00224
Cl7 -0.00653 0.00690 -0.00945
Cl8 -0.00143 0.00043 -0.00026
Cl9 -0.00660 -0.00306 -0.00001
Pd1 -0.00436 -0.00139 0.00249
Pd2 0.00087 0.00024 0.00006
Sn1 -0.05442 -0.05176 -0.10909
Sn2 -0.00151 0.00111 0.00594

Cl5 moved by 0.01500 -0.00003 0.00004
Li1 0.00067 0.00065 -0.00025
Cl1 0.00108 0.00142 -0.00141
Cl2 -0.00085 -0.00053 0.00061
Cl3 -0.00194 0.00188 0.00224
Cl4 -0.00054 0.00035 -0.00055
Cl5 -0.13473 -0.00490 -0.03066
Cl6 0.00028 0.00152 0.00050
Cl7 0.00308 -0.00271 -0.00069
Cl8 0.00745 0.00080 0.00567
Cl9 0.00115 -0.00184 0.00249
Pd1 0.08126 0.04388 0.01391
Pd2 0.03918 -0.03856 0.00642
Sn1 0.00637 0.00069 -0.00086
Sn2 -0.00246 -0.00264 0.00257

Cl5 moved by -0.01500 0.00003 -0.00004
Li1 0.00029 0.00062 0.00021
Cl1 0.00071 -0.00037 0.00044
Cl2 -0.00032 -0.00027 -0.00088
Cl3 0.00238 -0.00027 -0.00439
Cl4 -0.00124 -0.00045 -0.00148
Cl5 0.13217 0.00187 0.02927
Cl6 0.00005 -0.00195 0.00131
Cl7 -0.00541 0.00391 0.00036
Cl8 -0.00903 0.00094 -0.00553
Cl9 -0.00422 0.00180 -0.00250
Pd1 -0.07859 -0.04083 -0.01367
Pd2 -0.03548 0.03684 -0.00566
Sn1 -0.00237 -0.00389 0.00561
Sn2 0.00104 0.00206 -0.00307

Cl5 moved by 0.00432 0.01436 -0.00001
Li1 0.00030 0.00054 -0.00006
Cl1 0.00144 0.00260 0.00010
Cl2 -0.00050 -0.00055 -0.00012
Cl3 0.00009 0.00310 0.00326
Cl4 -0.00050 0.00035 0.00008
Cl5 -0.04403 -0.13624 0.00066
Cl6 -0.00077 0.00076 0.00086
Cl7 -0.00118 -0.00299 0.00136
Cl8 -0.00294 0.01198 0.00347
Cl9 -0.00273 0.00018 -0.00168
Pd1 0.06882 0.04957 0.01507
Pd2 -0.02078 0.07021 -0.01962
Sn1 0.00297 -0.00045 -0.00013
Sn2 -0.00019 0.00094 -0.00324

Cl5 moved by -0.00432 -0.01436 0.00001
Li1 0.00064 0.00074 0.00004
Cl1 0.00036 -0.00154 -0.00119
Cl2 -0.00067 -0.00026 -0.00018
Cl3 0.00042 -0.00143 -0.00541
Cl4 -0.00129 -0.00048 -0.00215
Cl5 0.03978 0.13653 -0.00304
Cl6 0.00118 -0.00117 0.00086
Cl7 -0.00119 0.00432 -0.00169
Cl8 0.00177 -0.01067 -0.00325
Cl9 -0.00029 -0.00029 0.00174
Pd1 -0.06622 -0.04737 -0.01490
Pd2 0.02584 -0.07382 0.02114
Sn1 0.00082 -0.00277 0.00506
Sn2 -0.00117 -0.00178 0.00299

Cl5 moved by 0.00466 0.00144 0.01418
Li1 0.00060 0.00050 0.00031
Cl1 0.00129 0.00278 -0.00087
Cl2 -0.00075 -0.00022 -0.00096
Cl3 0.00209 0.00322 0.00307
Cl4 -0.00237 -0.00046 -0.00026
Cl5 -0.06961 -0.00559 -0.04531
Cl6 0.00081 -0.00057 0.00089
Cl7 -0.00053 0.00122 -0.00085
Cl8 0.00433 -0.00208 -0.00546
Cl9 0.00068 -0.00217 0.00367
Pd1 0.04608 0.03056 0.02360
Pd2 0.01398 -0.02276 0.01767
Sn1 0.00399 -0.00123 0.00084
Sn2 -0.00059 -0.00318 0.00367

Cl5 moved by -0.00466 -0.00144 -0.01418
Li1 0.00035 0.00079 -0.00034
Cl1 0.00052 -0.00174 -0.00016
Cl2 -0.00041 -0.00059 0.00063
Cl3 -0.00148 -0.00146 -0.00517
Cl4 0.00064 0.00033 -0.00193
Cl5 0.07039 0.00327 0.04569
Cl6 -0.00042 0.00017 0.00082
Cl7 -0.00189 0.00007 0.00065
Cl8 -0.00597 0.00357 0.00534
Cl9 -0.00379 0.00219 -0.00376
Pd1 -0.04566 -0.02922 -0.02446
Pd2 -0.01108 0.02238 -0.01745
Sn1 -0.00043 -0.00210 0.00418
Sn2 -0.00075 0.00235 -0.00403

Cl6 moved by 0.01500 -0.00003 0.00004
Li1 0.00187 0.00044 0.00066
Cl1 0.00133 0.00016 -0.00079
Cl2 0.01162 -0.00143 0.00349
Cl3 0.00118 -0.00308 -0.00175
Cl4 -0.00143 -0.00004 -0.00159
Cl5 0.00135 -0.00154 0.00082
Cl6 -0.15817 0.06466 0.01590
Cl7 0.00064 0.00239 -0.00155
Cl8 0.00216 0.00163 0.00094
Cl9 -0.00191 0.00012 -0.00016
Pd1 -0.00245 0.00161 -0.00078
Pd2 0.00109 -0.00466 0.00431
Sn1 0.00307 -0.00225 0.00376
Sn2 0.13965 -0.05801 -0.02325

Cl6 moved by -0.01500 0.00003 -0.00004
Li1 -0.00088 0.00082 -0.00065
Cl1 0.00048 0.00092 -0.00027
Cl2 -0.01265 0.00058 -0.00350
Cl3 -0.00065 0.00466 -0.00047
Cl4 -0.00038 -0.00009 -0.00051
Cl5 0.00114 0.00056 -0.00062
Cl6 0.14979 -0.06012 -0.01306
Cl7 -0.00295 -0.00109 0.00126
Cl8 -0.00389 -0.00015 -0.00096
Cl9 -0.00111 -0.00020 0.00020
Pd1 0.00104 -0.00155 -0.00046
Pd2 0.00187 0.00413 -0.00373
Sn1 0.00069 -0.00095 0.00134
Sn2 -0.13251 0.05248 0.02145

Cl6 moved by 0.00432 0.01436 -0.00001
Li1 0.00056 0.00094 -0.00037
Cl1 0.00112 0.00038 -0.00041
Cl2 0.00171 -0.00275 0.00018
Cl3 -0.00576 0.00722 0.00041
Cl4 -0.00012 0.00069 0.00029
Cl5 0.00295 -0.00033 -0.00066
Cl6 0.01582 -0.02366 -0.00436
Cl7 -0.00127 0.00078 0.00073
Cl8 0.00132 0.00436 0.00103
Cl9 -0.00154 -0.00005 0.00012
Pd1 -0.00105 -0.00038 -0.00181
Pd2 0.00208 -0.00162 -0.00086
Sn1 0.00094 -0.00188 0.00201
Sn2 -0.01678 0.01630 0.00371

Cl6 moved by -0.00432 -0.01436 0.00001
Li1 0.00038 0.00033 0.00034
Cl1 0.00067 0.00072 -0.00063
Cl2 -0.00293 0.00192 -0.00049
Cl3 0.00641 -0.00570 -0.00265
Cl4 -0.00164 -0.00079 -0.00233
Cl5 -0.00044 -0.00065 0.00087
Cl6 -0.01486 0.02286 0.00604
Cl7 -0.00110 0.00048 -0.00094
Cl8 -0.00314 -0.00284 -0.00109
Cl9 -0.00146 -0.00002 -0.00007
Pd1 -0.00037 0.00045 0.00057
Pd2 0.00081 0.00117 0.00136
Sn1 0.00278 -0.00132 0.00306
Sn2 0.01490 -0.01660 -0.00400

Cl6 moved by 0.00466 0.00144 0.01418
Li1 0.00001 0.00026 -0.00298
Cl1 0.00104 -0.00011 0.00103
Cl2 0.00988 -0.00203 0.00204
Cl3 0.00086 -0.00094 -0.00270
Cl4 0.00022 0.00100 0.00155
Cl5 0.00107 -0.00065 0.00038
Cl6 -0.02764 0.00563 -0.01180
Cl7 -0.00074 0.00034 0.00449
Cl8 0.00094 0.00247 0.00097
Cl9 -0.00168 -0.00032 0.00057
Pd1 -0.00129 -0.00001 0.00016
Pd2 0.00033 -0.00063 -0.00066
Sn1 0.00115 0.00017 -0.00025
Sn2 0.01585 -0.00515 0.00720

Cl6 moved by -0.00466 -0.00144 -0.01418
Li1 0.00093 0.00101 0.00292
Cl1 0.00075 0.00121 -0.00205
Cl2 -0.01082 0.00120 -0.00226
Cl3 -0.00034 0.00262 0.00044
Cl4 -0.00198 -0.00107 -0.00356
Cl5 0.00143 -0.00032 -0.00017
Cl6 0.02862 -0.00629 0.01363
Cl7 -0.00167 0.00093 -0.00486
Cl8 -0.00272 -0.00099 -0.00098
Cl9 -0.00133 0.00024 -0.00051
Pd1 -0.00013 0.00009 -0.00141
Pd2 0.00253 0.00019 0.00116
Sn1 0.00258 -0.00338 0.00530
Sn2 -0.01788 0.00457 -0.00765

Cl7 moved by 0.01500 -0.00003 0.00004
Li1 0.00712 0.00366 0.01010
Cl1 0.00637 0.00185 0.00147
Cl2 -0.00050 -0.00095 -0.00393
Cl3 0.00139 0.00271 -0.00236
Cl4 0.00057 -0.00421 0.00466
Cl5 0.00546 -0.00172 -0.00039
Cl6 0.00197 -0.00082 0.00084
Cl7 -0.06269 0.00918 0.01013
Cl8 -0.00285 0.00399 -0.00077
Cl9 -0.00101 0.00483 -0.00188
Pd1 -0.00274 -0.00479 -0.00186
Pd2 0.03235 -0.00049 -0.01786
Sn1 0.01322 -0.01437 0.00519
Sn2 0.00132 0.00115 -0.00334

Cl7 moved by -0.01500 0.00003 -0.00004
Li1 -0.00614 -0.00251 -0.01035
Cl1 -0.00457 -0.00091 -0.00258
Cl2 -0.00067 0.00016 0.00369
Cl3 -0.00085 -0.00112 0.00009
Cl4 -0.00232 0.00410 -0.00682
Cl5 -0.00303 0.00080 0.00071
Cl6 -0.00159 0.00043 0.00088
Cl7 0.06196 -0.00765 -0.01181
Cl8 0.00119 -0.00248 0.00074
Cl9 -0.00198 -0.00485 0.00190
Pd1 0.00135 0.00486 0.00064
Pd2 -0.03121 -0.00020 0.01996
Sn1 -0.00938 0.01133 -0.00013
Sn2 -0.00276 -0.00197 0.00309

Cl7 moved by 0.00432 0.01436 -0.00001
Li1 0.00395 0.00362 0.00496
Cl1 0.00323 0.00864 -0.00066
Cl2 -0.00015 -0.00002 -0.00197
Cl3 -0.00045 0.00435 0.00366
Cl4 -0.00443 0.00184 -0.00490
Cl5 -0.00072 -0.00353 0.00182
Cl6 0.00238 -0.00073 0.00002
Cl7 -0.01066 -0.05038 0.00606
Cl8 0.00478 0.00532 -0.00447
Cl9 0.00082 0.00973 -0.00010
Pd1 -0.00439 0.00983 -0.00222
Pd2 0.00525 0.01498 -0.00643
Sn1 -0.00002 0.00245 0.00540
Sn2 0.00040 -0.00612 -0.00115

Cl7 moved by -0.00432 -0.01436 0.00001
Li1 -0.00313 -0.00239 -0.00529
Cl1 -0.00151 -0.00751 -0.00041
Cl2 -0.00101 -0.00078 0.00170
Cl3 0.00099 -0.00266 -0.00585
Cl4 0.00262 -0.00203 0.00283
Cl5 0.00320 0.00260 -0.00167
Cl6 -0.00200 0.00033 0.00167
Cl7 0.00935 0.05047 -0.00609
Cl8 -0.00659 -0.00384 0.00464
Cl9 -0.00378 -0.00974 -0.00001
Pd1 0.00287 -0.00964 0.00102
Pd2 -0.00276 -0.01576 0.00740
Sn1 0.00346 -0.00436 -0.00072
Sn2 -0.00172 0.00530 0.00078

Cl7 moved by 0.00466 0.00144 0.01418
Li1 0.00909 0.00552 0.01566
Cl1 0.00345 0.00313 -0.00104
Cl2 0.00008 0.00046 0.00382
Cl3 0.00018 -0.00199 -0.00019
Cl4 0.00616 -0.00867 0.00794
Cl5 0.00178 0.00049 -0.00061
Cl6 -0.00040 0.00081 0.00582
Cl7 -0.00866 0.00100 -0.05401
Cl8 -0.00189 -0.00099 0.00167
Cl9 -0.00143 0.00033 -0.00049
Pd1 -0.00256 0.00246 -0.00065
Pd2 -0.00233 -0.00168 0.01581
Sn1 0.00303 0.00025 0.01187
Sn2 -0.00651 -0.00110 -0.00556

Cl7 moved by -0.00466 -0.00144 -0.01418
Li1 -0.00884 -0.00485 -0.01707
Cl1 -0.00168 -0.00210 0.00003
Cl2 -0.00125 -0.00129 -0.00417
Cl3 0.00038 0.00360 -0.00210
Cl4 -0.00813 0.00874 -0.01027
Cl5 0.00076 -0.00149 0.00086
Cl6 0.00083 -0.00119 -0.00397
Cl7 0.00746 0.00087 0.05525
Cl8 0.00011 0.00254 -0.00165
Cl9 -0.00156 -0.00041 0.00055
Pd1 0.00111 -0.00245 -0.00059
Pd2 0.00498 0.00105 -0.01511
Sn1 0.00071 -0.00336 -0.00690
Sn2 0.00511 0.00032 0.00515

Cl8 moved by 0.01500 -0.00003 0.00004
Li1 0.00080 0.00065 -0.00052
Cl1 0.00078 -0.00072 0.00156
Cl2 -0.00050 -0.00038 -0.00021
Cl3 0.00539 -0.00065 -0.00347
Cl4 -0.00086 0.00036 -0.00049
Cl5 0.00939 -0.00552 0.00325
Cl6 0.00324 0.00124 0.00167
Cl7 -0.00319 0.00718 -0.00119
Cl8 -0.12636 0.00073 -0.02229
Cl9 -0.00212 -0.00035 -0.00041
Pd1 0.07773 0.03953 0.01533
Pd2 0.03176 -0.03357 0.00565
Sn1 0.00311 -0.00241 0.00450
Sn2 0.00082 -0.00610 -0.00336

Cl8 moved by -0.01500 0.00003 -0.00004
Li1 0.00015 0.00062 0.00049
Cl1 0.00102 0.00181 -0.00260
Cl2 -0.00067 -0.00043 -0.00010
Cl3 -0.00496 0.00227 0.00139
Cl4 -0.00092 -0.00047 -0.00157
Cl5 -0.00708 0.00438 -0.00321
Cl6 -0.00282 -0.00159 0.00008
Cl7 0.00083 -0.00584 0.00091
Cl8 0.13018 0.00319 0.02361
Cl9 -0.00090 0.00027 0.00046
Pd1 -0.08438 -0.04226 -0.01764
Pd2 -0.02887 0.03347 -0.00521
Sn1 0.00071 -0.00086 0.00035
Sn2 -0.00230 0.00546 0.00306

Cl8 moved by 0.00432 0.01436 -0.00001
Li1 0.00071 0.00068 -0.00051
Cl1 0.00082 -0.00005 -0.00007
Cl2 -0.00088 -0.00054 0.00069
Cl3 0.00293 -0.00034 -0.00372
Cl4 -0.00074 0.00015 -0.00059
Cl5 0.00328 0.00949 -0.00306
Cl6 0.00197 0.00358 0.00226
Cl7 0.00138 0.00622 -0.00369
Cl8 -0.03629 -0.13034 0.00859
Cl9 -0.00167 0.00016 0.00002
Pd1 0.05607 0.03779 0.01313
Pd2 -0.02696 0.07549 -0.01756
Sn1 0.00077 -0.00226 0.00319
Sn2 -0.00140 0.00000 0.00133

Cl8 moved by -0.00432 -0.01436 0.00001
Li1 0.00025 0.00059 0.00048
Cl1 0.00096 0.00115 -0.00097
Cl2 -0.00029 -0.00026 -0.00097
Cl3 -0.00241 0.00197 0.00155
Cl4 -0.00104 -0.00027 -0.00147
Cl5 -0.00138 -0.01034 0.00307
Cl6 -0.00148 -0.00394 -0.00045
Cl7 -0.00370 -0.00483 0.00329
Cl8 0.04039 0.12872 -0.00626
Cl9 -0.00135 -0.00023 0.00002
Pd1 -0.06084 -0.03888 -0.01508
Pd2 0.02790 -0.07188 0.01669
Sn1 0.00300 -0.00096 0.00180
Sn2 -0.00001 -0.00084 -0.00168

Cl8 moved by 0.00466 0.00144 0.01418
Li1 0.00063 0.00081 0.00000
Cl1 0.00068 0.00059 0.00044
Cl2 -0.00059 -0.00084 -0.00130
Cl3 -0.00229 -0.00054 -0.00198
Cl4 -0.00067 0.00038 -0.00067
Cl5 0.00905 0.00078 -0.00655
Cl6 0.00216 0.00138 0.00183
Cl7 -0.00220 -0.00121 0.00156
Cl8 -0.06170 0.00153 -0.03983
Cl9 -0.00084 0.00072 0.00093
Pd1 0.03863 0.02324 0.02355
Pd2 0.01337 -0.02320 0.01855
Sn1 0.00363 -0.00171 0.00488
Sn2 0.00015 -0.00193 -0.00140

Cl8 moved by -0.00466 -0.00144 -0.01418
Li1 0.00032 0.00047 -0.00005
Cl1 0.00112 0.00046 -0.00147
Cl2 -0.00058 0.00005 0.00100
Cl3 0.00284 0.00221 -0.00022
Cl4 -0.00111 -0.00050 -0.00141
Cl5 -0.00670 -0.00185 0.00688
Cl6 -0.00170 -0.00173 -0.00010
Cl7 -0.00013 0.00256 -0.00180
Cl8 0.06142 0.00078 0.03968
Cl9 -0.00219 -0.00083 -0.00092
Pd1 -0.04141 -0.02381 -0.02476
Pd2 -0.01042 0.02274 -0.01779
Sn1 -0.00001 -0.00157 -0.00001
Sn2 -0.00146 0.00102 0.00099

Cl9 moved by 0.01500 -0.00003 0.00004
Li1 0.00514 -0.00475 0.00042
Cl1 0.01259 -0.00677 -0.00297
Cl2 -0.00034 0.00191 -0.00478
Cl3 0.00076 -0.00039 -0.00388
Cl4 0.01246 0.00257 -0.00033
Cl5 0.00394 -0.00261 0.00185
Cl6 -0.00020 -0.00012 0.00079
Cl7 -0.00070 0.00284 -0.00044
Cl8 -0.00147 0.00078 0.00091
Cl9 -0.16384 -0.01070 0.05206
Pd1 0.00194 0.00176 0.00279
Pd2 0.00159 0.00058 0.00057
Sn1 0.12731 0.01402 -0.04966
Sn2 0.00082 0.00089 0.00268

Cl9 moved by -0.01500 0.00003 -0.00004
Li1 -0.00419 0.00620 -0.00046
Cl1 -0.01102 0.00819 0.00195
Cl2 -0.00087 -0.00272 0.00448
Cl3 -0.00022 0.00204 0.00167
Cl4 -0.01427 -0.00292 -0.00190
Cl5 -0.00143 0.00157 -0.00157
Cl6 0.00060 -0.00028 0.00092
Cl7 -0.00165 -0.00163 0.00019
Cl8 -0.00024 0.00075 -0.00092
Cl9 0.16964 0.01209 -0.05604
Pd1 -0.00341 -0.00170 -0.00404
Pd2 0.00128 -0.00105 0.00001
Sn1 -0.13207 -0.01885 0.05884
Sn2 -0.00215 -0.00168 -0.00312

Cl9 moved by 0.00432 0.01436 -0.00001
Li1 0.00042 -0.00275 0.00073
Cl1 -0.00598 0.00214 0.00075
Cl2 0.00151 0.00295 -0.00608
Cl3 0.00050 0.00030 -0.00227
Cl4 0.00685 0.00228 0.00079
Cl5 0.00028 -0.00032 -0.00112
Cl6 0.00024 -0.00024 0.00051
Cl7 0.00356 0.00960 -0.00214
Cl8 -0.00134 0.00106 0.00112
Cl9 -0.05990 -0.02861 0.02467
Pd1 0.00093 0.00068 0.00117
Pd2 0.00054 0.00017 -0.00043
Sn1 0.05220 0.01229 -0.02021
Sn2 0.00020 0.00045 0.00251

Cl9 moved by -0.00432 -0.01436 0.00001
Li1 0.00046 0.00431 -0.00080
Cl1 0.00784 -0.00109 -0.00182
Cl2 -0.00262 -0.00367 0.00563
Cl3 0.00005 0.00132 0.00002
Cl4 -0.00877 -0.00241 -0.00291
Cl5 0.00221 -0.00064 0.00134
Cl6 0.00016 -0.00016 0.00121
Cl7 -0.00604 -0.00835 0.00206
Cl8 -0.00039 0.00048 -0.00111
Cl9 0.05820 0.02776 -0.02508
Pd1 -0.00233 -0.00057 -0.00240
Pd2 0.00238 -0.00066 0.00097
Sn1 -0.04962 -0.01508 0.02580
Sn2 -0.00153 -0.00124 -0.00290

Cl9 moved by 0.00466 0.00144 0.01418
Li1 0.00167 0.00102 0.00179
Cl1 0.00390 -0.00168 -0.00400
Cl2 -0.00208 -0.00221 0.00316
Cl3 -0.00033 0.00165 0.00347
Cl4 0.00557 0.00305 -0.00147
Cl5 0.00431 -0.00352 0.00373
Cl6 -0.00008 -0.00003 0.00138
Cl7 -0.00234 0.00268 -0.00041
Cl8 -0.00151 0.00094 0.00147
Cl9 -0.00373 0.00307 -0.02178
Pd1 -0.00340 -0.00110 -0.00153
Pd2 0.00144 -0.00002 0.00126
Sn1 -0.00327 -0.00314 0.01618
Sn2 -0.00015 -0.00070 -0.00325

Cl9 moved by -0.00466 -0.00144 -0.01418
Li1 -0.00070 0.00024 -0.00183
Cl1 -0.00203 0.00274 0.00298
Cl2 0.00093 0.00143 -0.00348
Cl3 0.00089 -0.00004 -0.00587
Cl4 -0.00743 -0.00322 -0.00059
Cl5 -0.00169 0.00241 -0.00336
Cl6 0.00048 -0.00036 0.00033
Cl7 -0.00001 -0.00137 0.00015
Cl8 -0.00024 0.00062 -0.00137
Cl9 -0.00019 -0.00309 0.02215
Pd1 0.00196 0.00120 0.00033
Pd2 0.00144 -0.00044 -0.00068
Sn1 0.00776 -0.00001 -0.01158
Sn2 -0.00118 -0.00011 0.00284

Pd1 moved by 0.01500 -0.00003 0.00004
Li1 0.00112 -0.00059 0.00015
Cl1 -0.00150 -0.00235 0.00013
Cl2 -0.00057 0.00041 -0.00031
Cl3 0.01211 0.00487 -0.00960
Cl4 -0.00036 0.00146 0.00252
Cl5 0.07912 0.04420 0.01679
Cl6 -0.00158 -0.00001 0.00082
Cl7 -0.00325 -0.00247 -0.00106
Cl8 0.08292 0.03906 0.01242
Cl9 0.00121 0.00086 -0.00381
Pd1 -0.18999 -0.08157 0.00436
Pd2 0.00301 0.00120 0.00036
Sn1 0.01826 -0.00120 -0.02458
Sn2 -0.00049 -0.00386 0.00183

Pd1 moved by -0.01500 0.00003 -0.00004
Li1 -0.00016 0.00185 -0.00020
Cl1 0.00330 0.00338 -0.00111
Cl2 -0.00060 -0.00122 0.00005
Cl3 -0.01197 -0.00304 0.00805
Cl4 -0.00144 -0.00159 -0.00458
Cl5 -0.08072 -0.04866 -0.01831
Cl6 0.00192 -0.00036 0.00092
Cl7 0.00083 0.00394 0.00083
Cl8 -0.07919 -0.03426 -0.01158
Cl9 -0.00417 -0.00093 0.00380
Pd1 0.18788 0.08154 -0.00534
Pd2 -0.00009 -0.00171 0.00023
Sn1 -0.01472 -0.00197 0.02949
Sn2 -0.00087 0.00303 -0.00224

Pd1 moved by 0.00432 0.01436 -0.00001
Li1 0.00001 -0.00025 -0.00022
Cl1 -0.00161 0.00479 -0.00594
Cl2 -0.00012 -0.00029 -0.00027
Cl3 0.00402 0.00800 0.00062
Cl4 -0.00017 0.00060 0.00125
Cl5 0.06277 0.04817 0.01754
Cl6 0.00119 -0.00100 0.00039
Cl7 -0.00632 0.01087 0.00245
Cl8 0.06360 0.03836 0.01201
Cl9 0.00092 0.00034 -0.00278
Pd1 -0.13306 -0.12632 -0.03568
Pd2 0.00551 0.00853 0.00111
Sn1 0.00727 0.00060 0.00719
Sn2 -0.00401 0.00761 0.00233

Pd1 moved by -0.00432 -0.01436 0.00001
Li1 0.00095 0.00152 0.00016
Cl1 0.00335 -0.00375 0.00488
Cl2 -0.00104 -0.00052 -0.00002
Cl3 -0.00359 -0.00618 -0.00252
Cl4 -0.00164 -0.00073 -0.00333
Cl5 -0.06444 -0.05112 -0.01904
Cl6 -0.00083 0.00064 0.00134
Cl7 0.00407 -0.00954 -0.00275
Cl8 -0.06143 -0.03587 -0.01136
Cl9 -0.00395 -0.00042 0.00286
Pd1 0.13222 0.12717 0.03481
Pd2 -0.00259 -0.00902 -0.00055
Sn1 -0.00368 -0.00374 -0.00172
Sn2 0.00260 -0.00845 -0.00278

Pd1 moved by 0.00466 0.00144 0.01418
Li1 0.00067 0.00020 0.00100
Cl1 -0.00074 -0.00099 0.00149
Cl2 -0.00041 -0.00031 0.00075
Cl3 -0.00551 -0.00092 0.03308
Cl4 -0.00225 -0.00072 -0.00239
Cl5 0.04215 0.02765 0.02530
Cl6 -0.00035 -0.00135 0.00173
Cl7 -0.00345 -0.00052 0.00040
Cl8 0.04453 0.02450 0.02262
Cl9 0.00278 0.00105 -0.00341
Pd1 -0.06254 -0.07168 -0.18739
Pd2 0.00319 0.00157 0.00039
Sn1 -0.01874 0.00927 0.11159
Sn2 0.00066 0.01224 -0.00516

Pd1 moved by -0.00466 -0.00144 -0.01418
Li1 0.00027 0.00109 -0.00105
Cl1 0.00253 0.00223 -0.00253
Cl2 -0.00074 -0.00048 -0.00105
Cl3 0.00532 0.00326 -0.03328
Cl4 0.00043 0.00050 0.00008
Cl5 -0.04169 -0.03030 -0.02555
Cl6 0.00074 0.00097 -0.00004
Cl7 0.00111 0.00171 -0.00056
Cl8 -0.04482 -0.02214 -0.02267
Cl9 -0.00569 -0.00110 0.00345
Pd1 0.06051 0.07271 0.19086
Pd2 -0.00028 -0.00202 0.00013
Sn1 0.02435 -0.01334 -0.11267
Sn2 -0.00205 -0.01307 0.00487

Pd2 moved by 0.01500 -0.00003 0.00004
Li1 -0.00144 -0.00069 -0.00255
Cl1 0.00112 -0.00157 -0.00198
Cl2 -0.00079 0.00149 0.00641
Cl3 -0.00061 -0.00145 -0.00200
Cl4 0.00012 -0.00148 -0.00061
Cl5 0.03807 -0.03527 0.00469
Cl6 -0.00025 0.00062 -0.00020
Cl7 0.03158 -0.00464 -0.01469
Cl8 0.02945 -0.03770 0.00664
Cl9 -0.00136 -0.00105 0.00008
Pd1 0.00085 0.00377 0.00034
Pd2 -0.14950 0.06054 0.06250
Sn1 -0.00397 0.01060 0.00087
Sn2 0.05673 0.00684 -0.05950

Pd2 moved by -0.01500 0.00003 -0.00004
Li1 0.00242 0.00196 0.00253
Cl1 0.00069 0.00271 0.00103
Cl2 -0.00035 -0.00228 -0.00661
Cl3 0.00116 0.00300 -0.00024
Cl4 -0.00191 0.00138 -0.00147
Cl5 -0.03660 0.03626 -0.00473
Cl6 0.00047 -0.00093 0.00205
Cl7 -0.03193 0.00621 0.01275
Cl8 -0.03115 0.03817 -0.00651
Cl9 -0.00166 0.00098 -0.00003
Pd1 -0.00224 -0.00371 -0.00155
Pd2 0.15289 -0.06200 -0.06353
Sn1 0.00780 -0.01396 0.00421
Sn2 -0.05958 -0.00778 0.06208

Pd2 moved by 0.00432 0.01436 -0.00001
Li1 -0.00095 -0.00036 -0.00124
Cl1 0.00107 -0.00079 -0.00103
Cl2 -0.00043 -0.00109 0.00362
Cl3 0.00270 0.00675 -0.00515
Cl4 -0.00102 -0.00099 -0.00121
Cl5 -0.02522 0.07365 -0.01856
Cl6 -0.00412 -0.00010 0.00149
Cl7 0.00816 0.01466 -0.00733
Cl8 -0.02296 0.07100 -0.01850
Cl9 -0.00068 -0.00013 -0.00004
Pd1 0.00110 0.00952 0.00017
Pd2 0.01587 -0.19054 0.07497
Sn1 0.00342 0.00845 -0.00007
Sn2 0.02307 0.00999 -0.02710

Pd2 moved by -0.00432 -0.01436 0.00001
Li1 0.00191 0.00165 0.00125
Cl1 0.00073 0.00193 0.00001
Cl2 -0.00071 0.00029 -0.00394
Cl3 -0.00220 -0.00516 0.00295
Cl4 -0.00078 0.00087 -0.00088
Cl5 0.02512 -0.07150 0.01778
Cl6 0.00453 -0.00030 0.00016
Cl7 -0.00998 -0.01304 0.00647
Cl8 0.02344 -0.07382 0.02030
Cl9 -0.00233 0.00010 0.00006
Pd1 -0.00262 -0.00933 -0.00139
Pd2 -0.01319 0.19064 -0.07494
Sn1 0.00038 -0.01173 0.00509
Sn2 -0.02432 -0.01059 0.02708

Pd2 moved by 0.00466 0.00144 0.01418
Li1 -0.00035 0.00069 0.00212
Cl1 0.00224 -0.00282 0.00129
Cl2 -0.00252 0.00061 0.00551
Cl3 -0.00065 0.00327 -0.00178
Cl4 -0.00049 0.00012 -0.00082
Cl5 0.01485 -0.02488 0.01769
Cl6 0.00340 -0.00217 -0.00132
Cl7 -0.00899 -0.00075 0.01668
Cl8 0.01033 -0.02126 0.01820
Cl9 -0.00112 -0.00109 0.00098
Pd1 -0.00006 0.00285 -0.00024
Pd2 0.02101 0.05380 -0.11968
Sn1 0.00056 -0.00098 0.00101
Sn2 -0.03820 -0.00739 0.06036

Pd2 moved by -0.00466 -0.00144 -0.01418
Li1 0.00135 0.00059 -0.00212
Cl1 -0.00050 0.00394 -0.00238
Cl2 0.00137 -0.00135 -0.00565
Cl3 0.00115 -0.00172 -0.00044
Cl4 -0.00131 -0.00024 -0.00127
Cl5 -0.01234 0.02418 -0.01713
Cl6 -0.00312 0.00184 0.00304
Cl7 0.00712 0.00236 -0.01716
Cl8 -0.01216 0.02229 -0.01833
Cl9 -0.00189 0.00105 -0.00096
Pd1 -0.00143 -0.00276 -0.00100
Pd2 -0.01677 -0.05384 0.11903
Sn1 0.00331 -0.00245 0.00410
Sn2 0.03521 0.00612 -0.05973

Sn1 moved by 0.01500 -0.00003 0.00004
Li1 -0.00781 0.01502 -0.00449
Cl1 0.01906 -0.02103 0.00740
Cl2 0.00008 -0.00239 0.00239
Cl3 -0.00117 0.00072 -0.00270
Cl4 0.03470 0.02278 0.04613
Cl5 0.00551 -0.00071 0.00101
Cl6 0.00140 -0.00151 -0.00018
Cl7 0.01014 -0.00461 -0.00204
Cl8 0.00036 -0.00074 0.00168
Cl9 0.13249 0.01483 -0.05186
Pd1 0.01602 0.00080 -0.02868
Pd2 -0.00444 0.00309 0.00040
Sn1 -0.20370 -0.02838 0.03420
Sn2 -0.00265 0.00213 -0.00326

Sn1 moved by -0.01500 0.00003 -0.00004
Li1 0.00871 -0.01364 0.00446
Cl1 -0.01704 0.02227 -0.00845
Cl2 -0.00126 0.00157 -0.00269
Cl3 0.00172 0.00092 0.00047
Cl4 -0.03658 -0.02371 -0.04968
Cl5 -0.00319 -0.00033 -0.00083
Cl6 -0.00099 0.00112 0.00187
Cl7 -0.01252 0.00583 0.00184
Cl8 -0.00205 0.00231 -0.00169
Cl9 -0.12685 -0.01333 0.04787
Pd1 -0.01698 -0.00069 0.02722
Pd2 0.00738 -0.00358 0.00011
Sn1 0.19837 0.02424 -0.02338
Sn2 0.00127 -0.00298 0.00289

Sn1 moved by 0.00432 0.01436 -0.00001
Li1 0.01017 0.01998 0.00040
Cl1 -0.01827 0.06093 -0.02351
Cl2 -0.00063 -0.00055 0.00194
Cl3 -0.00089 -0.00242 0.00022
Cl4 0.03191 0.03397 0.05404
Cl5 0.00467 -0.00003 0.00002
Cl6 -0.00009 -0.00067 0.00256
Cl7 -0.01007 0.00553 0.00457
Cl8 -0.00124 -0.00010 0.00072
Cl9 0.05221 0.01278 -0.02231
Pd1 0.00453 0.00228 0.00184
Pd2 0.01150 0.00722 -0.00341
Sn1 -0.08090 -0.13966 -0.01230
Sn2 -0.00290 0.00074 -0.00478

Sn1 moved by -0.00432 -0.01436 0.00001
Li1 -0.00918 -0.01871 -0.00062
Cl1 0.01856 -0.05567 0.02108
Cl2 -0.00051 -0.00025 -0.00223
Cl3 0.00145 0.00410 -0.00247
Cl4 -0.03482 -0.03463 -0.05840
Cl5 -0.00223 -0.00094 0.00015
Cl6 0.00049 0.00027 -0.00088
Cl7 0.00806 -0.00569 -0.00458
Cl8 -0.00044 0.00164 -0.00068
Cl9 -0.05413 -0.01323 0.02184
Pd1 -0.00574 -0.00227 -0.00393
Pd2 -0.00869 -0.00780 0.00411
Sn1 0.08565 0.13479 0.02218
Sn2 0.00153 -0.00161 0.00443

Sn1 moved by 0.00466 0.00144 0.01418
Li1 -0.00670 0.00905 -0.00483
Cl1 0.01053 -0.02296 0.01858
Cl2 -0.00021 -0.00354 -0.00803
Cl3 -0.00125 0.00218 -0.00224
Cl4 0.05979 0.04878 0.10915
Cl5 -0.00024 -0.00217 -0.00017
Cl6 0.00164 -0.00148 -0.00232
Cl7 0.00358 0.00204 0.00814
Cl8 0.00148 0.00036 0.00237
Cl9 -0.01133 -0.00206 0.01549
Pd1 -0.02245 0.01301 0.11397
Pd2 -0.00078 -0.00060 -0.00090
Sn1 -0.03172 -0.04661 -0.26273
Sn2 -0.00235 0.00400 0.01354

Sn1 moved by -0.00466 -0.00144 -0.01418
Li1 0.00765 -0.00789 0.00487
Cl1 -0.00866 0.02417 -0.01935
Cl2 -0.00095 0.00275 0.00773
Cl3 0.00169 -0.00047 0.00017
Cl4 -0.06600 -0.05332 -0.11829
Cl5 0.00272 0.00114 0.00032
Cl6 -0.00127 0.00109 0.00404
Cl7 -0.00598 -0.00070 -0.00834
Cl8 -0.00303 0.00120 -0.00230
Cl9 0.00754 0.00187 -0.01493
Pd1 0.01897 -0.01239 -0.10945
Pd2 0.00368 0.00016 0.00140
Sn1 0.04266 0.04720 0.26806
Sn2 0.00099 -0.00479 -0.01392

Sn2 moved by 0.01500 -0.00003 0.00004
Li1 -0.00483 0.00051 -0.00035
Cl1 0.00093 0.00195 0.00106
Cl2 0.03212 0.01508 0.04502
Cl3 0.01454 0.02383 -0.01150
Cl4 0.00036 -0.00020 -0.00060
Cl5 -0.00050 0.00052 0.00071
Cl6 0.13194 -0.05535 -0.01946
Cl7 0.00091 0.00114 -0.00702
Cl8 0.00074 -0.00046 0.00051
Cl9 -0.00002 0.00043 0.00003
Pd1 -0.00057 -0.00346 0.00110
Pd2 0.06024 0.00708 -0.05964
Sn1 -0.00010 -0.00335 0.00161
Sn2 -0.23577 0.01229 0.04855

Sn2 moved by -0.01500 0.00003 -0.00004
Li1 0.00581 0.00075 0.00031
Cl1 0.00087 -0.00084 -0.00209
Cl2 -0.03334 -0.01547 -0.04416
Cl3 -0.01373 -0.02206 0.00917
Cl4 -0.00216 0.00006 -0.00150
Cl5 0.00297 -0.00152 -0.00043
Cl6 -0.14020 0.05969 0.02258
Cl7 -0.00319 0.00015 0.00674
Cl8 -0.00238 0.00192 -0.00041
Cl9 -0.00300 -0.00049 0.00003
Pd1 -0.00095 0.00357 -0.00229
Pd2 -0.05606 -0.00715 0.05731
Sn1 0.00385 0.00012 0.00344
Sn2 0.24149 -0.01872 -0.04870

Sn2 moved by 0.00432 0.01436 -0.00001
Li1 -0.00285 0.00027 0.00346
Cl1 0.00003 0.00492 -0.00197
Cl2 0.02541 0.02020 0.04496
Cl3 0.02772 0.09574 -0.04114
Cl4 -0.00121 -0.00129 -0.00210
Cl5 -0.00155 0.00188 -0.00201
Cl6 -0.01318 0.01534 0.00391
Cl7 0.00090 -0.00534 -0.00269
Cl8 -0.00593 0.00250 0.00027
Cl9 0.00016 0.00057 -0.00073
Pd1 -0.00397 0.00805 0.01287
Pd2 0.02531 0.00980 -0.02668
Sn1 0.00376 -0.00166 0.00580
Sn2 -0.05460 -0.15097 0.00607

Sn2 moved by -0.00432 -0.01436 0.00001
Li1 0.00383 0.00100 -0.00354
Cl1 0.00177 -0.00387 0.00095
Cl2 -0.02625 -0.02124 -0.04415
Cl3 -0.02876 -0.10214 0.04119
Cl4 -0.00058 0.00117 0.00002
Cl5 0.00394 -0.00278 0.00222
Cl6 0.01413 -0.01624 -0.00228
Cl7 -0.00325 0.00669 0.00242
Cl8 0.00423 -0.00098 -0.00022
Cl9 -0.00316 -0.00064 0.00077
Pd1 0.00257 -0.00800 -0.01412
Pd2 -0.02245 -0.01067 0.02721
Sn1 0.00001 -0.00156 -0.00084
Sn2 0.05396 0.15926 -0.00963

Sn2 moved by 0.00466 0.00144 0.01418
Li1 -0.00601 0.00228 0.01208
Cl1 0.00084 0.00353 -0.00487
Cl2 0.06005 0.03952 0.12722
Cl3 -0.00025 -0.00909 0.00901
Cl4 -0.00126 -0.00237 -0.00673
Cl5 0.00310 -0.00380 0.00342
Cl6 0.01639 -0.00480 0.00861
Cl7 -0.00336 0.00013 -0.00669
Cl8 -0.00397 0.00299 -0.00028
Cl9 0.00186 0.00201 -0.00421
Pd1 0.00094 0.00184 -0.00455
Pd2 -0.03663 -0.00640 0.06050
Sn1 -0.00145 -0.00574 0.01767
Sn2 -0.03026 -0.02007 -0.21117

Sn2 moved by -0.00466 -0.00144 -0.01418
Li1 0.00692 -0.00099 -0.01201
Cl1 0.00095 -0.00243 0.00379
Cl2 -0.05690 -0.03706 -0.11910
Cl3 0.00086 0.01116 -0.01153
Cl4 -0.00052 0.00222 0.00463
Cl5 -0.00066 0.00288 -0.00322
Cl6 -0.01528 0.00407 -0.00683
Cl7 0.00112 0.00116 0.00641
Cl8 0.00223 -0.00149 0.00031
Cl9 -0.00482 -0.00205 0.00421
Pd1 -0.00239 -0.00165 0.00347
Pd2 0.04112 0.00619 -0.06092
Sn1 0.00519 0.00253 -0.01260
Sn2 0.02218 0.01544 0.20340
```

### The modes' shifts

Each relaxed mode's eigenvector was applied to the two cells' dynamical matrices, which gives its frequency in each to first order and keeps the modes paired. The bulk modulus from the two cells is 0.2748/0.02400 = 11.4 GPa. For the highest mode the slope is (357.95 − 355.43)/0.2748 = 9.16 cm⁻¹ per GPa, and its Grüneisen parameter, the modulus times the slope over the frequency, is 11.4 × 9.16/356.7 = 0.29. An error bar is half the difference between the slopes from squeezing and from stretching, so it holds both the noise and the curvature.

| cm⁻¹ | Symmetry | Squeezed | Stretched | Slope (cm⁻¹ per GPa) | Grüneisen parameter | Kinetic energy and motion |
| --- | --- | --- | --- | --- | --- | --- |
| 33.42 | A | 34.52 | 32.42 | 7.62 ± 0.13 | 2.61 | Cl 66%, Sn 31% |
| 44.10 | A | 44.67 | 43.59 | 3.92 ± 0.09 | 1.02 | Cl 52%, Sn 43% |
| 56.15 | A | 57.64 | 54.76 | 10.47 ± 0.05 | 2.13 | Cl 56%, Sn 24%, Pd 19% |
| 62.29 | A | 63.14 | 61.51 | 5.94 ± 0.09 | 1.09 | Cl 68%, Sn 17%, Pd 15% |
| 68.34 | A | 69.00 | 67.78 | 4.41 ± 0.20 | 0.74 | Cl 39%, Pd 38%, Sn 22% |
| 74.05 | A | 74.73 | 73.41 | 4.79 ± 0.02 | 0.74 | Cl 67%, Pd 21% |
| 77.99 | A | 78.12 | 77.87 | 0.92 ± 0.05 | 0.14 | Cl 57%, Pd 23%, Sn 19% |
| 81.52 | A | 82.55 | 80.57 | 7.21 ± 0.08 | 1.01 | Cl 63%, Sn 18%, Pd 17% |
| 87.86 | A | 89.83 | 86.01 | 13.91 ± 0.02 | 1.81 | Cl 82% |
| 89.42 | A | 90.43 | 88.50 | 7.01 ± 0.11 | 0.90 | Cl 72%, Pd 24% |
| 99.25 | A | 99.79 | 98.77 | 3.71 ± 0.10 | 0.43 | Cl 63%, Sn 25% |
| 101.13 | A | 102.12 | 100.21 | 6.94 ± 0.04 | 0.79 | Cl 62%, Pd 22% |
| 105.81 | A | 106.46 | 105.21 | 4.55 ± 0.02 | 0.49 | Cl 72%, Pd 16% |
| 108.36 | A | 109.80 | 107.06 | 9.99 ± 0.19 | 1.06 | Cl 66%, Sn 17%, Pd 15% |
| 114.88 | A | 115.04 | 114.75 | 1.05 ± 0.11 | 0.10 | Cl 52%, Pd 42% |
| 120.62 | A | 121.76 | 119.53 | 8.11 ± 0.04 | 0.77 | Cl 76% |
| 122.45 | A | 123.14 | 121.83 | 4.78 ± 0.11 | 0.45 | Cl 71%, Pd 20% |
| 132.54 | A | 133.43 | 131.69 | 6.32 ± 0.09 | 0.55 | Cl 84% |
| 145.53 | A | 145.64 | 145.43 | 0.78 ± 0.02 | 0.06 | Cl 80%, Sn 16% |
| 150.39 | A | 151.43 | 149.38 | 7.45 ± 0.11 | 0.57 | Cl 85% |
| 168.50 | A | 170.67 | 166.39 | 15.58 ± 0.31 | 1.06 | Cl 84% |
| 172.42 | A | 173.16 | 171.70 | 5.32 ± 0.05 | 0.35 | Cl 81% |
| 189.54 | A | 190.53 | 188.58 | 7.12 ± 0.15 | 0.43 | Cl 93%; stretches Sn–Cl |
| 193.10 | A | 193.55 | 192.68 | 3.15 ± 0.01 | 0.19 | Cl 75%, Sn 20% |
| 197.87 | A | 201.03 | 194.50 | 23.78 ± 1.58 | 1.38 | Li 62%, Cl 37% |
| 224.28 | A | 224.76 | 223.80 | 3.49 ± 0.12 | 0.18 | Pd 51%, Cl 32%, Sn 16% |
| 234.81 | A | 235.37 | 234.26 | 4.03 ± 0.08 | 0.20 | Pd 53%, Cl 38%; stretches Pd–Cl |
| 265.69 | A | 266.34 | 265.00 | 4.87 ± 0.31 | 0.21 | Cl 82%; stretches Sn–Cl |
| 274.47 | A | 274.57 | 274.36 | 0.77 ± 0.09 | 0.03 | Cl 98%; stretches Pd–Cl |
| 281.48 | A | 282.66 | 280.31 | 8.56 ± 0.23 | 0.35 | Cl 100%; stretches Pd–Cl |
| 304.02 | A | 305.02 | 303.02 | 7.28 ± 0.25 | 0.27 | Cl 69%, Sn 18%; stretches Sn–Cl |
| 307.12 | A | 308.10 | 306.07 | 7.38 ± 0.47 | 0.28 | Li 69%, Cl 26% |
| 318.88 | A | 319.69 | 318.07 | 5.91 ± 0.22 | 0.21 | Cl 63%, Pd 37%; stretches Pd–Cl |
| 320.27 | A | 320.27 | 320.24 | 0.09 ± 0.11 | 0.00 | Cl 63%, Pd 36%; stretches Pd–Cl |
| 325.49 | A | 326.50 | 324.44 | 7.50 ± 0.43 | 0.26 | Cl 69%, Sn 18%; stretches Sn–Cl |
| 338.53 | A | 338.89 | 338.14 | 2.73 ± 0.20 | 0.09 | Cl 71%, Sn 24%; stretches Sn–Cl |
| 348.88 | A | 350.94 | 346.74 | 15.28 ± 0.80 | 0.50 | Li 54%, Cl 35% |
| 349.68 | A | 350.20 | 349.12 | 3.92 ± 0.26 | 0.13 | Cl 70%, Sn 23%; stretches Sn–Cl |
| 356.71 | A | 357.95 | 355.43 | 9.16 ± 0.49 | 0.29 | Cl 58%, Li 21%, Sn 20%; stretches Sn–Cl |

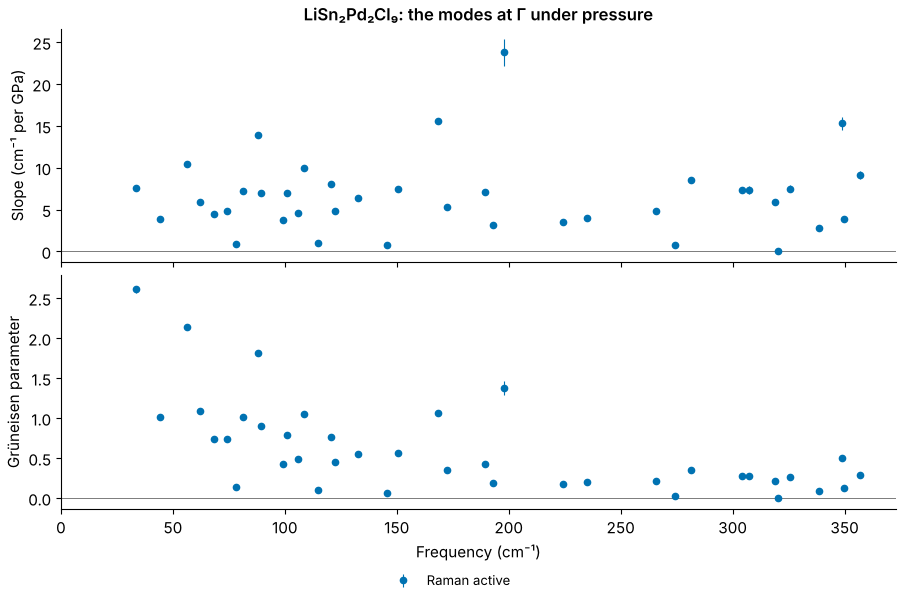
The slope with pressure (top) and the Grüneisen parameter (bottom) of each mode at Γ of polymorph S1 of LiSn2Pd2Cl9. An error bar is half the difference between the slopes from squeezing and from stretching.

The error bars are numerical, and rounded up. They leave out the functional's own error, which is usually the larger, and all effects of temperature.

```
Our DFT code, r²SCAN+rVV10, the forces in the squeezed cell: 14 atoms (P1 at rest), 5×5×3 k-points, 500 eV, 3 s (median of 85 runs) on one NVIDIA H100 GPU
Our DFT code, r²SCAN+rVV10, the forces in the stretched cell: 14 atoms (P1 at rest), 5×5×3 k-points, 500 eV, 3 s (median of 85 runs) on one NVIDIA H100 GPU
```

## Optical properties of LiSn2Pd2Cl9 in polymorph S1

It is one ordered structure, in space group P1.

#### Set-up

The cell has 14 atoms, and these vectors in Å, which fix the axes x, y and z and all fractional coordinates: a₁ = (6.2989, 0.0224, -0.0455); a₂ = (1.8925, 6.3318, -0.0072); a₃ = (3.0837, 0.9617, 9.2220). The ground state is that of r²SCAN+rVV10 in VASP, at 600 eV on a 4×4×3 mesh, with 130 valence electrons.

```
       N       E                     dE             d eps       ncg     rms          rms(c)
DAV:   1    -0.161885788987E+03   -0.16189E+03   -0.31414E+00  7248   0.153E+01    0.302E+00
DAV:   2    -0.161870999721E+03    0.14789E-01   -0.31043E-01  7704   0.803E+00    0.182E+00
DAV:   3    -0.161873599402E+03   -0.25997E-02   -0.74575E-02  7888   0.333E+00    0.927E-01
DAV:   4    -0.161876415582E+03   -0.28162E-02   -0.25146E-02  7880   0.153E+00    0.367E-01
DAV:   5    -0.161876138394E+03    0.27719E-03   -0.27358E-03  7816   0.581E-01    0.210E-01
DAV:   6    -0.161875978807E+03    0.15959E-03   -0.98355E-04  7680   0.262E-01    0.102E-01
DAV:   7    -0.161875953923E+03    0.24884E-04   -0.25455E-04  7400   0.148E-01    0.383E-02
DAV:   8    -0.161875915346E+03    0.38577E-04   -0.38781E-05  5840   0.637E-02    0.202E-02
DAV:   9    -0.161875912131E+03    0.32145E-05   -0.40131E-06  3088   0.366E-02
   1 F= -.16187591E+03 E0= -.16187591E+03  d E =-.510756E-19
```

Its density was then held while many empty bands were found on other meshes. ε₂ is the sum of the squared dipoles of all the vertical transitions at each energy, integrated by tetrahedra, and ε₁ follows from it by the Kramers–Kronig relation. This treats electrons and holes as independent, so it has no excitons, no local fields and no transitions that need a phonon. These are the optical run's main settings.

```
ENCUT = 600
NBANDS = 181
ISMEAR = -5
SIGMA = 0.03
METAGGA = R2SCAN
LUSE_VDW = True
BPARAM = 11.95
CPARAM = 0.0093
ICHARG = 11
LOPTICS = True
OMEGAMAX = 120
NEDOS = 12001
CSHIFT = 1e-06
```

#### Convergence

On the 4×4×2 mesh VASP's real part begins with the static tensor:

```
  frequency dependent      REAL DIELECTRIC FUNCTION (independent particle, no local field effects) density-density
     E(ev)        X           Y           Z          XY          YZ          ZX
    0.000000    4.274640    4.502062    4.787130    0.118495   -0.005992   -0.550104
```

On the 5×5×3 mesh VASP's real part begins with the static tensor:

```
  frequency dependent      REAL DIELECTRIC FUNCTION (independent particle, no local field effects) density-density
     E(ev)        X           Y           Z          XY          YZ          ZX
    0.000000    4.279066    4.509216    4.794708    0.120697   -0.004536   -0.548280
```

| Mesh | Distinct points | Bands | Complete to (eV) | Least direct gap (eV) | ε₁(0) along x | Along y | Along z | Mean |
| --- | --- | --- | --- | --- | --- | --- | --- | --- |
| 4×4×2 | 20 | 184 | 25.78 | 1.430 | 4.275 | 4.502 | 4.787 | 4.521 |
| 5×5×3 | 38 | 192 | 26.65 | 1.448 | 4.279 | 4.509 | 4.795 | 4.528 |

A run is complete up to its top band's lowest level, measured from the valence top. VASP rounds the number of bands up to suit its processors, so two meshes can have unlike numbers. The finer mesh is the one used from here on. As a check, the static limit was also summed directly from the dipoles at the mesh's points, as ε = 1 + (8π e²/V) Σ w r²/ΔE, where r² is the squared dipole as a mean over x, y and z, with e² = 14.400 eV Å, V = 368.26 Å³ and w each point's weight with its spins. That gives 4.529, against 4.528 from VASP. Up to 23 eV, where both runs are complete, this sum is 4.476 on the coarser mesh and 4.477 on the finer. The table shows how this sum and the oscillator strengths build up with the transitions' energy.

| Up to (eV) | ε₁(0) so far | Electrons' worth of strength |
| --- | --- | --- |
| 2 | 1.114 | 0.10 |
| 3 | 1.637 | 0.98 |
| 4 | 2.089 | 2.39 |
| 5 | 2.285 | 3.44 |
| 6 | 2.579 | 5.83 |
| 7 | 2.808 | 8.41 |
| 8 | 3.068 | 12.33 |
| 9 | 3.349 | 17.73 |
| 10 | 3.530 | 22.09 |
| 12 | 3.888 | 33.69 |
| 14 | 4.153 | 45.49 |
| 16 | 4.294 | 53.89 |
| 18 | 4.383 | 60.68 |
| 20 | 4.436 | 65.75 |
| 22 | 4.466 | 69.29 |
| 24 | 4.485 | 71.94 |
| 26 | 4.497 | 73.98 |
| 28 | 4.509 | 76.25 |
| 30 | 4.513 | 77.06 |
| all | 4.529 | 85.84 |

A complete set of bands would give about the cell's 130 electrons, so 44 are missing, all in transitions above 26.65 eV. One electron's strength at the energy ΔE adds (4π e² ħ²/mV)/ΔE² = 3.74 eV²/ΔE² to the static permittivity. So the permittivity here is too low, by at most 44 × 3.74/26.65² = 0.23, and by less as far as those transitions lie higher.

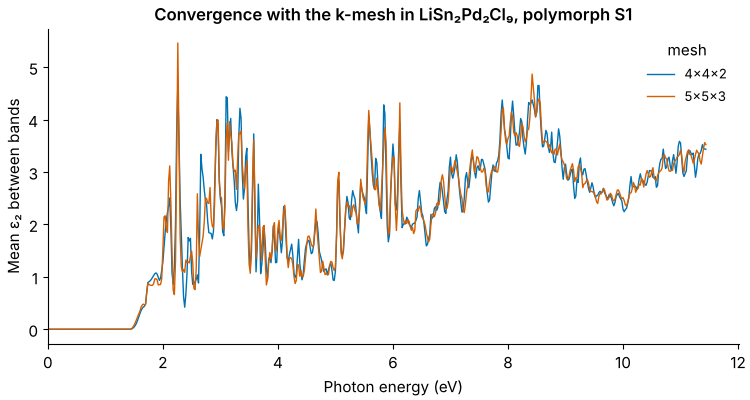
The mean ε₂ of transitions between bands on each k-mesh, as calculated, with no shift and no further smoothing.

#### The gap

The band edges were sought on the finer mesh and in a further run at the held density, at Γ and at the band edges' own points. These are VASP's levels in eV round the gap, where the edges and the least direct gap lie.

```
 k-point     2 :      -0.5000    0.0000   -0.5000
  band No.  band energies     occupation
     64       0.7710      2.00000
     65       1.3410      2.00000
     66       3.0193      0.00000
     67       3.0611      0.00000
 k-point     3 :      -0.5000   -0.5000    0.0000
  band No.  band energies     occupation
     64       0.6979      2.00000
     65       0.8590      2.00000
     66       2.7289      0.00000
     67       3.0308      0.00000
 k-point     1 :       0.0000    0.0000    0.3333
  band No.  band energies     occupation
     64       0.7769      2.00000
     65       1.3251      2.00000
     66       2.7732      0.00000
     67       3.0495      0.00000
```

So r²SCAN+rVV10 has the valence top at (-0.5, 0, -0.5) and the conduction bottom at (-0.5, -0.5, 0), and its gap is 2.7289 − 1.3410 = 1.388 eV. The least direct gap is 1.448 eV, at (0, 0, 0.333).

A semilocal functional tends to make gaps too narrow, so the levels were calculated again in the hybrid HSE06. A gap needs fewer k-points than a spectrum does. It was run at 500 eV on a 3×3×2 mesh, with the band edges' own points added at no weight where the mesh lacks them. r²SCAN was run first with the same settings and no rVV10, to give the starting orbitals and a gap to compare with.

```
 k-point    11 :      -0.5000    0.0000   -0.5000
  band No.  band energies     occupation
     64       0.7819      2.00000
     65       1.3515      2.00000
     66       3.0308      0.00000
     67       3.0750      0.00000
 k-point    12 :      -0.5000   -0.5000    0.0000
  band No.  band energies     occupation
     64       0.7097      2.00000
     65       0.8724      2.00000
     66       2.7429      0.00000
     67       3.0435      0.00000
 k-point     6 :       0.0000    0.0000    0.5000
  band No.  band energies     occupation
     64       0.8138      2.00000
     65       1.3281      2.00000
     66       2.7638      0.00000
     67       3.0614      0.00000
```

Its gap is 2.7429 − 1.3515 = 1.391 eV, and its least direct gap among these few points 1.436 eV. The hybrid then took these settings and cycles.

```
ENCUT = 500
NBANDS = 72
GGA = PE
LHFCALC = True
HFSCREEN = 0.20787
PRECFOCK = Fast
```

```
       N       E                     dE             d eps       ncg     rms          rms(c)
DAV:   1    -0.565777585422E+02   -0.56578E+02   -0.23181E+00  2968   0.130E+01    0.241E+00
DAV:   2    -0.566194502103E+02   -0.41692E-01   -0.26146E-01  3456   0.550E+00    0.196E+00
DAV:   3    -0.566233875667E+02   -0.39374E-02   -0.25729E-02  3040   0.163E+00    0.176E+00
DAV:   4    -0.566236438911E+02   -0.25632E-03   -0.44928E-03  2180   0.898E-01    0.131E+00
DAV:   5    -0.566235330526E+02    0.11084E-03   -0.86353E-04  1236   0.592E-01    0.993E-01
DAV:   6    -0.566234537576E+02    0.79295E-04   -0.53922E-04  1152   0.574E-01    0.751E-01
DAV:   7    -0.566234791043E+02   -0.25347E-04   -0.97877E-04  1248   0.569E-01
   1 F= -.56623479E+02 E0= -.56623479E+02  d E =-.121634E-38
```

These are its levels at every point that was run.

```
 k-point     1 :       0.0000    0.0000    0.0000
  band No.  band energies     occupation
     64      -0.0321      2.00000
     65       0.6347      2.00000
     66       3.2140      0.00000
     67       3.3822      0.00000
 k-point     2 :       0.3333    0.0000    0.0000
  band No.  band energies     occupation
     64       0.0905      2.00000
     65       0.6264      2.00000
     66       3.2665      0.00000
     67       3.3893      0.00000
 k-point     3 :       0.0000    0.3333    0.0000
  band No.  band energies     occupation
     64       0.0292      2.00000
     65       0.3702      2.00000
     66       3.2958      0.00000
     67       3.4033      0.00000
 k-point     4 :       0.3333    0.3333    0.0000
  band No.  band energies     occupation
     64       0.0603      2.00000
     65       0.3380      2.00000
     66       3.1164      0.00000
     67       3.3796      0.00000
 k-point     5 :      -0.3333    0.3333    0.0000
  band No.  band energies     occupation
     64       0.1131      2.00000
     65       0.3349      2.00000
     66       3.2683      0.00000
     67       3.3780      0.00000
 k-point     6 :       0.0000    0.0000    0.5000
  band No.  band energies     occupation
     64       0.1443      2.00000
     65       0.6114      2.00000
     66       3.0730      0.00000
     67       3.3954      0.00000
 k-point     7 :       0.3333    0.0000    0.5000
  band No.  band energies     occupation
     64       0.0846      2.00000
     65       0.6159      2.00000
     66       3.3016      0.00000
     67       3.4179      0.00000
 k-point     8 :       0.0000    0.3333    0.5000
  band No.  band energies     occupation
     64       0.1049      2.00000
     65       0.3543      2.00000
     66       3.2060      0.00000
     67       3.3882      0.00000
 k-point     9 :       0.3333    0.3333    0.5000
  band No.  band energies     occupation
     64       0.0736      2.00000
     65       0.3067      2.00000
     66       3.1333      0.00000
     67       3.3833      0.00000
 k-point    10 :      -0.3333    0.3333    0.5000
  band No.  band energies     occupation
     64       0.1193      2.00000
     65       0.3118      2.00000
     66       3.2581      0.00000
     67       3.4089      0.00000
 k-point    11 :      -0.5000    0.0000   -0.5000
  band No.  band energies     occupation
     64       0.0646      2.00000
     65       0.6189      2.00000
     66       3.3549      0.00000
     67       3.4315      0.00000
 k-point    12 :      -0.5000   -0.5000    0.0000
  band No.  band energies     occupation
     64      -0.0279      2.00000
     65       0.2611      2.00000
     66       3.0958      0.00000
     67       3.3814      0.00000
```

The valence top lies at Γ and the conduction bottom at (0, 0, 0.5), so the gap is 3.0730 − 0.6347 = 2.438 eV. Among these points the least direct gap is 2.462 eV, at (0, 0, 0.5). At the same settings the hybrid thus changes the gap by +1.047 eV. Those settings, with no rVV10, a lower cutoff and fewer points, take the gap from r²SCAN+rVV10's 1.388 to 1.391 eV, which no error bar here covers. Against the gap of the spectrum's own bands, HSE06's lies 2.4383 − 1.3879 = 1.0504 eV higher. Moving all their empty levels up by that puts their least direct gap at 1.448 + 1.050 = 2.50 eV.

For an error bar both were run again on a 2×2×2 mesh. First r²SCAN, then HSE06:

```
 k-point     6 :       0.5000    0.0000    0.5000
  band No.  band energies     occupation
     64       0.7813      2.00000
     65       1.3518      2.00000
     66       3.0302      0.00000
     67       3.0755      0.00000
 k-point     4 :       0.5000    0.5000    0.0000
  band No.  band energies     occupation
     64       0.7088      2.00000
     65       0.8733      2.00000
     66       2.7418      0.00000
     67       3.0445      0.00000
```

```
 k-point     1 :       0.0000    0.0000    0.0000
  band No.  band energies     occupation
     64      -0.0327      2.00000
     65       0.6316      2.00000
     66       3.2134      0.00000
     67       3.3827      0.00000
 k-point     5 :       0.0000    0.0000    0.5000
  band No.  band energies     occupation
     64       0.1440      2.00000
     65       0.6083      2.00000
     66       3.0732      0.00000
     67       3.3956      0.00000
```

Here the gaps are 2.7418 − 1.3518 = 1.390 eV and 3.0732 − 0.6316 = 2.442 eV, so the hybrid's change is +1.052 eV. HSE06's gaps on the two meshes differ by |2.4383 − 2.4416| = 0.0033 eV.

Heavy atoms' orbitals make up part of the band edges, so r²SCAN was also run with spinors and spin–orbit coupling, self-consistently on a 2×2×2 mesh with the band edges' own points added. These are the edges without the coupling, and then with it, where each level holds one electron.

```
 k-point     6 :       0.5000    0.0000    0.5000
  band No.  band energies     occupation
     64       0.7814      2.00000
     65       1.3518      2.00000
     66       3.0303      0.00000
     67       3.0756      0.00000
 k-point     4 :       0.5000    0.5000    0.0000
  band No.  band energies     occupation
     64       0.7088      2.00000
     65       0.8733      2.00000
     66       2.7419      0.00000
     67       3.0445      0.00000
```

```
 k-point     6 :       0.5000    0.0000    0.5000
  band No.  band energies     occupation
    127       0.7950      1.00000
    128       0.7951      1.00000
    129       1.3687      1.00000
    130       1.3687      1.00000
    131       3.0289      0.00000
    132       3.0289      0.00000
    133       3.0836      0.00000
    134       3.0836      0.00000
 k-point     4 :       0.5000    0.5000    0.0000
  band No.  band energies     occupation
    127       0.7470      1.00000
    128       0.7470      1.00000
    129       0.9117      1.00000
    130       0.9117      1.00000
    131       2.7454      0.00000
    132       2.7454      0.00000
    133       3.0472      0.00000
    134       3.0472      0.00000
```

The gap goes from 2.7419 − 1.3518 = 1.390 eV to 2.7454 − 1.3687 = 1.377 eV, a change of -0.013 eV. Added to HSE06's gap, that gives 2.42 eV. The spectrum below leaves the coupling out.

#### Which transitions are allowed

A transition's oscillator strength along an axis is f = ΔE |r|² / (ħ²/2m), with r the dipole between its two states, read from VASP's file WAVEDER. It is added up over degenerate levels, for one spin. ħ²/2m is 3.810 eV Å². Here and below, physical constants are CODATA's. V1 is the highest filled band and C1 the lowest empty one. Here a transition counts as allowed if f reaches 0.05 along some axis, as forbidden if it stays under 0.001, and as weak in between. These are the lowest at the points of the further run, among those from at most the 11 highest filled bands to at most the 7 lowest empty ones, with r²SCAN+rVV10's own energies.

At (0, 0, 0.333):

| ΔE (eV) | From | To | r² along x, y, z (Å²) | f along x | f along y | f along z | Kind |
| --- | --- | --- | --- | --- | --- | --- | --- |
| 1.448 | V1 (Pd d 82% and Cl p 11%) | C1 (Pd d 53%, Cl p 28% and Sn s 14%) | 0.0054, 0.0056, 0.0951 | 0.0021 | 0.0021 | 0.0362 | weak |
| 1.724 | V1 (Pd d 82% and Cl p 11%) | C2 (Pd d 51%, Cl p 29% and Sn s 15%) | 0.0102, 0.0091, 0.1344 | 0.0046 | 0.0041 | 0.0608 | allowed |
| 1.996 | V2 (Pd d 71% and Cl p 24%) | C1 (Pd d 53%, Cl p 28% and Sn s 14%) | 0.0091, 0.0008, 0.2537 | 0.0047 | 0.0004 | 0.1329 | allowed |
| 2.141 | V3 (Pd d 71% and Cl p 25%) | C1 (Pd d 53%, Cl p 28% and Sn s 14%) | 0.0084, 0.0086, 0.1306 | 0.0047 | 0.0048 | 0.0734 | allowed |
| 2.273 | V2 (Pd d 71% and Cl p 24%) | C2 (Pd d 51%, Cl p 29% and Sn s 15%) | 0.0054, 0.0148, 0.1904 | 0.0032 | 0.0088 | 0.1136 | allowed |
| 2.417 | V3 (Pd d 71% and Cl p 25%) | C2 (Pd d 51%, Cl p 29% and Sn s 15%) | 0.0180, 0.0001, 0.1583 | 0.0114 | 0.0001 | 0.1004 | allowed |
| 2.486 | V4 (Pd d 69% and Cl p 26%) | C1 (Pd d 53%, Cl p 28% and Sn s 14%) | 0.1199, 0.0186, 0.0524 | 0.0782 | 0.0121 | 0.0342 | allowed |
| 2.688 | V5 (Pd d 86% and Cl p 11%) | C1 (Pd d 53%, Cl p 28% and Sn s 14%) | 0.0167, 0.0617, 0.0454 | 0.0118 | 0.0435 | 0.0320 | weak |
| 2.740 | V6 (Pd d 81% and Cl p 16%) | C1 (Pd d 53%, Cl p 28% and Sn s 14%) | 0.1274, 0.0228, 0.0997 | 0.0916 | 0.0164 | 0.0717 | allowed |
| 2.762 | V4 (Pd d 69% and Cl p 26%) | C2 (Pd d 51%, Cl p 29% and Sn s 15%) | 0.0515, 0.0437, 0.1133 | 0.0374 | 0.0317 | 0.0822 | allowed |
| 2.831 | V7 (Pd d 69% and Cl p 26%) | C1 (Pd d 53%, Cl p 28% and Sn s 14%) | 0.0489, 0.0208, 0.0487 | 0.0364 | 0.0154 | 0.0362 | weak |
| 2.959 | V8 (Cl p 50% and Pd d 41%) | C1 (Pd d 53%, Cl p 28% and Sn s 14%) | 0.1758, 0.0485, 0.5746 | 0.1365 | 0.0377 | 0.4463 | allowed |

At (-0.5, 0, -0.5):

| ΔE (eV) | From | To | r² along x, y, z (Å²) | f along x | f along y | f along z | Kind |
| --- | --- | --- | --- | --- | --- | --- | --- |
| 1.678 | V1 (Pd d 83% and Cl p 10%) | C1 (Pd d 48%, Cl p 33% and Sn s 15%) | 0.0871, 0.0390, 0.0025 | 0.0384 | 0.0172 | 0.0011 | weak |
| 1.720 | V1 (Pd d 83% and Cl p 10%) | C2 (Pd d 52%, Cl p 28% and Sn s 16%) | 0.0514, 0.0027, 0.1184 | 0.0232 | 0.0012 | 0.0535 | allowed |
| 2.248 | V2 (Pd d 75% and Cl p 22%) | C1 (Pd d 48%, Cl p 33% and Sn s 15%) | 0.0045, 0.0000, 0.0618 | 0.0027 | 0.0000 | 0.0365 | weak |
| 2.290 | V2 (Pd d 75% and Cl p 22%) | C2 (Pd d 52%, Cl p 28% and Sn s 16%) | 0.0002, 0.0102, 0.0209 | 0.0001 | 0.0061 | 0.0126 | weak |
| 2.349 | V3 (Pd d 65% and Cl p 28%) | C1 (Pd d 48%, Cl p 33% and Sn s 15%) | 0.0370, 0.0143, 0.1008 | 0.0228 | 0.0088 | 0.0621 | allowed |
| 2.390 | V3 (Pd d 65% and Cl p 28%) | C2 (Pd d 52%, Cl p 28% and Sn s 16%) | 0.0277, 0.0014, 0.1554 | 0.0174 | 0.0009 | 0.0975 | allowed |
| 2.744 | V4 (Pd d 73% and Cl p 23%) | C1 (Pd d 48%, Cl p 33% and Sn s 15%) | 0.0198, 0.0065, 0.0516 | 0.0143 | 0.0047 | 0.0372 | weak |
| 2.785 | V4 (Pd d 73% and Cl p 23%) | C2 (Pd d 52%, Cl p 28% and Sn s 16%) | 0.0112, 0.0337, 0.0471 | 0.0082 | 0.0247 | 0.0345 | weak |
| 2.933 | V5 (Pd d 91%) | C1 (Pd d 48%, Cl p 33% and Sn s 15%) | 0.0008, 0.0012, 0.0029 | 0.0006 | 0.0009 | 0.0022 | weak |
| 2.975 | V5 (Pd d 91%) | C2 (Pd d 52%, Cl p 28% and Sn s 16%) | 0.0008, 0.0335, 0.0100 | 0.0006 | 0.0262 | 0.0078 | weak |
| 3.018 | V6 (Pd d 81% and Cl p 16%) | C1 (Pd d 48%, Cl p 33% and Sn s 15%) | 0.1197, 0.0211, 0.0087 | 0.0948 | 0.0167 | 0.0069 | allowed |
| 3.060 | V6 (Pd d 81% and Cl p 16%) | C2 (Pd d 52%, Cl p 28% and Sn s 16%) | 0.0058, 0.0417, 0.0200 | 0.0047 | 0.0335 | 0.0161 | weak |

At (-0.5, -0.5, 0):

| ΔE (eV) | From | To | r² along x, y, z (Å²) | f along x | f along y | f along z | Kind |
| --- | --- | --- | --- | --- | --- | --- | --- |
| 1.870 | V1 (Pd d 70% and Cl p 21%) | C1 (Pd d 53%, Cl p 27% and Sn s 15%) | 0.1310, 0.0978, 0.1150 | 0.0643 | 0.0480 | 0.0565 | allowed |
| 2.031 | V2 (Pd d 79% and Cl p 17%) | C1 (Pd d 53%, Cl p 27% and Sn s 15%) | 0.0296, 0.0011, 0.0061 | 0.0158 | 0.0006 | 0.0032 | weak |
| 2.155 | V3 (Pd d 75% and Cl p 22%) | C1 (Pd d 53%, Cl p 27% and Sn s 15%) | 0.1702, 0.6536, 0.0505 | 0.0963 | 0.3698 | 0.0286 | allowed |
| 2.172 | V1 (Pd d 70% and Cl p 21%) | C2 (Pd d 48%, Cl p 30% and Sn s 18%) | 0.0851, 0.0247, 0.3055 | 0.0485 | 0.0141 | 0.1742 | allowed |
| 2.333 | V2 (Pd d 79% and Cl p 17%) | C2 (Pd d 48%, Cl p 30% and Sn s 18%) | 0.0012, 0.0648, 0.0367 | 0.0007 | 0.0397 | 0.0225 | weak |
| 2.349 | V4 (Pd d 82% and Cl p 16%) | C1 (Pd d 53%, Cl p 27% and Sn s 15%) | 0.0287, 0.0479, 0.0001 | 0.0177 | 0.0295 | 0.0001 | weak |
| 2.360 | V5 (Pd d 70% and Cl p 28%) | C1 (Pd d 53%, Cl p 27% and Sn s 15%) | 0.0036, 0.2169, 0.0420 | 0.0022 | 0.1343 | 0.0260 | allowed |
| 2.457 | V3 (Pd d 75% and Cl p 22%) | C2 (Pd d 48%, Cl p 30% and Sn s 18%) | 0.0045, 0.0181, 0.0544 | 0.0029 | 0.0117 | 0.0351 | weak |
| 2.575 | V6 (Pd d 77% and Cl p 19%) | C1 (Pd d 53%, Cl p 27% and Sn s 15%) | 0.0016, 0.0016, 0.0428 | 0.0010 | 0.0011 | 0.0290 | weak |
| 2.651 | V4 (Pd d 82% and Cl p 16%) | C2 (Pd d 48%, Cl p 30% and Sn s 18%) | 0.1427, 0.1873, 0.0025 | 0.0993 | 0.1303 | 0.0017 | allowed |
| 2.662 | V5 (Pd d 70% and Cl p 28%) | C2 (Pd d 48%, Cl p 30% and Sn s 18%) | 0.0006, 0.0270, 0.0812 | 0.0004 | 0.0189 | 0.0567 | allowed |
| 2.714 | V7 (Pd d 83% and Cl p 15%) | C1 (Pd d 53%, Cl p 27% and Sn s 15%) | 0.0043, 0.0152, 0.0018 | 0.0031 | 0.0108 | 0.0013 | weak |

At Γ:

| ΔE (eV) | From | To | r² along x, y, z (Å²) | f along x | f along y | f along z | Kind |
| --- | --- | --- | --- | --- | --- | --- | --- |
| 1.516 | V1 (Pd d 83% and Cl p 11%) | C1 (Pd d 57%, Cl p 27% and Sn s 11%) | 0.0055, 0.0208, 0.0932 | 0.0022 | 0.0083 | 0.0371 | weak |
| 1.716 | V1 (Pd d 83% and Cl p 11%) | C2 (Pd d 47%, Cl p 31% and Sn s 17%) | 0.0011, 0.0000, 0.1549 | 0.0005 | 0.0000 | 0.0698 | allowed |
| 2.128 | V2 (Pd d 75% and Cl p 22%) | C1 (Pd d 57%, Cl p 27% and Sn s 11%) | 0.0015, 0.0081, 0.0048 | 0.0009 | 0.0045 | 0.0027 | weak |
| 2.289 | V3 (Pd d 73% and Cl p 21%) | C1 (Pd d 57%, Cl p 27% and Sn s 11%) | 0.0004, 0.0039, 0.0013 | 0.0002 | 0.0023 | 0.0008 | weak |
| 2.328 | V2 (Pd d 75% and Cl p 22%) | C2 (Pd d 47%, Cl p 31% and Sn s 17%) | 0.0218, 0.0053, 0.0407 | 0.0133 | 0.0032 | 0.0249 | weak |
| 2.489 | V3 (Pd d 73% and Cl p 21%) | C2 (Pd d 47%, Cl p 31% and Sn s 17%) | 0.0086, 0.0094, 0.0826 | 0.0056 | 0.0062 | 0.0540 | allowed |
| 2.611 | V4 (Pd d 74% and Cl p 22%) | C1 (Pd d 57%, Cl p 27% and Sn s 11%) | 0.0228, 0.0570, 0.0137 | 0.0157 | 0.0390 | 0.0094 | weak |
| 2.772 | V5 (Pd d 82% and Cl p 14%) | C1 (Pd d 57%, Cl p 27% and Sn s 11%) | 0.0156, 0.0099, 0.0592 | 0.0114 | 0.0072 | 0.0431 | weak |
| 2.811 | V4 (Pd d 74% and Cl p 22%) | C2 (Pd d 47%, Cl p 31% and Sn s 17%) | 0.0522, 0.0117, 0.0932 | 0.0385 | 0.0087 | 0.0688 | allowed |
| 2.828 | V6 (Pd d 84% and Cl p 14%) | C1 (Pd d 57%, Cl p 27% and Sn s 11%) | 0.0587, 0.0000, 0.0090 | 0.0436 | 0.0000 | 0.0066 | weak |
| 2.933 | V7 (Pd d 71% and Cl p 24%) | C1 (Pd d 57%, Cl p 27% and Sn s 11%) | 0.0180, 0.0203, 0.1121 | 0.0139 | 0.0156 | 0.0863 | allowed |
| 2.972 | V5 (Pd d 82% and Cl p 14%) | C2 (Pd d 47%, Cl p 31% and Sn s 17%) | 0.0066, 0.0895, 0.0530 | 0.0052 | 0.0698 | 0.0414 | allowed |

The lowest transition, at (0, 0, 0.333), goes from Pd d 82% and Cl p 11% to Pd d 53%, Cl p 28% and Sn s 14%. It is weak, with f = 0.036 along z. The lowest allowed one at the points listed lies 0.268 eV higher, at Γ.

#### The spectrum

These are rows of VASP's imaginary part, every 0.1 eV and then every 0.5, on the 5×5×3 mesh, from just under the gap, before any shift.

```
  frequency dependent IMAGINARY DIELECTRIC FUNCTION (independent particle, no local field effects) density-density
     E(ev)      X         Y         Z        XY        YZ        ZX
    1.200000    0.000000    0.000000    0.000000    0.000000    0.000000    0.000000
    1.300000    0.000000    0.000000    0.000000    0.000000    0.000000    0.000000
    1.400000    0.000000    0.000000    0.000000    0.000000    0.000000    0.000000
    1.500000    0.030669    0.072464    0.128958    0.004358   -0.005757   -0.048525
    1.600000    0.259601    0.387669    0.359199    0.041318   -0.060819   -0.219083
    1.700000    0.530648    0.503259    0.351288    0.161255   -0.113977   -0.293176
    1.800000    0.619932    0.470818    1.415139    0.202933   -0.080380   -0.461172
    1.900000    1.061547    0.502301    1.303129    0.455257   -0.201019   -0.576691
    2.000000    0.528688    1.490183    2.582467    0.263099   -0.215011   -0.551034
    2.100000    1.059402    2.006800    4.683995   -0.125960    0.439845   -1.484357
    2.200000    0.490838    0.744018    0.613224   -0.241146    0.081544   -0.264999
    2.300000    1.000893    2.339952    1.976936   -0.474271    0.492361   -0.375510
    2.400000    0.975506    1.143200    1.962148   -0.212536    0.166820   -1.076005
    2.500000    1.047362    2.134114    1.032328    0.354577    0.269851   -0.490897
    2.600000    2.287745    4.754106    1.337811    2.566342    0.991341    0.500930
    2.700000    1.343210    2.269047    1.664373    0.573453    0.207016   -0.824294
    2.800000    2.284009    1.890215    2.955430    0.751988    0.738758   -1.506203
    2.900000    1.868298    1.513339    2.921415    0.283796    0.429469   -1.635544
    3.000000    1.710503    2.547082    3.353234    0.832252    0.196866   -1.350246
    3.100000    2.198565    0.647303    7.970482    0.505958   -1.211534   -3.124846
    3.200000    3.881492    0.840389    6.107042    0.778958   -1.147089   -4.074282
    3.300000    3.584352    0.909935    5.742313    0.667309   -0.901052   -3.296990
    3.400000    2.851303    1.056979    4.815905    0.652888   -0.963472   -2.335891
    3.500000    1.275309    0.731605    1.626348    0.158054   -0.419139   -0.890373
    3.600000    2.052959    1.319509    4.078153    0.393568   -1.241857   -1.796442
    3.700000    1.026692    0.919162    3.214660    0.048824   -0.462796   -0.582502
    3.800000    0.750358    0.714256    0.884829   -0.063076    0.067095   -0.273922
    3.900000    1.105110    2.197938    1.277575    0.482651    0.472839   -0.205039
    4.000000    1.077968    3.266521    1.496484    0.711641    0.450664   -0.025771
    4.100000    1.409276    3.603422    1.700958    0.816750    0.284550   -0.544235
    4.200000    0.901542    2.298237    0.991465    0.441054    0.382448   -0.115211
    4.300000    0.569056    1.522683    0.485721    0.173336    0.233553   -0.107579
    4.400000    1.233831    1.426485    1.024627    0.077721   -0.023260   -0.358184
    4.500000    2.050310    1.341042    1.368459   -0.374763   -0.111766    0.385617
    4.600000    2.120872    1.234114    1.398154   -0.167519   -0.084656    0.499930
    4.700000    2.339555    1.120773    1.444125    0.273692    0.213254    0.771416
    4.800000    1.009720    1.146310    1.416325   -0.213280    0.157602   -0.139981
    4.900000    0.954192    2.131763    0.597169   -0.567777    0.006903    0.108739
    5.000000    0.816582    1.225359    1.443368   -0.521706   -0.204611   -0.123261
    5.100000    1.521430    1.476044    1.184489   -0.681303   -0.325202    0.210635
    5.200000    2.573273    3.370700    1.526478   -0.197680   -0.185180   -0.231588
    5.300000    2.428496    2.852926    1.810762   -0.673764   -0.055819   -0.099821
    5.400000    2.165053    2.598883    1.587356   -0.924937    0.003439   -0.130169
    5.500000    2.520793    2.952099    1.884781   -1.055730   -0.528751    1.019888
    5.600000    3.863006    4.035411    3.350360   -0.865858   -0.383534    1.173759
    5.700000    2.646483    2.433558    2.792215   -0.099152    0.264583    0.810140
    5.800000    2.466510    2.990377    2.370558    0.323520   -0.178414   -0.112121
    5.900000    2.525040    2.970606    1.669705   -0.030444   -0.305942   -0.002000
    6.000000    4.075102    3.962965    1.920811   -0.504044    0.416777    0.319967
    6.100000    4.377305    3.575661    1.664959   -1.067632    0.062801   -0.648949
    6.200000    1.481891    3.062271    1.571897   -0.447796   -0.244916   -0.097643
    6.300000    1.706956    2.877851    1.408178   -0.431261   -0.541476    0.233393
    6.400000    2.728334    2.456943    1.570746    0.253904   -0.122498    0.079483
    6.500000    2.380981    2.677723    1.311052    0.172225   -0.315175    0.116366
    6.600000    2.120001    2.088899    1.036915    0.088570   -0.071979    0.157063
    6.700000    2.043669    2.716875    1.836627   -0.391270   -0.153840    0.072065
    6.800000    2.176269    3.227993    1.711396    0.345551   -0.093418    0.070767
    6.900000    2.210372    3.510390    1.848217    0.779143    0.143010    0.292205
    7.000000    3.412778    3.847030    1.980004    0.871881    0.534397    0.098389
    7.100000    3.104447    3.585894    2.559896    0.627036    0.141714    0.147468
    7.200000    2.331345    3.292079    1.962576    0.546836    0.070193    0.357046
    7.300000    2.564473    3.474644    2.099493   -0.070426    0.197634    0.574838
    7.400000    3.109733    3.459450    2.850310   -0.272646    0.075686    0.328017
    7.500000    2.880308    4.156947    2.545072   -0.459901    0.083197    0.048656
    7.600000    2.819351    3.462227    2.913729    0.133071    0.115826    0.207802
    7.700000    3.096227    2.850484    2.916867    0.222219    0.221830    0.397499
    7.800000    3.174606    2.936020    2.777264   -0.218818    0.103951    0.338916
    7.900000    3.810815    5.110634    3.658868   -0.611285    0.380043    0.281375
    8.000000    3.128921    4.888911    3.153071   -1.163409   -0.184985    0.902821
    8.100000    3.362055    4.255901    3.591967   -0.281984   -0.282739    0.488573
    8.200000    3.441870    3.763949    3.284417    0.185467    0.178288    0.171001
    8.300000    3.785356    3.278427    3.685257    0.105478    0.554185    0.089370
    8.400000    4.484568    4.489840    4.157755    0.228291   -0.019112    0.281788
    8.500000    4.113282    4.575024    3.738465    0.912096    0.008690    0.418537
    8.600000    3.685587    3.366721    3.555441    0.107198    0.189993    0.072631
    8.700000    3.975278    2.902271    3.426371    0.013720    0.114841   -0.024523
    8.800000    3.433005    3.353766    3.175298    0.376321    0.173742    0.006973
    8.900000    3.862617    2.921509    3.847348    0.265200   -0.081392   -0.552058
    9.000000    3.405497    2.766051    2.996095    0.322050   -0.202371   -0.469778
    9.100000    3.201603    2.782667    3.345582    0.205034   -0.117084   -0.154343
    9.200000    3.183421    2.489672    2.879351   -0.092109   -0.268852    0.122716
    9.300000    3.021362    2.075703    2.763564   -0.332203    0.011442   -0.208968
    9.400000    2.866520    2.531802    2.985053   -0.293576   -0.024710   -0.159245
    9.500000    2.680245    2.309103    2.746920    0.161164    0.008099   -0.336348
    9.600000    2.723474    2.234504    2.718678    0.124160    0.025441   -0.223177
    9.700000    2.495080    2.469620    2.763660   -0.013112    0.147410   -0.095672
    9.800000    2.563732    2.625421    2.484344   -0.024456    0.161991   -0.138393
    9.900000    2.698849    2.978759    2.344358   -0.050802    0.204736   -0.199638
   10.000000    2.496965    2.799189    2.277573    0.146765    0.120198   -0.000090
   10.100000    2.479699    2.832947    2.233566   -0.023124    0.197766   -0.075220
   10.200000    2.726533    3.180488    2.457030    0.002027    0.057904    0.138222
   10.300000    2.696359    3.187245    2.275589    0.093078   -0.014091    0.009227
   10.400000    3.039902    3.240337    2.563248    0.155045    0.026770    0.038463
   10.500000    3.143136    3.187522    2.758614    0.171330   -0.096609   -0.115148
   10.600000    2.820587    3.413076    2.540950   -0.183378   -0.219546   -0.046363
   10.700000    3.620769    3.902927    2.505707   -0.089899   -0.030527   -0.045150
   10.800000    3.397555    3.312278    2.374367   -0.122507   -0.075740    0.164809
   10.900000    3.525726    3.364313    2.691906   -0.107798    0.021316    0.018620
   11.000000    3.751949    3.626895    2.882847   -0.183845    0.019860    0.044216
   11.100000    3.591172    3.544005    2.708437    0.067114   -0.074741    0.044518
   11.200000    3.370100    3.639659    2.754911    0.128264   -0.110252    0.193546
   11.300000    3.502504    3.625112    2.972929    0.082144    0.126392    0.313308
   11.400000    3.629467    3.539965    3.105860    0.203838   -0.035993    0.188583
   11.500000    3.577615    3.185806    3.143801    0.192544    0.163611    0.335338
   12.000000    3.328914    3.074947    3.056958    0.132133    0.077954    0.201420
   12.500000    3.137085    2.740866    3.110938   -0.118889   -0.010648   -0.056169
   13.000000    2.515993    2.833127    2.778459   -0.023238   -0.086343   -0.130192
   13.500000    2.098932    2.043067    2.424245    0.025865   -0.104488    0.060609
   14.000000    2.304013    1.877649    2.183246    0.086762   -0.005481   -0.019096
   14.500000    1.760003    1.689317    1.830179    0.015993   -0.059556   -0.073144
   15.000000    1.666535    1.545319    1.744106   -0.002897   -0.000539   -0.013155
   15.500000    1.406263    1.378467    1.524186   -0.031056   -0.019145   -0.012960
   16.000000    1.331506    1.330926    1.367956   -0.003644   -0.038314    0.027223
   16.500000    1.205923    1.290912    1.314759    0.025867    0.052873   -0.018433
   17.000000    1.043474    1.128379    1.238734    0.025792    0.031572    0.001745
   17.500000    0.988735    0.987052    1.065167    0.006050    0.003757    0.015470
   18.000000    0.888286    0.907371    0.994619    0.002101   -0.023106    0.009055
   18.500000    0.830915    0.910139    0.977134   -0.013937   -0.052380    0.004333
   19.000000    0.743168    0.721028    0.762951    0.010728    0.009172    0.000941
   19.500000    0.668154    0.617024    0.742096   -0.015283   -0.005815    0.011058
   20.000000    0.597910    0.554095    0.638202    0.000074    0.038587    0.003716
   20.500000    0.532159    0.503059    0.527044   -0.005713    0.019833    0.001729
   21.000000    0.493228    0.487555    0.530591    0.012865    0.002560    0.020401
   21.500000    0.451217    0.486240    0.497597    0.008516   -0.000672   -0.001345
   22.000000    0.370336    0.399040    0.424529   -0.006205   -0.010405   -0.001717
   22.500000    0.352722    0.370627    0.390658   -0.017402    0.012751   -0.014014
   23.000000    0.318879    0.327746    0.354360   -0.016222    0.000234   -0.002832
   23.500000    0.304676    0.302453    0.318459   -0.005932   -0.005249   -0.018305
```

Every transition under 30 eV was moved up by the 1.050 eV that brings the gap to HSE06's, with its dipole kept, and ε₁ was found again. That takes the mean static permittivity from 4.53 to 3.95, with principal values from 3.52 to 4.38.

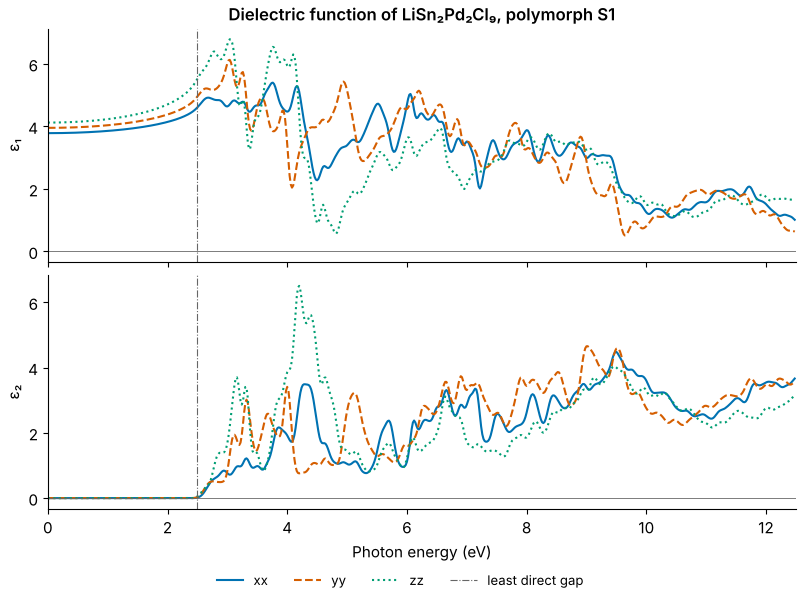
The real (top) and imaginary (bottom) diagonal parts of the dielectric tensor from independent transitions in r²SCAN+rVV10, moved up by 1.05 eV to HSE06's gap, smoothed by 0.05 eV.

The table gives the tensor that results, in the axes above, each value as a mean over 0.02 eV. The complex index is n + ik = √ε, the absorption coefficient is α = 4πk/λ, and the reflectance face on is |(√ε − 1)/(√ε + 1)|². In the table n, k and α are those of the mean of the tensor's diagonal, and R is the mean over its three principal polarisations.

| Energy (eV) | ε₁ xx | ε₁ yy | ε₁ zz | ε₁ xy | ε₁ xz | ε₁ yz | ε₂ xx | ε₂ yy | ε₂ zz | ε₂ xy | ε₂ xz | ε₂ yz | n | k | α (1/µm) | R (%) |
| --- | --- | --- | --- | --- | --- | --- | --- | --- | --- | --- | --- | --- | --- | --- | --- | --- |
| 0.0 | 3.78 | 3.95 | 4.12 | 0.08 | -0.38 | 0.00 | 0.00 | 0.00 | 0.00 | 0.00 | 0.00 | 0.00 | 1.988 | 0.000 | 0.00 | 10.9 |
| 0.5 | 3.80 | 3.97 | 4.15 | 0.09 | -0.39 | 0.00 | 0.00 | 0.00 | 0.00 | 0.00 | 0.00 | 0.00 | 1.994 | 0.000 | 0.00 | 11.0 |
| 1.0 | 3.86 | 4.04 | 4.23 | 0.09 | -0.42 | 0.00 | 0.00 | 0.00 | 0.00 | 0.00 | 0.00 | 0.00 | 2.010 | 0.000 | 0.00 | 11.2 |
| 1.5 | 3.96 | 4.16 | 4.39 | 0.10 | -0.47 | 0.00 | 0.00 | 0.00 | 0.00 | 0.00 | 0.00 | 0.00 | 2.042 | 0.000 | 0.00 | 11.7 |
| 1.6 | 3.99 | 4.19 | 4.44 | 0.11 | -0.48 | 0.00 | 0.00 | 0.00 | 0.00 | 0.00 | 0.00 | 0.00 | 2.051 | 0.000 | 0.00 | 11.8 |
| 1.7 | 4.02 | 4.23 | 4.49 | 0.11 | -0.50 | 0.00 | 0.00 | 0.00 | 0.00 | 0.00 | 0.00 | 0.00 | 2.061 | 0.000 | 0.00 | 12.0 |
| 1.8 | 4.05 | 4.27 | 4.55 | 0.12 | -0.52 | 0.00 | 0.00 | 0.00 | 0.00 | 0.00 | 0.00 | 0.00 | 2.072 | 0.000 | 0.00 | 12.1 |
| 1.9 | 4.10 | 4.32 | 4.62 | 0.12 | -0.54 | 0.00 | 0.00 | 0.00 | 0.00 | 0.00 | 0.00 | 0.00 | 2.085 | 0.000 | 0.00 | 12.3 |
| 2.0 | 4.14 | 4.38 | 4.70 | 0.13 | -0.57 | 0.00 | 0.00 | 0.00 | 0.00 | 0.00 | 0.00 | 0.00 | 2.099 | 0.000 | 0.00 | 12.5 |
| 2.1 | 4.20 | 4.45 | 4.79 | 0.14 | -0.60 | 0.00 | 0.00 | 0.00 | 0.00 | 0.00 | 0.00 | 0.00 | 2.116 | 0.000 | 0.00 | 12.8 |
| 2.2 | 4.26 | 4.52 | 4.91 | 0.15 | -0.64 | -0.01 | 0.00 | 0.00 | 0.00 | 0.00 | 0.00 | 0.00 | 2.136 | 0.000 | 0.00 | 13.0 |
| 2.3 | 4.34 | 4.62 | 5.04 | 0.16 | -0.69 | -0.01 | 0.00 | 0.00 | 0.00 | 0.00 | 0.00 | 0.00 | 2.160 | 0.000 | 0.00 | 13.4 |
| 2.4 | 4.44 | 4.75 | 5.23 | 0.18 | -0.76 | -0.01 | 0.00 | 0.00 | 0.00 | 0.00 | 0.00 | 0.00 | 2.192 | 0.000 | 0.00 | 13.8 |
| 2.5 | 4.60 | 4.95 | 5.52 | 0.20 | -0.87 | -0.02 | 0.00 | 0.01 | 0.01 | 0.00 | 0.00 | 0.00 | 2.241 | 0.002 | 0.04 | 14.5 |
| 2.6 | 4.85 | 5.22 | 5.82 | 0.26 | -1.02 | -0.05 | 0.12 | 0.22 | 0.29 | 0.02 | -0.13 | -0.04 | 2.302 | 0.045 | 1.19 | 15.4 |
| 2.7 | 4.93 | 5.18 | 6.03 | 0.30 | -1.02 | -0.02 | 0.50 | 0.54 | 0.37 | 0.15 | -0.31 | -0.12 | 2.322 | 0.101 | 2.77 | 15.7 |
| 2.8 | 4.81 | 5.15 | 6.44 | 0.24 | -1.02 | 0.06 | 0.65 | 0.52 | 1.43 | 0.19 | -0.50 | -0.11 | 2.346 | 0.185 | 5.24 | 16.2 |
| 2.9 | 4.95 | 5.39 | 6.06 | 0.28 | -1.04 | 0.03 | 0.80 | 0.50 | 1.45 | 0.31 | -0.55 | -0.11 | 2.346 | 0.195 | 5.73 | 16.3 |
| 3.0 | 4.51 | 6.00 | 6.66 | -0.04 | -0.98 | 0.22 | 0.77 | 0.48 | 1.31 | 0.44 | -0.51 | -0.22 | 2.398 | 0.178 | 5.40 | 16.9 |
| 3.1 | 4.86 | 5.30 | 6.49 | -0.30 | -1.23 | 0.42 | 0.79 | 2.37 | 2.99 | 0.13 | -0.76 | 0.25 | 2.395 | 0.428 | 13.46 | 17.9 |
| 3.2 | 4.40 | 4.84 | 2.69 | -0.23 | 0.11 | 0.12 | 1.08 | 1.25 | 3.46 | -0.15 | -1.40 | 0.05 | 2.049 | 0.471 | 15.28 | 15.7 |
| 3.3 | 4.99 | 6.20 | 6.81 | 0.37 | -0.75 | 0.32 | 1.75 | 4.64 | 6.35 | -0.52 | -1.16 | 0.51 | 2.583 | 0.821 | 27.47 | 23.2 |
| 3.4 | 4.50 | 3.85 | 3.60 | 0.58 | -0.71 | -0.14 | 0.81 | 2.02 | 0.52 | -0.61 | -0.36 | 0.40 | 2.016 | 0.277 | 9.55 | 12.6 |
| 3.5 | 4.76 | 4.92 | 4.07 | 0.90 | -0.42 | -0.08 | 1.04 | 1.18 | 1.61 | 0.11 | -0.87 | 0.08 | 2.161 | 0.295 | 10.48 | 14.3 |
| 3.6 | 4.87 | 4.83 | 5.05 | 0.96 | -0.56 | 0.04 | 0.38 | 1.53 | 0.39 | 0.15 | -0.19 | -0.27 | 2.224 | 0.173 | 6.31 | 14.6 |
| 3.7 | 5.14 | 3.94 | 6.06 | 0.01 | -1.68 | -0.04 | 0.92 | 2.33 | 1.10 | 0.65 | -0.30 | 0.11 | 2.268 | 0.320 | 11.99 | 16.0 |
| 3.8 | 5.38 | 3.82 | 6.54 | 0.20 | -1.59 | 0.23 | 2.25 | 1.91 | 3.34 | 0.12 | -2.13 | 0.77 | 2.352 | 0.532 | 20.48 | 17.7 |
| 3.9 | 4.55 | 3.93 | 5.73 | 0.02 | -1.01 | -0.44 | 2.09 | 1.33 | 2.74 | 0.51 | -1.59 | 0.56 | 2.225 | 0.462 | 18.26 | 16.1 |
| 4.0 | 4.35 | 3.27 | 5.73 | 0.16 | -0.94 | -1.52 | 2.09 | 5.18 | 4.68 | 0.61 | -1.50 | 2.48 | 2.283 | 0.872 | 35.36 | 22.3 |
| 4.1 | 4.90 | 1.65 | 6.74 | -0.08 | -1.78 | -1.88 | 1.36 | 0.90 | 3.54 | 0.33 | -1.55 | -0.82 | 2.152 | 0.449 | 18.68 | 13.9 |
| 4.2 | 5.57 | 3.37 | 3.80 | 0.09 | -1.08 | -0.70 | 3.25 | 0.77 | 6.72 | 0.83 | -3.95 | -1.11 | 2.214 | 0.808 | 34.41 | 18.4 |
| 4.3 | 3.88 | 3.65 | 2.77 | -0.24 | 0.76 | -0.26 | 3.47 | 0.74 | 4.87 | 0.48 | -3.17 | -0.66 | 2.001 | 0.756 | 32.95 | 18.3 |
| 4.4 | 2.83 | 4.04 | 1.94 | -0.17 | 1.73 | -0.39 | 3.66 | 1.18 | 6.41 | 0.63 | -3.29 | -0.88 | 1.962 | 0.956 | 42.64 | 21.1 |
| 4.5 | 2.10 | 4.01 | 0.66 | -0.52 | 2.20 | 0.15 | 2.47 | 1.21 | 5.68 | 0.42 | -2.50 | -1.20 | 1.748 | 0.893 | 40.71 | 20.8 |
| 4.6 | 3.22 | 4.76 | 3.42 | -0.16 | 1.13 | -0.40 | 1.61 | 1.20 | 3.91 | 0.40 | -1.43 | -1.14 | 2.026 | 0.553 | 25.80 | 16.3 |
| 4.7 | 2.61 | 4.24 | 1.56 | -0.45 | 2.03 | 0.80 | 1.39 | 1.00 | 3.08 | 0.04 | -0.99 | -0.43 | 1.754 | 0.520 | 24.78 | 17.5 |
| 4.8 | 3.09 | 4.57 | 0.58 | -0.21 | 1.74 | 0.90 | 1.22 | 1.22 | 3.45 | -0.03 | -0.81 | -0.16 | 1.750 | 0.561 | 27.30 | 18.6 |
| 4.9 | 3.41 | 5.51 | 1.30 | 0.12 | 1.52 | 0.78 | 1.20 | 1.22 | 1.67 | 0.18 | -0.44 | 0.26 | 1.881 | 0.362 | 17.96 | 14.8 |
| 5.0 | 3.19 | 5.07 | 1.24 | -0.05 | 1.36 | 0.27 | 1.01 | 2.79 | 1.50 | 0.42 | -0.04 | 0.60 | 1.843 | 0.479 | 24.30 | 13.7 |
| 5.1 | 3.59 | 4.14 | 1.88 | -0.29 | 0.82 | 0.08 | 0.96 | 3.08 | 1.10 | 0.61 | -0.08 | 0.52 | 1.849 | 0.464 | 23.96 | 11.7 |
| 5.2 | 3.19 | 2.70 | 1.33 | -0.78 | 1.40 | 0.12 | 0.92 | 2.86 | 1.36 | 0.61 | -0.41 | 0.43 | 1.637 | 0.523 | 27.56 | 13.5 |
| 5.3 | 3.79 | 2.83 | 2.05 | -0.78 | 1.13 | -0.19 | 0.82 | 2.03 | 1.04 | 0.34 | -0.06 | 0.38 | 1.740 | 0.372 | 20.00 | 10.0 |
| 5.4 | 4.32 | 3.18 | 2.72 | -0.72 | 1.08 | -0.29 | 1.02 | 1.63 | 1.04 | 0.12 | -0.16 | -0.04 | 1.875 | 0.328 | 17.98 | 10.7 |
| 5.5 | 4.89 | 3.51 | 3.17 | -0.86 | 1.43 | -0.21 | 1.26 | 1.14 | 0.79 | -0.10 | 0.23 | 0.00 | 1.982 | 0.268 | 14.96 | 11.1 |
| 5.6 | 4.30 | 3.65 | 3.01 | -0.41 | 1.02 | -0.03 | 2.16 | 1.45 | 1.64 | -0.35 | 0.49 | -0.07 | 1.963 | 0.446 | 25.32 | 12.3 |
| 5.7 | 4.04 | 3.83 | 3.09 | -0.24 | 0.77 | 0.11 | 2.83 | 1.30 | 2.15 | 0.04 | 0.48 | 0.09 | 1.982 | 0.528 | 30.50 | 13.6 |
| 5.8 | 3.04 | 4.24 | 2.77 | -0.83 | 0.12 | -0.11 | 1.31 | 0.94 | 1.04 | 0.10 | 0.32 | 0.16 | 1.854 | 0.296 | 17.38 | 10.1 |
| 5.9 | 3.87 | 4.78 | 2.68 | -0.79 | 0.60 | -0.25 | 0.92 | 1.30 | 0.95 | -0.20 | -0.03 | -0.09 | 1.962 | 0.269 | 16.08 | 11.1 |
| 6.0 | 4.47 | 4.21 | 3.73 | -0.50 | 0.56 | -0.21 | 0.93 | 1.56 | 1.21 | -0.47 | 0.03 | -0.14 | 2.056 | 0.299 | 18.21 | 12.7 |
| 6.1 | 5.09 | 4.79 | 3.20 | -0.50 | 0.72 | -0.18 | 3.87 | 2.20 | 2.67 | -0.29 | 0.86 | 0.18 | 2.191 | 0.665 | 41.09 | 17.3 |
| 6.2 | 4.69 | 5.65 | 3.32 | -0.22 | 0.18 | 0.04 | 1.77 | 2.19 | 1.28 | -0.80 | 0.00 | -0.26 | 2.171 | 0.403 | 25.32 | 14.9 |
| 6.3 | 4.13 | 4.37 | 3.50 | -0.38 | 0.65 | 0.04 | 2.53 | 2.82 | 1.55 | -0.54 | -0.08 | -0.24 | 2.076 | 0.554 | 35.37 | 14.9 |
| 6.4 | 4.10 | 4.20 | 3.44 | -0.14 | 0.88 | -0.08 | 2.33 | 2.69 | 1.71 | -0.78 | -0.23 | -0.20 | 2.052 | 0.547 | 35.47 | 14.8 |
| 6.5 | 4.13 | 4.78 | 3.71 | -0.24 | 1.22 | -0.25 | 3.45 | 2.65 | 2.21 | -0.32 | 1.18 | -0.10 | 2.149 | 0.645 | 42.47 | 16.3 |
| 6.6 | 4.74 | 4.99 | 4.63 | 0.43 | 0.66 | 0.27 | 2.68 | 3.28 | 3.22 | -0.77 | 0.81 | -0.34 | 2.288 | 0.669 | 44.73 | 18.8 |
| 6.7 | 2.98 | 3.22 | 2.60 | 0.85 | -0.16 | 0.42 | 3.16 | 3.47 | 2.47 | -1.04 | 0.90 | -0.42 | 1.891 | 0.802 | 54.46 | 16.7 |
| 6.8 | 3.15 | 4.03 | 2.20 | 0.72 | -0.63 | 0.03 | 2.20 | 2.82 | 2.46 | 0.35 | 0.62 | 0.05 | 1.888 | 0.660 | 45.52 | 14.6 |
| 6.9 | 3.64 | 4.01 | 2.44 | -0.07 | -0.08 | 0.24 | 3.40 | 4.75 | 2.83 | 0.94 | -0.55 | -0.29 | 2.042 | 0.896 | 62.68 | 18.5 |
| 7.0 | 4.29 | 4.01 | 2.42 | -0.60 | 0.32 | 0.49 | 2.41 | 2.83 | 1.41 | -0.17 | 0.10 | 0.22 | 1.972 | 0.562 | 39.87 | 13.5 |
| 7.1 | 2.75 | 2.89 | 2.27 | -0.31 | -0.36 | -0.27 | 2.14 | 3.04 | 1.25 | -0.60 | -0.28 | 0.21 | 1.737 | 0.617 | 44.38 | 11.5 |
| 7.2 | 0.51 | 2.60 | 2.35 | 0.55 | 0.50 | -0.29 | 2.53 | 3.80 | 1.67 | -1.09 | -0.18 | -0.07 | 1.589 | 0.839 | 61.23 | 14.9 |
| 7.3 | 2.92 | 2.70 | 2.60 | 0.57 | 0.54 | -0.17 | 1.74 | 3.01 | 1.40 | -0.20 | 0.08 | -0.31 | 1.756 | 0.584 | 43.23 | 11.7 |
| 7.4 | 3.57 | 2.63 | 2.87 | 0.84 | 0.25 | 0.29 | 1.63 | 2.56 | 1.47 | -0.60 | 0.38 | -0.36 | 1.815 | 0.520 | 38.98 | 12.5 |
| 7.5 | 3.22 | 3.25 | 2.87 | 0.50 | 0.27 | 0.11 | 2.80 | 2.68 | 1.43 | 0.36 | 0.04 | -0.30 | 1.869 | 0.616 | 46.83 | 13.1 |
| 7.6 | 2.93 | 2.93 | 3.01 | 0.26 | 0.29 | 0.34 | 2.44 | 2.33 | 1.30 | 0.14 | 0.17 | -0.21 | 1.808 | 0.559 | 43.10 | 11.9 |
| 7.7 | 3.26 | 3.91 | 3.81 | 0.10 | 0.23 | 0.19 | 1.87 | 2.08 | 1.62 | -0.29 | 0.07 | -0.12 | 1.970 | 0.471 | 36.73 | 12.9 |
| 7.8 | 3.56 | 4.16 | 3.43 | 0.90 | 0.33 | 0.32 | 2.23 | 2.86 | 1.81 | -0.19 | 0.01 | -0.09 | 2.012 | 0.572 | 45.21 | 14.5 |
| 7.9 | 3.63 | 3.77 | 3.47 | 0.83 | 0.43 | 0.54 | 2.27 | 4.26 | 2.16 | 0.58 | 0.35 | -0.51 | 2.032 | 0.712 | 57.04 | 16.1 |
| 8.0 | 4.09 | 3.39 | 3.58 | 0.27 | 0.17 | 0.56 | 2.39 | 3.03 | 1.70 | 0.90 | 0.27 | 0.51 | 2.009 | 0.590 | 47.85 | 14.4 |
| 8.1 | 3.35 | 3.07 | 3.80 | -0.17 | 0.25 | 0.02 | 3.29 | 3.64 | 2.20 | 0.63 | 0.22 | 0.39 | 1.997 | 0.762 | 62.57 | 16.7 |
| 8.2 | 2.67 | 2.76 | 3.07 | -0.38 | 0.41 | 0.09 | 2.63 | 3.50 | 2.28 | 0.61 | 0.26 | 0.18 | 1.847 | 0.759 | 63.08 | 15.1 |
| 8.3 | 3.59 | 3.22 | 3.58 | -0.70 | 0.32 | 0.15 | 2.04 | 2.98 | 1.88 | 0.26 | 0.43 | 0.22 | 1.951 | 0.590 | 49.61 | 14.1 |
| 8.4 | 3.82 | 3.11 | 3.91 | -0.54 | -0.03 | 0.01 | 3.26 | 3.75 | 2.55 | -0.37 | 0.37 | 0.13 | 2.054 | 0.776 | 66.08 | 17.4 |
| 8.5 | 3.18 | 3.18 | 3.34 | -0.23 | -0.07 | 0.08 | 3.15 | 3.98 | 2.51 | -0.59 | 0.13 | 0.17 | 1.974 | 0.814 | 70.09 | 16.9 |
| 8.6 | 3.16 | 2.14 | 3.57 | 0.29 | 0.22 | 0.12 | 2.69 | 3.48 | 2.84 | 0.11 | 0.02 | 0.14 | 1.894 | 0.793 | 69.11 | 16.3 |
| 8.7 | 3.54 | 2.36 | 3.40 | -0.04 | 0.37 | 0.12 | 2.71 | 2.62 | 2.53 | 0.07 | 0.21 | 0.21 | 1.892 | 0.692 | 61.01 | 14.5 |
| 8.8 | 3.44 | 3.07 | 3.42 | -0.26 | 0.20 | -0.02 | 3.28 | 2.89 | 3.04 | 0.17 | 0.62 | 0.35 | 1.978 | 0.776 | 69.18 | 16.4 |
| 8.9 | 3.46 | 4.02 | 3.76 | -0.31 | 0.11 | 0.06 | 3.32 | 3.39 | 3.16 | -0.13 | 0.25 | 0.21 | 2.090 | 0.787 | 71.02 | 17.8 |
| 9.0 | 2.66 | 2.60 | 2.99 | -0.24 | 0.36 | -0.47 | 3.33 | 4.68 | 3.11 | -0.61 | 0.78 | 0.18 | 1.919 | 0.966 | 88.09 | 18.6 |
| 9.1 | 3.26 | 2.16 | 3.41 | 0.69 | -0.32 | -0.04 | 3.57 | 4.48 | 4.08 | -0.34 | 0.70 | -0.27 | 1.993 | 1.014 | 93.56 | 20.7 |
| 9.2 | 3.03 | 1.67 | 2.73 | 0.75 | -0.50 | 0.37 | 3.59 | 4.07 | 3.53 | -0.10 | 0.25 | 0.06 | 1.865 | 0.999 | 93.20 | 19.9 |
| 9.3 | 3.11 | 1.62 | 2.92 | 0.33 | -0.30 | 0.20 | 3.81 | 4.25 | 3.64 | 0.18 | 0.19 | 0.49 | 1.899 | 1.027 | 96.83 | 20.0 |
| 9.4 | 3.09 | 2.38 | 2.72 | 0.46 | -0.08 | -0.42 | 3.91 | 3.59 | 3.93 | 0.21 | 0.25 | 0.38 | 1.926 | 0.989 | 94.22 | 19.4 |
| 9.5 | 2.10 | 1.35 | 1.98 | 0.66 | -0.20 | -0.03 | 4.74 | 4.71 | 4.06 | 0.74 | 0.24 | -0.03 | 1.825 | 1.234 | 118.82 | 23.3 |
| 9.6 | 1.90 | 0.36 | 1.91 | -0.26 | -0.48 | 0.14 | 4.38 | 4.54 | 4.15 | 0.49 | 0.35 | -0.07 | 1.727 | 1.262 | 122.78 | 24.0 |
| 9.7 | 1.83 | 0.69 | 1.67 | -0.03 | -0.37 | -0.05 | 3.87 | 3.27 | 3.63 | 0.37 | 0.25 | 0.14 | 1.621 | 1.108 | 108.98 | 20.2 |
| 9.8 | 1.40 | 1.10 | 1.59 | 0.08 | -0.44 | -0.09 | 3.95 | 3.20 | 3.07 | 0.14 | -0.02 | 0.08 | 1.586 | 1.073 | 106.61 | 19.1 |
| 9.9 | 1.60 | 0.66 | 1.86 | -0.14 | -0.64 | -0.30 | 3.79 | 3.22 | 3.14 | 0.37 | 0.03 | 0.13 | 1.585 | 1.068 | 107.15 | 19.5 |
| 10.0 | 1.26 | 0.84 | 1.33 | -0.11 | -0.23 | -0.20 | 3.71 | 2.70 | 3.24 | 0.40 | -0.73 | -0.06 | 1.509 | 1.065 | 107.93 | 18.6 |
| 10.1 | 1.29 | 1.12 | 1.71 | -0.33 | 0.09 | -0.02 | 3.14 | 2.41 | 3.11 | 0.28 | -0.25 | -0.11 | 1.512 | 0.954 | 97.70 | 16.2 |
| 10.2 | 1.30 | 1.01 | 1.33 | -0.48 | 0.06 | -0.09 | 3.24 | 2.58 | 2.98 | 0.13 | -0.08 | -0.17 | 1.481 | 0.990 | 102.36 | 17.1 |
| 10.3 | 1.29 | 1.05 | 1.36 | -0.41 | -0.22 | 0.23 | 3.28 | 2.50 | 3.54 | -0.30 | -0.18 | 0.07 | 1.512 | 1.027 | 107.24 | 18.0 |
| 10.4 | 1.06 | 1.54 | 1.26 | -0.06 | 0.01 | 0.02 | 3.09 | 2.29 | 3.02 | -0.28 | -0.14 | -0.08 | 1.478 | 0.948 | 99.88 | 16.0 |
| 10.5 | 1.20 | 1.39 | 1.13 | 0.26 | -0.10 | 0.10 | 2.73 | 2.42 | 2.74 | -0.06 | -0.31 | 0.04 | 1.441 | 0.913 | 97.14 | 15.2 |
| 10.6 | 1.34 | 1.58 | 1.25 | 0.01 | 0.12 | 0.09 | 2.57 | 2.16 | 2.53 | 0.15 | -0.38 | -0.02 | 1.446 | 0.836 | 89.84 | 13.5 |
| 10.7 | 1.32 | 1.90 | 1.29 | -0.11 | 0.23 | 0.13 | 2.74 | 2.41 | 2.83 | 0.02 | -0.11 | 0.13 | 1.509 | 0.881 | 95.57 | 14.9 |
| 10.8 | 1.52 | 1.98 | 1.10 | -0.04 | 0.11 | 0.05 | 2.46 | 2.51 | 2.54 | 0.03 | -0.11 | 0.16 | 1.495 | 0.837 | 91.57 | 13.9 |
| 10.9 | 1.63 | 2.01 | 1.20 | -0.03 | 0.10 | 0.03 | 2.49 | 2.60 | 2.30 | -0.02 | -0.17 | 0.07 | 1.509 | 0.816 | 90.19 | 13.4 |
| 11.0 | 1.49 | 1.76 | 1.28 | 0.04 | 0.27 | -0.05 | 2.50 | 2.86 | 2.35 | 0.00 | -0.07 | 0.15 | 1.499 | 0.857 | 95.57 | 14.2 |
| 11.1 | 1.73 | 1.88 | 1.43 | -0.10 | 0.15 | -0.05 | 2.33 | 2.74 | 2.03 | 0.09 | 0.05 | 0.18 | 1.514 | 0.781 | 87.92 | 12.6 |
| 11.2 | 1.98 | 2.00 | 1.70 | 0.01 | 0.25 | -0.21 | 2.68 | 2.92 | 2.33 | -0.07 | -0.01 | 0.17 | 1.604 | 0.824 | 93.50 | 14.0 |
| 11.3 | 1.95 | 1.91 | 1.67 | 0.05 | 0.05 | -0.19 | 2.71 | 3.08 | 2.24 | 0.09 | 0.13 | 0.11 | 1.596 | 0.838 | 95.94 | 14.2 |
| 11.4 | 1.92 | 1.67 | 1.78 | -0.01 | 0.08 | -0.10 | 2.84 | 3.08 | 2.42 | 0.13 | 0.01 | -0.02 | 1.596 | 0.871 | 100.64 | 14.8 |
| 11.5 | 1.84 | 1.62 | 1.69 | -0.12 | 0.02 | -0.23 | 3.08 | 3.04 | 2.67 | 0.18 | -0.02 | 0.08 | 1.599 | 0.917 | 106.85 | 15.8 |
| 11.6 | 1.64 | 1.73 | 1.48 | -0.28 | 0.14 | -0.19 | 2.93 | 3.09 | 2.60 | -0.04 | -0.07 | -0.25 | 1.567 | 0.917 | 107.79 | 15.7 |
| 11.7 | 2.14 | 1.73 | 1.50 | -0.10 | 0.19 | 0.06 | 2.98 | 3.65 | 2.43 | -0.18 | -0.15 | -0.19 | 1.629 | 0.928 | 110.01 | 16.1 |
| 11.8 | 1.75 | 1.14 | 1.57 | -0.05 | 0.31 | -0.02 | 3.65 | 3.62 | 2.51 | -0.16 | 0.10 | -0.05 | 1.592 | 1.024 | 122.46 | 18.0 |
| 11.9 | 1.67 | 1.25 | 1.87 | -0.04 | 0.12 | 0.07 | 3.40 | 3.26 | 2.43 | 0.02 | 0.13 | -0.04 | 1.584 | 0.957 | 115.37 | 16.6 |
| 12.0 | 1.57 | 1.28 | 1.75 | 0.01 | 0.18 | -0.01 | 3.51 | 3.56 | 2.80 | -0.12 | 0.05 | 0.08 | 1.607 | 1.025 | 124.64 | 18.1 |
| 12.1 | 1.27 | 1.14 | 1.53 | 0.17 | 0.19 | -0.09 | 3.39 | 3.19 | 2.56 | -0.03 | 0.09 | -0.09 | 1.522 | 1.001 | 122.82 | 17.3 |
| 12.2 | 1.07 | 1.09 | 1.63 | 0.09 | 0.31 | 0.01 | 3.51 | 3.76 | 2.87 | 0.12 | 0.11 | -0.10 | 1.561 | 1.083 | 133.94 | 19.3 |
| 12.3 | 1.29 | 0.86 | 1.76 | 0.01 | 0.25 | 0.19 | 3.36 | 3.61 | 2.88 | 0.05 | 0.24 | -0.04 | 1.555 | 1.055 | 131.58 | 18.7 |
| 12.4 | 1.10 | 0.63 | 1.63 | 0.02 | 0.06 | 0.00 | 3.36 | 3.28 | 2.90 | 0.13 | 0.25 | 0.01 | 1.498 | 1.062 | 133.47 | 18.9 |
| 12.5 | 0.79 | 0.39 | 1.47 | -0.08 | 0.18 | 0.10 | 3.60 | 3.57 | 3.25 | 0.19 | 0.27 | 0.10 | 1.495 | 1.162 | 147.19 | 21.2 |
| 13.0 | 0.51 | 0.20 | 1.07 | -0.07 | -0.15 | -0.03 | 3.43 | 3.20 | 3.15 | 0.19 | 0.28 | 0.01 | 1.398 | 1.166 | 153.69 | 21.5 |
| 13.5 | -0.04 | -0.04 | 0.51 | -0.02 | -0.20 | -0.19 | 3.29 | 2.75 | 3.04 | -0.12 | -0.04 | 0.04 | 1.260 | 1.202 | 164.46 | 23.3 |
| 14.0 | -0.35 | -0.15 | 0.13 | 0.11 | -0.06 | 0.04 | 2.53 | 2.91 | 2.87 | -0.01 | -0.10 | -0.11 | 1.151 | 1.203 | 170.64 | 24.4 |
| 14.5 | -0.36 | -0.40 | -0.12 | 0.04 | 0.07 | -0.04 | 2.37 | 2.26 | 2.56 | 0.02 | 0.06 | -0.01 | 1.031 | 1.164 | 171.05 | 24.9 |
| 15.0 | -0.23 | -0.33 | -0.24 | 0.06 | 0.00 | 0.00 | 2.29 | 1.91 | 2.17 | 0.12 | 0.01 | -0.01 | 0.967 | 1.097 | 166.83 | 23.9 |
| 15.5 | -0.41 | -0.16 | -0.29 | -0.09 | -0.05 | 0.06 | 1.80 | 1.76 | 1.97 | 0.04 | -0.04 | -0.14 | 0.888 | 1.037 | 162.84 | 23.5 |
| 16.0 | -0.26 | -0.21 | -0.18 | 0.03 | 0.08 | -0.02 | 1.56 | 1.45 | 1.72 | 0.02 | -0.04 | 0.05 | 0.829 | 0.950 | 154.12 | 22.0 |
| 16.5 | -0.36 | -0.20 | -0.33 | -0.07 | -0.03 | -0.01 | 1.41 | 1.45 | 1.58 | 0.07 | 0.04 | -0.01 | 0.779 | 0.951 | 159.03 | 23.4 |
| 17.0 | -0.23 | -0.13 | -0.13 | -0.02 | 0.01 | 0.00 | 1.34 | 1.42 | 1.35 | 0.00 | 0.01 | -0.04 | 0.779 | 0.878 | 151.36 | 20.9 |
| 17.5 | -0.27 | -0.12 | -0.11 | 0.05 | 0.03 | -0.01 | 1.21 | 1.27 | 1.27 | 0.04 | 0.02 | 0.06 | 0.739 | 0.844 | 149.63 | 21.0 |
| 18.0 | -0.24 | -0.23 | -0.12 | -0.01 | 0.01 | 0.03 | 1.13 | 1.26 | 1.28 | 0.04 | 0.00 | 0.01 | 0.722 | 0.848 | 154.78 | 21.7 |
| 18.5 | -0.22 | -0.32 | -0.23 | -0.03 | -0.01 | -0.04 | 1.08 | 1.10 | 1.21 | 0.00 | 0.05 | 0.00 | 0.672 | 0.839 | 157.38 | 23.2 |
| 19.0 | -0.13 | -0.22 | -0.18 | -0.02 | -0.02 | -0.05 | 0.91 | 1.00 | 1.08 | 0.01 | 0.03 | -0.02 | 0.646 | 0.771 | 148.40 | 21.8 |
| 19.5 | -0.12 | -0.14 | -0.14 | -0.03 | -0.01 | -0.03 | 0.84 | 0.86 | 0.94 | -0.02 | 0.00 | -0.03 | 0.617 | 0.715 | 141.35 | 21.1 |
| 20.0 | -0.19 | -0.22 | -0.16 | -0.01 | -0.01 | 0.05 | 0.76 | 0.77 | 0.79 | 0.01 | 0.03 | 0.01 | 0.550 | 0.701 | 142.03 | 24.0 |
| 20.5 | -0.12 | -0.08 | -0.08 | 0.01 | -0.01 | 0.00 | 0.65 | 0.61 | 0.68 | -0.01 | 0.01 | 0.00 | 0.528 | 0.609 | 126.59 | 22.0 |
| 21.0 | -0.06 | -0.02 | -0.07 | 0.01 | -0.02 | 0.03 | 0.62 | 0.53 | 0.65 | 0.00 | 0.01 | 0.01 | 0.525 | 0.572 | 121.73 | 20.8 |
| 21.5 | -0.01 | -0.01 | -0.03 | -0.02 | -0.01 | 0.01 | 0.56 | 0.53 | 0.56 | 0.02 | 0.00 | 0.02 | 0.517 | 0.533 | 116.17 | 20.0 |
| 22.0 | 0.03 | 0.07 | 0.06 | 0.00 | -0.01 | 0.01 | 0.46 | 0.47 | 0.50 | 0.01 | 0.02 | 0.01 | 0.517 | 0.463 | 103.24 | 17.8 |
| 22.5 | 0.10 | 0.13 | 0.12 | -0.01 | -0.03 | -0.02 | 0.40 | 0.43 | 0.45 | 0.00 | 0.00 | 0.01 | 0.529 | 0.403 | 91.97 | 15.4 |
| 23.0 | 0.12 | 0.13 | 0.12 | -0.01 | -0.02 | -0.01 | 0.38 | 0.40 | 0.44 | 0.00 | 0.00 | 0.00 | 0.524 | 0.389 | 90.59 | 15.2 |
| 23.5 | 0.17 | 0.17 | 0.14 | -0.01 | -0.01 | 0.00 | 0.35 | 0.36 | 0.38 | -0.02 | -0.02 | 0.01 | 0.528 | 0.343 | 81.62 | 13.9 |
| 24.0 | 0.22 | 0.22 | 0.21 | 0.00 | 0.00 | -0.01 | 0.30 | 0.32 | 0.35 | -0.01 | -0.01 | 0.00 | 0.549 | 0.295 | 71.72 | 11.7 |
| 24.5 | 0.25 | 0.25 | 0.26 | 0.01 | 0.00 | -0.01 | 0.29 | 0.30 | 0.30 | 0.00 | -0.01 | 0.00 | 0.566 | 0.262 | 65.18 | 10.2 |
| 25.0 | 0.26 | 0.27 | 0.28 | -0.01 | -0.01 | -0.01 | 0.26 | 0.28 | 0.30 | 0.01 | 0.00 | 0.00 | 0.572 | 0.243 | 61.46 | 9.6 |

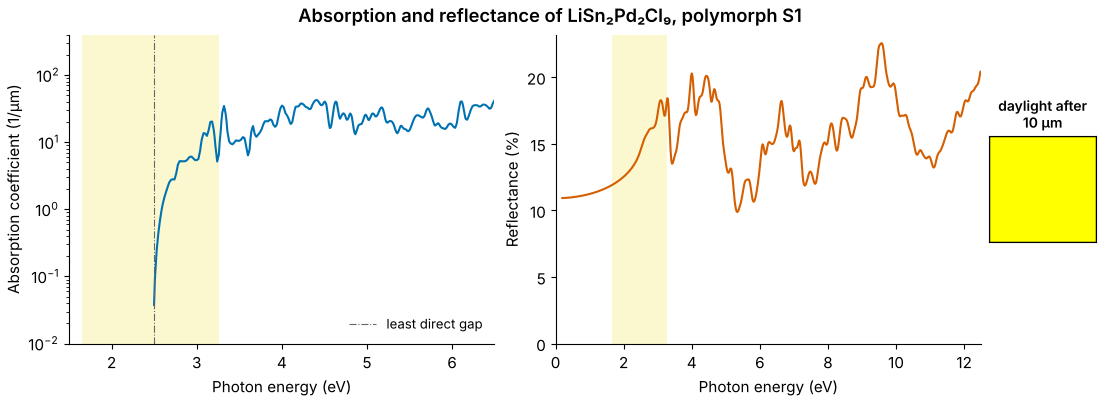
The absorption coefficient of the mean permittivity (left), and the reflectance face on as a mean over polarisations, smoothed by 0.05 eV (middle), moved up by 1.05 eV to HSE06's gap. Yellow marks the visible range. The square is the colour of daylight after 10 µm of the crystal, with no loss to reflection.

Daylight that has passed 10 µm of the crystal has the CIELAB coordinates L* 98, a* -23, b* 118, which is yellow. With no shift it has L* 0, a* 0, b* 0, which is black. Daylight and the eye are the CIE's standards, D65 and the observer of 1931.

These are the most prominent peaks of the mean ε₂ between bands below 12 eV, after smoothing by 0.1 eV. The shares are those of the transitions within 0.25 eV of each, by the shells on which they start and end.

| Energy (eV) | ε₂ | Largest shares |
| --- | --- | --- |
| 3.26 | 2.09 | Pd d → Pd d 37%, Pd d → Cl p 21% and Pd d → Sn s 11% |
| 4.28 | 3.26 | Cl p → Pd d 25%, Pd d → Pd d 22% and Cl p → Cl p 14% |
| 5.66 | 1.60 | Cl p → Pd d 19%, Pd d → Sn p 15% and Cl p → Cl p 13% |
| 6.66 | 3.00 | Cl p → Pd d 20%, Pd d → Sn p 14% and Cl p → Cl p 13% |
| 9.50 | 4.15 | Cl p → Sn p 27%, Cl p → Cl p 14% and Pd d → Sn p 10% |

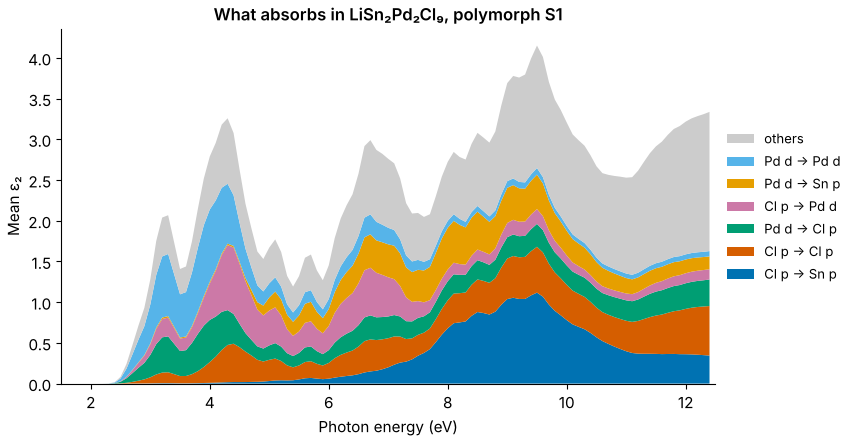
The mean ε₂, moved up by 1.05 eV to HSE06's gap, smoothed by 0.1 eV and split by the shells on which its transitions start and end. The shares are those at the coarser mesh's points, by the states' weights in the atoms' spheres.

#### Energy loss and films

A fast electron loses energy in proportion to −Im(1/ε), which peaks at a plasmon, where ε₁ passes through zero. A peak at which ε₁ stays far from zero comes from transitions between bands, and the main plasmon can lie above the range shown. Local fields, which are left out, move such peaks, and transitions above 30 eV count here only by their static part. The curve is highest near the end of its range, and isn't reliable there, since local fields can damp such a rise strongly and the calculated bands are running out.

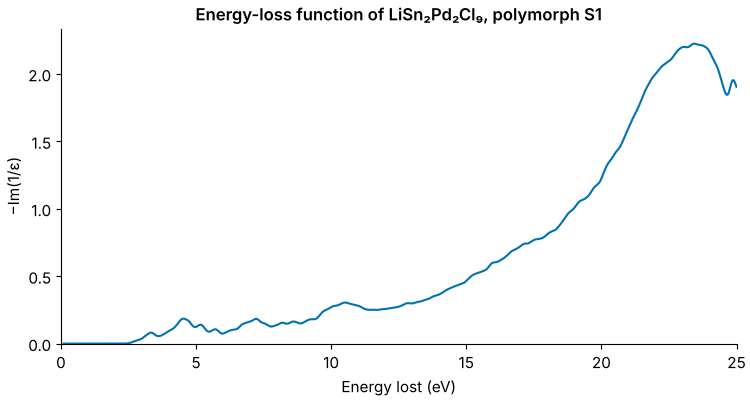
The loss function of the mean permittivity, as fast electrons would see it at small angles, moved up by 1.05 eV to HSE06's gap, smoothed by 0.1 eV.

| Peak (eV) | −Im(1/ε) | ε₁ there | ε₂ there |
| --- | --- | --- | --- |
| 23.44 | 2.22 | 0.16 | 0.38 |

A free-standing film of thickness d passes the share |(1 − r²) e^(iδ) / (1 − r² e^(2iδ))|² of the light, with r = (√ε − 1)/(√ε + 1) and δ = 2π √ε d/λ. The table gives it in %, for the mean permittivity.

| Wavelength (nm) | 50 nm | 200 nm | 1000 nm |
| --- | --- | --- | --- |
| 193 | 15.3 | 0.1 | 0.0 |
| 248 | 25.9 | 0.6 | 0.0 |
| 355 | 40.4 | 8.9 | 0.0 |
| 405 | 33.4 | 6.6 | 0.0 |
| 486 | 53.5 | 79.7 | 39.8 |
| 589 | 64.4 | 60.6 | 82.5 |
| 656 | 68.8 | 73.4 | 66.1 |
| 1064 | 84.5 | 78.5 | 82.7 |
| 1550 | 91.9 | 64.0 | 65.5 |
| 2500 | 96.7 | 71.7 | 66.3 |

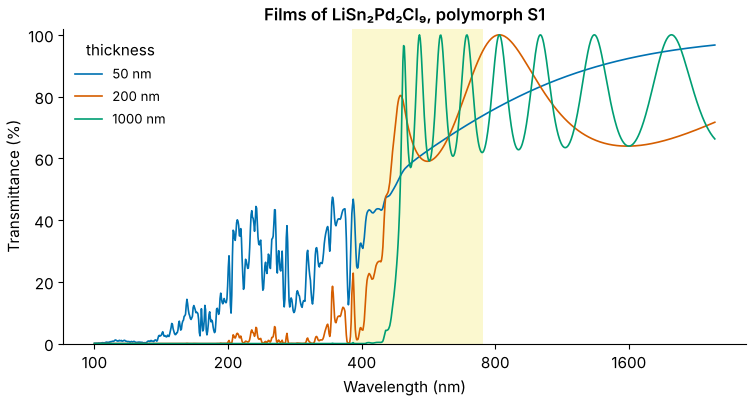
The transmittance of free-standing films of fine grains, with their interference fringes, moved up by 1.05 eV to HSE06's gap. Yellow marks the visible range.

#### Refractive index

Under the gap the principal indices are the roots of the tensor's eigenvalues, and the birefringence is the greatest less the least. The lattice's part, which lowers the index in the infrared, is left out.

| Wavelength (nm) | Least | Middle | Greatest | Mean | Birefringence |
| --- | --- | --- | --- | --- | --- |
| 589 | 1.951 | 2.112 | 2.276 | 2.113 | 0.326 |
| 656 | 1.932 | 2.080 | 2.227 | 2.080 | 0.295 |
| 1064 | 1.895 | 2.019 | 2.135 | 2.016 | 0.240 |
| 1550 | 1.885 | 2.003 | 2.112 | 2.000 | 0.227 |
| 2500 | 1.880 | 1.995 | 2.100 | 1.991 | 0.220 |
| 5000 | 1.878 | 1.991 | 2.094 | 1.988 | 0.217 |

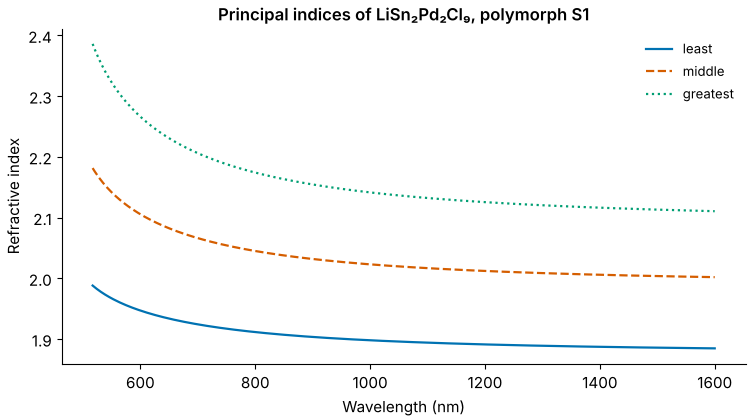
The three principal refractive indices where the crystal doesn't absorb by direct transitions, moved up by 1.05 eV to HSE06's gap. The lattice's part is left out.

Up to 1.87 eV the mean permittivity fits Sellmeier's form n² = 2.7854 + 1.1684 λ²/(λ² − 0.10689), with λ in µm, and misses by 2.4e-04 as a root mean square. From it come the group index, n − λ dn/dλ, and the dispersion of the group velocity, λ³/(2πc²) d²n/dλ². The lattice's part, which turns the dispersion negative in the infrared, is left out.

| Wavelength (nm) | Index | Group index | Dispersion (fs²/mm) |
| --- | --- | --- | --- |
| 1064 | 2.019 | 2.085 | 425 |
| 1550 | 2.002 | 2.030 | 248 |
| 2500 | 1.994 | 2.004 | 141 |

#### Excitons

The gap is indirect, so this is the exciton between the two band edges, and not the one that light makes directly. The band structure's run gave the edges' curvatures along x, y and z, as inverse masses in units of the free electron's: 0.168, 1.197, 0.010 for holes and 0.199, 0.735, 0.283 for electrons. Their means are 0.458 and 0.406, so the reduced mass is μ = 1/(0.458 + 0.406) = 1.157. With the electronic permittivity ε = 3.95, the hydrogen model binds an exciton by 13.606 eV × μ/ε² = 1007 meV, at a radius of 0.529 Å × ε/μ = 1.8 Å. That radius is under 8 Å, the least at which the model is trusted here, so the number only says that the exciton is tightly bound.

#### As a solar absorber

A film of thickness d with a mirror behind it absorbs the share 1 − exp(−2αd) of each energy in the standard spectrum AM1.5G (ASTM G173, 1000 W/m²), which gives its short-circuit current J. Its dark current is taken as the emission of a perfect absorber with its gap of 2.4383 eV, without spin–orbit coupling, at 300 K: J₀ = 2πq (kT)³ (x² + 2x + 2) exp(−x)/(h³c²) = 2.72e-35 mA/cm², with q the electron's charge and x the gap over kT. So a weak edge lowers the current, and isn't allowed to raise the open-circuit voltage, V = kT ln(J/J₀ + 1)/q. The efficiency is the greatest power on the diode's curve, J × V × the fill factor, over the sunlight's. All the sunlight above the gap would give 7.0 mA/cm² and 13.8%, which is Shockley and Queisser's limit. Defects, reflection and transport are left out.

| Thickness (nm) | J (mA/cm²) | Share of the light above the gap (%) | V (V) | Fill factor | Efficiency (%) |
| --- | --- | --- | --- | --- | --- |
| 50 | 2.31 | 33 | 2.079 | 0.934 | 4.5 |
| 100 | 3.36 | 48 | 2.089 | 0.934 | 6.6 |
| 200 | 4.35 | 62 | 2.096 | 0.934 | 8.5 |
| 500 | 5.26 | 75 | 2.101 | 0.934 | 10.3 |
| 1000 | 5.65 | 81 | 2.102 | 0.934 | 11.1 |
| 2000 | 5.89 | 84 | 2.103 | 0.934 | 11.6 |
| 5000 | 6.09 | 87 | 2.104 | 0.934 | 12.0 |

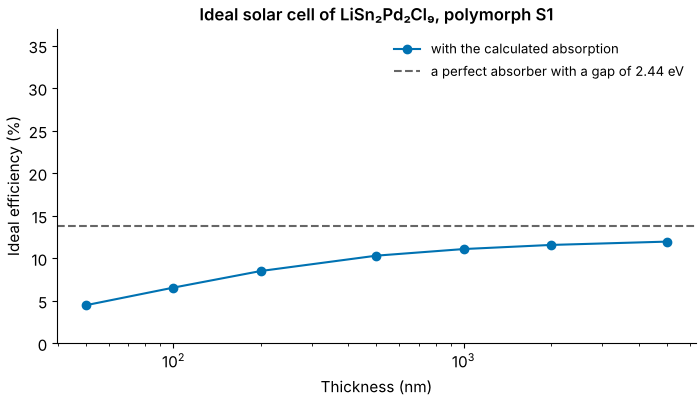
An ideal solar cell's efficiency against the film's thickness, with two passes of the light and a perfect absorber's dark current.

#### Error bars

Each value was found again from the coarser mesh's spectrum, and with the gap raised by its own error bar. Its error bar is the root of the sum of the two changes' squares. That covers the sampling of the Brillouin zone alone. The last column has each value with r²SCAN+rVV10's own gap, and so shows how much it hangs on the functional. Neither covers excitons, local fields or the lattice's motion.

|  | Finer mesh | Coarser mesh | Gap raised by its error bar | ± | With no shift |
| --- | --- | --- | --- | --- | --- |
| Mean electronic permittivity after the shift | 3.954 | 3.953 | 3.952 | 0.002 | 4.528 |
| Least principal permittivity | 3.522 | 3.522 | 3.521 | 0.001 | 3.914 |
| Greatest principal permittivity | 4.379 | 4.380 | 4.378 | 0.002 | 5.150 |
| Mean index at 589 nm | 2.1130 | 2.1123 | 2.1122 | 0.0011 | – |
| Birefringence at 589 nm without local fields | 0.3256 | 0.3253 | 0.3250 | 0.0007 | – |
| Energy at which absorption first reaches 1 per µm (eV) | 2.589 | 2.611 | 2.592 | 0.023 | 1.583 |
| Absorption 0.5 eV above the least direct gap (1/µm) | 5.41 | 6.13 | 5.43 | 0.73 | 3.44 |
| Absorption 1 eV above the least direct gap (1/µm) | 10.48 | 13.48 | 10.54 | 3.00 | 7.17 |
| Ideal solar efficiency of a 500 nm film (%) | 10.31 | 9.90 | 10.25 | 0.41 | 26.39 |
| Ideal solar efficiency of a 2 µm film (%) | 11.57 | 11.24 | 11.49 | 0.35 | 29.34 |
| Solar limit of a perfect absorber with the same gap (%) | 13.76 | 13.76 | 13.69 | 0.07 | 33.53 |
| Reflectance at 589 nm (%) | 12.78 | 12.76 | 12.76 | 0.02 | 19.82 |

The error bar of HSE06's gaps is the 0.0033 eV between its two meshes, and covers the mesh alone.

#### Limits

The least gap is 0.06 eV under the least direct one, and absorption between the two, which needs a phonon, is left out.

HSE06's own direct gap is as low as 2.46 eV at its few points, so the single shift's 2.50 eV is too high.

The shift rests on HSE06. Another hybrid can give another gap, which the error bars don't cover.

The exciton's radius is too small for the hydrogen model, so its binding is only a rough size.

Local fields differ between the axes, so they can change the birefringence by far more than its error bar here. A self-consistent response to a field includes them, and this spectrum doesn't.

```

mean index at 589 nm: 2.127, not 2.113 (0.7% more)
local fields are still left out, and the other values, tables and pictures keep the first bands
```

Further known sources of error: the limited number of empty bands.

## Carrier masses, polarons and mobility of LiSn2Pd2Cl9 (S1)

The bands are VASP's, in r²SCAN, with a Hubbard U where the polymorph has one.

The values are those of state S1, which stands for the polymorph.

### The bands

The cell, in Å, is the one relaxed in r²SCAN+rVV10, with 14 atoms. Tensors below are in its Cartesian frame, directions in square brackets are the nearest short multiples of its vectors, within 8°, and k-points are fractions of its reciprocal vectors.

```
    6.2989     0.0224    -0.0455
    1.8925     6.3318    -0.0072
    3.0837     0.9617     9.2220
```

The density was found in r²SCAN without spin–orbit coupling, in VASP, with plane waves to 500 eV on a 5×4×3 mesh. rVV10, which serves the forces, is left out.

VASP printed these iterations, with the energy, its change and the residuals:

```
       N       E                     dE             d eps       ncg     rms          rms(c)
DAV:   1    -0.165881065044E+03   -0.16588E+03   -0.26284E+00  8528   0.136E+01    0.283E+00
DAV:   2    -0.165869223559E+03    0.11841E-01   -0.28286E-01 10096   0.677E+00    0.177E+00
DAV:   3    -0.165870655003E+03   -0.14314E-02   -0.59203E-02  9864   0.302E+00    0.917E-01
DAV:   4    -0.165873699974E+03   -0.30450E-02   -0.24190E-02 10192   0.136E+00    0.340E-01
DAV:   5    -0.165873276169E+03    0.42380E-03   -0.25790E-03  9544   0.449E-01    0.204E-01
DAV:   6    -0.165873132731E+03    0.14344E-03   -0.11018E-03  8664   0.210E-01    0.906E-02
DAV:   7    -0.165873094878E+03    0.37852E-04   -0.97845E-05  5456   0.151E-01    0.329E-02
DAV:   8    -0.165873073510E+03    0.21368E-04   -0.24818E-05  3744   0.124E-01    0.130E-02
DAV:   9    -0.165873061282E+03    0.12228E-04   -0.19798E-05  3704   0.956E-02    0.849E-03
DAV:  10    -0.165873065559E+03   -0.42769E-05   -0.14961E-05  3704   0.100E-01    0.442E-03
DAV:  11    -0.165873063659E+03    0.19000E-05   -0.11866E-05  3720   0.759E-02
   1 F= -.16587306E+03 E0= -.16587306E+03  d E =-.536182E-18
```

Transport needs the bands' slopes within a few kT of each edge, which a uniform mesh smooths over where a valley is narrow. So the levels were found on an 8×8×6 mesh, and its spacing was then halved, up to three times, wherever a band bends sharply near an edge. That gave 460 distinct k-points, 196 of them on the uniform mesh. 6 valence and 2 conduction bands come within 1.2 eV of the edges, and BoltzTraP2 fitted each by a Fourier series that reaches 102 Å in real space.

These are the levels in eV that VASP returned at the 160 k-points that come nearest to either edge, with the nearest first. V1 is the highest valence level and C1 the lowest conduction level.

| k | V3 | V2 | V1 | C1 | C2 |
| --- | --- | --- | --- | --- | --- |
| (0.5, 0.5, 0) | 0.5841 | 0.7101 | 0.8727 | 2.7433 | 3.0437 |
| (0.5, 0, 0.5) | 0.6832 | 0.7823 | 1.3519 | 3.0311 | 3.0753 |
| (0.5, 0, 0.417) | 0.6831 | 0.7835 | 1.3518 | 3.0266 | 3.0733 |
| (0.438, 0, 0.333) | 0.6824 | 0.7880 | 1.3517 | 3.0225 | 3.0663 |
| (0.438, 0, 0.417) | 0.6835 | 0.7848 | 1.3515 | 3.0271 | 3.0726 |
| (0, 0, 0) | 0.5807 | 0.7404 | 1.3514 | 2.8716 | 3.0712 |
| (0.5, 0, 0.333) | 0.6828 | 0.7870 | 1.3514 | 3.0148 | 3.0673 |
| (0.438, 0, 0.25) | 0.6805 | 0.7924 | 1.3514 | 3.0107 | 3.0575 |
| (0.438, 0, 0.5) | 0.6837 | 0.7834 | 1.3511 | 3.0224 | 3.0755 |
| (0.062, 0, 0) | 0.5854 | 0.7434 | 1.3510 | 2.8733 | 3.0713 |
| (0.375, 0, 0.25) | 0.6770 | 0.7918 | 1.3509 | 3.0049 | 3.0612 |
| (0.062, 0, 0.083) | 0.5925 | 0.7465 | 1.3508 | 2.8780 | 3.0707 |
| (0.438, 0, 0.167) | 0.6782 | 0.7972 | 1.3508 | 2.9946 | 3.0488 |
| (0.5, 0, 0.25) | 0.6819 | 0.7925 | 1.3508 | 2.9998 | 3.0582 |
| (0.375, 0, 0.333) | 0.6810 | 0.7898 | 1.3506 | 3.0125 | 3.0681 |
| (0.375, 0, 0.167) | 0.6726 | 0.7936 | 1.3505 | 2.9888 | 3.0548 |
| (0, 0, 0.083) | 0.5873 | 0.7433 | 1.3504 | 2.8638 | 3.0712 |
| (0.125, 0, 0.083) | 0.6053 | 0.7546 | 1.3503 | 2.8949 | 3.0702 |
| (0.438, 0, −0.417) | 0.6835 | 0.7840 | 1.3503 | 3.0094 | 3.0745 |
| (0.5, 0, 0.167) | 0.6805 | 0.7988 | 1.3501 | 2.9855 | 3.0484 |
| (0.312, 0, 0.167) | 0.6632 | 0.7881 | 1.3499 | 2.9730 | 3.0617 |
| (0.125, 0, 0) | 0.5987 | 0.7514 | 1.3498 | 2.8793 | 3.0710 |
| (0.312, 0, 0.25) | 0.6706 | 0.7900 | 1.3498 | 2.9859 | 3.0660 |
| (0.375, 0, 0.417) | 0.6836 | 0.7878 | 1.3498 | 3.0098 | 3.0734 |
| (0.438, 0, 0.083) | 0.6766 | 0.8013 | 1.3498 | 2.9779 | 3.0430 |
| (0.188, 0, 0.083) | 0.6228 | 0.7652 | 1.3496 | 2.9133 | 3.0688 |
| (0.375, 0, 0.083) | 0.6695 | 0.7952 | 1.3495 | 2.9681 | 3.0507 |
| (0.5, 0, 0.083) | 0.6792 | 0.8039 | 1.3495 | 2.9754 | 3.0410 |
| (0.25, 0, 0.167) | 0.6502 | 0.7807 | 1.3494 | 2.9509 | 3.0666 |
| (0.438, 0, −0.333) | 0.6830 | 0.7871 | 1.3494 | 2.9919 | 3.0695 |
| (0.5, 0, 0) | 0.6786 | 0.8059 | 1.3492 | 2.9717 | 3.0382 |
| (0.062, 0, −0.083) | 0.5915 | 0.7459 | 1.3492 | 2.8546 | 3.0716 |
| (0.188, 0, 0.167) | 0.6350 | 0.7718 | 1.3492 | 2.9246 | 3.0690 |
| (0.125, 0, 0.167) | 0.6203 | 0.7626 | 1.3491 | 2.8959 | 3.0698 |
| (0.25, 0, 0.083) | 0.6414 | 0.7764 | 1.3491 | 2.9327 | 3.0652 |
| (0.312, 0, 0.083) | 0.6576 | 0.7867 | 1.3491 | 2.9518 | 3.0590 |
| (0.438, 0, 0) | 0.6764 | 0.8034 | 1.3489 | 2.9650 | 3.0420 |
| (0.312, 0, 0.333) | 0.6773 | 0.7913 | 1.3488 | 2.9872 | 3.0705 |
| (0.375, 0, 0.5) | 0.6847 | 0.7864 | 1.3487 | 2.9970 | 3.0759 |
| (0.062, 0, 0.167) | 0.6091 | 0.7554 | 1.3486 | 2.8674 | 3.0700 |
| (0.438, 0, −0.25) | 0.6818 | 0.7923 | 1.3486 | 2.9750 | 3.0615 |
| (0.25, 0, 0.25) | 0.6611 | 0.7864 | 1.3485 | 2.9572 | 3.0690 |
| (0.188, 0, 0) | 0.6178 | 0.7626 | 1.3484 | 2.8907 | 3.0692 |
| (0.438, 0, −0.167) | 0.6799 | 0.7981 | 1.3482 | 2.9631 | 3.0528 |
| (0.438, 0, −0.083) | 0.6777 | 0.8023 | 1.3482 | 2.9595 | 3.0456 |
| (0.375, 0, 0) | 0.6692 | 0.7965 | 1.3481 | 2.9485 | 3.0501 |
| (0.25, 0, 0) | 0.6384 | 0.7748 | 1.3475 | 2.9076 | 3.0651 |
| (0, 0, 0.167) | 0.6046 | 0.7524 | 1.3474 | 2.8430 | 3.0704 |
| (0.125, 0, −0.083) | 0.6045 | 0.7537 | 1.3474 | 2.8538 | 3.0714 |
| (0.188, 0, 0.25) | 0.6494 | 0.7809 | 1.3474 | 2.9216 | 3.0698 |
| (0.312, 0, 0) | 0.6564 | 0.7865 | 1.3474 | 2.9279 | 3.0584 |
| (0.375, 0, −0.417) | 0.6844 | 0.7864 | 1.3473 | 2.9777 | 3.0750 |
| (0.312, 0, 0.417) | 0.6822 | 0.7915 | 1.3472 | 2.9769 | 3.0739 |
| (0.25, 0, 0.333) | 0.6709 | 0.7917 | 1.3466 | 2.9503 | 3.0714 |
| (0.375, 0, −0.083) | 0.6718 | 0.7966 | 1.3465 | 2.9353 | 3.0528 |
| (0.125, 0, 0.25) | 0.6376 | 0.7748 | 1.3462 | 2.8826 | 3.0694 |
| (0.375, 0, −0.333) | 0.6829 | 0.7883 | 1.3461 | 2.9569 | 3.0710 |
| (0.188, 0, −0.083) | 0.6235 | 0.7646 | 1.3457 | 2.8634 | 3.0696 |
| (0.375, 0.375, −0.167) | 0.5406 | 0.7696 | 0.9377 | 2.7497 | 3.0349 |
| (0.375, 0, −0.167) | 0.6759 | 0.7949 | 1.3455 | 2.9324 | 3.0582 |
| (0.062, 0, −0.167) | 0.6088 | 0.7548 | 1.3454 | 2.8277 | 3.0708 |
| (0.375, 0, −0.25) | 0.6800 | 0.7916 | 1.3454 | 2.9403 | 3.0648 |
| (0.312, 0, 0.5) | 0.6845 | 0.7909 | 1.3451 | 2.9576 | 3.0752 |
| (0.312, 0, −0.083) | 0.6604 | 0.7876 | 1.3451 | 2.9082 | 3.0600 |
| (0.25, 0, −0.083) | 0.6435 | 0.7765 | 1.3448 | 2.8826 | 3.0657 |
| (0.062, 0, 0.25) | 0.6287 | 0.7699 | 1.3445 | 2.8453 | 3.0686 |
| (0.188, 0, 0.333) | 0.6620 | 0.7908 | 1.3443 | 2.9059 | 3.0704 |
| (0.25, 0, 0.417) | 0.6779 | 0.7954 | 1.3439 | 2.9325 | 3.0729 |
| (0.125, 0, −0.167) | 0.6210 | 0.7619 | 1.3433 | 2.8259 | 3.0707 |
| (0.312, 0, −0.417) | 0.6842 | 0.7903 | 1.3432 | 2.9343 | 3.0742 |
| (0.312, 0, −0.167) | 0.6676 | 0.7891 | 1.3430 | 2.8979 | 3.0631 |
| (0, 0, 0.25) | 0.6258 | 0.7682 | 1.3424 | 2.8158 | 3.0683 |
| (0.312, 0, −0.333) | 0.6811 | 0.7901 | 1.3419 | 2.9132 | 3.0713 |
| (0.125, 0, 0.333) | 0.6526 | 0.7892 | 1.3418 | 2.8596 | 3.0684 |
| (0.312, 0, −0.25) | 0.6752 | 0.7899 | 1.3418 | 2.8998 | 3.0672 |
| (0.188, 0, −0.167) | 0.6378 | 0.7714 | 1.3417 | 2.8391 | 3.0695 |
| (0.25, 0, −0.167) | 0.6545 | 0.7810 | 1.3416 | 2.8649 | 3.0670 |
| (0.25, 0, 0.5) | 0.6815 | 0.7966 | 1.3410 | 2.9085 | 3.0730 |
| (0.188, 0, 0.417) | 0.6709 | 0.7989 | 1.3404 | 2.8822 | 3.0703 |
| (0.5, 0.5, 0.167) | 0.5768 | 0.7100 | 0.8683 | 2.7552 | 3.0434 |
| (0.062, 0, −0.25) | 0.6302 | 0.7707 | 1.3400 | 2.8004 | 3.0685 |
| (0.062, 0, 0.333) | 0.6455 | 0.7881 | 1.3390 | 2.8182 | 3.0663 |
| (0.25, 0, −0.25) | 0.6665 | 0.7869 | 1.3389 | 2.8589 | 3.0686 |
| (0.25, 0, −0.417) | 0.6809 | 0.7955 | 1.3386 | 2.8843 | 3.0721 |
| (0.125, 0, −0.25) | 0.6409 | 0.7761 | 1.3381 | 2.8034 | 3.0690 |
| (0.25, 0, −0.333) | 0.6758 | 0.7921 | 1.3378 | 2.8661 | 3.0704 |
| (0.188, 0, −0.25) | 0.6542 | 0.7821 | 1.3376 | 2.8244 | 3.0691 |
| (0.375, 0.062, 0.167) | 0.6681 | 0.7903 | 1.3371 | 2.9564 | 3.0561 |
| (0.438, 0.062, 0.25) | 0.6744 | 0.7924 | 1.3371 | 2.9878 | 3.0585 |
| (0.375, 0.062, 0.25) | 0.6726 | 0.7894 | 1.3369 | 2.9716 | 3.0633 |
| (0.125, 0, 0.417) | 0.6628 | 0.8021 | 1.3368 | 2.8329 | 3.0669 |
| (0.312, 0.062, 0.167) | 0.6594 | 0.7826 | 1.3368 | 2.9336 | 3.0642 |
| (0.188, 0, 0.5) | 0.6751 | 0.8029 | 1.3367 | 2.8563 | 3.0696 |
| (0.438, 0.062, 0.167) | 0.6721 | 0.7967 | 1.3367 | 2.9728 | 3.0496 |
| (0.188, 0.062, 0.083) | 0.6198 | 0.7577 | 1.3366 | 2.8767 | 3.0723 |
| (0.438, 0.062, 0.333) | 0.6769 | 0.7887 | 1.3366 | 3.0002 | 3.0663 |
| (0.25, 0.062, 0.083) | 0.6383 | 0.7688 | 1.3365 | 2.8928 | 3.0670 |
| (0.375, 0.375, 0) | 0.5398 | 0.7744 | 0.9398 | 2.7588 | 3.0467 |
| (0.25, 0.062, 0.167) | 0.6463 | 0.7740 | 1.3364 | 2.9098 | 3.0708 |
| (0.312, 0.062, 0.083) | 0.6544 | 0.7805 | 1.3363 | 2.9146 | 3.0590 |
| (0, 0, 0.333) | 0.6435 | 0.7887 | 1.3362 | 2.7896 | 3.0653 |
| (0.125, 0.062, 0.083) | 0.6025 | 0.7489 | 1.3362 | 2.8680 | 3.0744 |
| (0.5, 0.062, 0.333) | 0.6746 | 0.7898 | 1.3362 | 3.0034 | 3.0684 |
| (0.312, 0.062, 0.25) | 0.6666 | 0.7857 | 1.3360 | 2.9462 | 3.0693 |
| (0.375, 0.062, 0.083) | 0.6655 | 0.7915 | 1.3360 | 2.9382 | 3.0500 |
| (0.5, 0.062, 0.25) | 0.6734 | 0.7950 | 1.3360 | 2.9891 | 3.0594 |
| (0.125, 0.062, 0) | 0.5970 | 0.7460 | 1.3359 | 2.8521 | 3.0725 |
| (0.188, 0.062, 0.167) | 0.6309 | 0.7651 | 1.3357 | 2.8883 | 3.0744 |
| (0.375, 0.062, 0.333) | 0.6772 | 0.7884 | 1.3357 | 2.9805 | 3.0688 |
| (0.5, 0.062, 0.417) | 0.6757 | 0.7867 | 1.3357 | 3.0159 | 3.0733 |
| (0.188, 0.062, 0) | 0.6158 | 0.7553 | 1.3356 | 2.8554 | 3.0694 |
| (0.062, 0.062, 0) | 0.5841 | 0.7415 | 1.3355 | 2.8596 | 3.0728 |
| (0.438, 0.062, 0.083) | 0.6711 | 0.8005 | 1.3354 | 2.9581 | 3.0426 |
| (0.438, 0.062, 0.417) | 0.6788 | 0.7862 | 1.3354 | 3.0072 | 3.0702 |
| (0.5, 0.062, 0.167) | 0.6723 | 0.8012 | 1.3353 | 2.9764 | 3.0492 |
| (0.062, 0.062, 0.083) | 0.5901 | 0.7443 | 1.3350 | 2.8663 | 3.0739 |
| (0.25, 0.062, 0) | 0.6362 | 0.7674 | 1.3349 | 2.8702 | 3.0634 |
| (0.25, 0.062, 0.25) | 0.6566 | 0.7811 | 1.3348 | 2.9170 | 3.0735 |
| (0.188, 0, −0.333) | 0.6671 | 0.7934 | 1.3347 | 2.8229 | 3.0688 |
| (0.5, 0.062, 0.5) | 0.6766 | 0.7859 | 1.3347 | 3.0226 | 3.0733 |
| (0.125, 0.062, 0.167) | 0.6161 | 0.7576 | 1.3345 | 2.8710 | 3.0749 |
| (0.188, 0, −0.417) | 0.6740 | 0.8011 | 1.3344 | 2.8347 | 3.0690 |
| (0.312, 0.062, 0) | 0.6538 | 0.7805 | 1.3344 | 2.8938 | 3.0554 |
| (0.438, −0.062, −0.417) | 0.6732 | 0.7889 | 1.3342 | 3.0069 | 3.0787 |
| (0.312, 0.062, 0.333) | 0.6737 | 0.7885 | 1.3341 | 2.9497 | 3.0722 |
| (0.438, −0.062, −0.333) | 0.6721 | 0.7919 | 1.3341 | 2.9901 | 3.0738 |
| (0, 0.062, 0) | 0.5798 | 0.7430 | 1.3340 | 2.8745 | 3.0711 |
| (0.062, 0, −0.333) | 0.6477 | 0.7908 | 1.3340 | 2.7800 | 3.0656 |
| (0.375, 0.062, 0) | 0.6659 | 0.7929 | 1.3340 | 2.9215 | 3.0469 |
| (0.5, 0.062, 0.083) | 0.6720 | 0.8063 | 1.3340 | 2.9680 | 3.0411 |
| (0.062, 0.062, −0.083) | 0.5903 | 0.7450 | 1.3339 | 2.8401 | 3.0707 |
| (0.375, 0.062, 0.417) | 0.6806 | 0.7874 | 1.3339 | 2.9812 | 3.0708 |
| (0.438, 0.062, 0.5) | 0.6798 | 0.7853 | 1.3339 | 3.0059 | 3.0701 |
| (0.438, −0.062, 0.5) | 0.6744 | 0.7885 | 1.3339 | 3.0209 | 3.0787 |
| (0.125, 0.062, −0.083) | 0.6029 | 0.7494 | 1.3336 | 2.8276 | 3.0696 |
| (0.438, 0.062, 0) | 0.6720 | 0.8028 | 1.3336 | 2.9475 | 3.0400 |
| (0.438, −0.062, −0.25) | 0.6709 | 0.7971 | 1.3335 | 2.9751 | 3.0652 |
| (0.5, 0.062, −0.417) | 0.6775 | 0.7875 | 1.3335 | 3.0208 | 3.0694 |
| (0.125, 0, −0.333) | 0.6566 | 0.7929 | 1.3334 | 2.7920 | 3.0670 |
| (0.062, 0, 0.417) | 0.6563 | 0.8048 | 1.3333 | 2.7931 | 3.0640 |
| (0, 0.062, −0.083) | 0.5866 | 0.7467 | 1.3332 | 2.8643 | 3.0697 |
| (0.188, 0.062, 0.25) | 0.6442 | 0.7759 | 1.3331 | 2.8877 | 3.0747 |
| (0.438, −0.062, 0.417) | 0.6754 | 0.7904 | 1.3331 | 3.0280 | 3.0740 |
| (0, 0.062, 0.083) | 0.5852 | 0.7455 | 1.3329 | 2.8694 | 3.0724 |
| (0.188, 0.062, −0.083) | 0.6216 | 0.7585 | 1.3328 | 2.8305 | 3.0661 |
| (0.125, 0, 0.5) | 0.6672 | 0.8086 | 1.3327 | 2.8092 | 3.0657 |
| (0.5, 0.062, 0) | 0.6728 | 0.8085 | 1.3327 | 2.9659 | 3.0375 |
| (0.438, −0.062, −0.167) | 0.6698 | 0.8032 | 1.3326 | 2.9657 | 3.0554 |
| (0.062, 0.062, 0.167) | 0.6052 | 0.7535 | 1.3325 | 2.8584 | 3.0738 |
| (0.438, −0.062, 0.333) | 0.6759 | 0.7939 | 1.3324 | 3.0263 | 3.0660 |
| (0.5, 0.062, −0.333) | 0.6780 | 0.7912 | 1.3324 | 3.0108 | 3.0628 |
| (0.438, 0.062, −0.417) | 0.6801 | 0.7864 | 1.3323 | 2.9959 | 3.0668 |
| (0.25, 0.062, 0.333) | 0.6661 | 0.7885 | 1.3319 | 2.9134 | 3.0736 |
| (0.25, 0.062, −0.083) | 0.6415 | 0.7702 | 1.3319 | 2.8484 | 3.0605 |
| (0.438, 0.062, −0.083) | 0.6742 | 0.8025 | 1.3319 | 2.9443 | 3.0418 |
| (0.125, 0.125, −0.333) | 0.6299 | 0.8017 | 1.2723 | 2.7634 | 3.0519 |
| (0.062, −0.062, 0) | 0.5847 | 0.7502 | 1.3318 | 2.8926 | 3.0691 |
| (0.5, 0.062, −0.083) | 0.6746 | 0.8071 | 1.3318 | 2.9707 | 3.0394 |
| (0.062, −0.062, 0.083) | 0.5921 | 0.7538 | 1.3317 | 2.8943 | 3.0675 |
| (0.375, 0.062, 0.5) | 0.6821 | 0.7869 | 1.3317 | 2.9727 | 3.0695 |

BoltzTraP2 returned 1.3519 eV for the valence band's top and 2.7434 eV for the conduction band's bottom. Their difference is a gap of 1.391 eV, against 1.388 eV in the run that relaxed the cell, which had rVV10 and other settings. A semilocal gap is too narrow, and a hybrid functional widens it by mixing in exact exchange. In separate runs in our DFT code, the dielectric-dependent hybrid of r²SCAN made this state's gap 2.114 eV wider than r²SCAN did, so for transport the two sides were moved that much further apart. That matters only for carriers that heat excites across it, and leaves the masses as they are.

A series can swing between its points, so 40 further k-points beside the edges were calculated and kept out of the fit:

| k | V1 calculated | V1 fitted | C1 calculated | C1 fitted |
| --- | --- | --- | --- | --- |
| (0.004, −0.009, −0.007) | 1.3511 | 1.3510 | 2.8717 | 2.8717 |
| (−0.02, −0.007, 0.019) | 1.3512 | 1.3511 | 2.8699 | 2.8698 |
| (−0.012, 0.024, −0.047) | 1.3485 | 1.3485 | 2.8716 | 2.8716 |
| (−0.051, 0.044, 0.038) | 1.3409 | 1.3408 | 2.8786 | 2.8785 |
| (0.129, 0.116, −0.341) | 1.2803 | 1.2803 | 2.7647 | 2.7647 |
| (0.105, 0.119, −0.315) | 1.2794 | 1.2794 | 2.7643 | 2.7643 |
| (0.113, 0.149, −0.38) | 1.2444 | 1.2444 | 2.7628 | 2.7628 |
| (0.074, 0.169, −0.295) | 1.2252 | 1.2250 | 2.7761 | 2.7762 |
| (0.379, −0.009, 0.159) | 1.3497 | 1.3496 | 2.9913 | 2.9913 |
| (0.355, −0.007, 0.185) | 1.3499 | 1.3499 | 2.9919 | 2.9919 |
| (0.363, 0.024, 0.12) | 1.3489 | 1.3489 | 2.9634 | 2.9634 |
| (0.324, 0.044, 0.205) | 1.3443 | 1.3443 | 2.9573 | 2.9573 |
| (0.379, −0.009, 0.326) | 1.3501 | 1.3500 | 3.0164 | 3.0163 |
| (0.355, −0.007, 0.352) | 1.3495 | 1.3495 | 3.0084 | 3.0084 |
| (0.363, 0.024, 0.286) | 1.3493 | 1.3493 | 2.9947 | 2.9947 |
| (0.324, 0.044, 0.371) | 1.3414 | 1.3415 | 2.9666 | 2.9666 |
| (0.379, 0.366, −0.007) | 0.9495 | 0.9489 | 2.7598 | 2.7598 |
| (0.355, 0.369, 0.019) | 0.9489 | 0.9486 | 2.7636 | 2.7636 |
| (0.363, 0.399, −0.047) | 0.9203 | 0.9213 | 2.7520 | 2.7520 |
| (0.324, 0.419, 0.038) | 0.9093 | 0.9112 | 2.7764 | 2.7765 |
| (0.379, 0.366, −0.174) | 0.9460 | 0.9459 | 2.7524 | 2.7524 |
| (0.355, 0.369, −0.148) | 0.9482 | 0.9482 | 2.7490 | 2.7491 |
| (0.363, 0.399, −0.214) | 0.9176 | 0.9174 | 2.7479 | 2.7479 |
| (0.324, 0.419, −0.129) | 0.9149 | 0.9152 | 2.7550 | 2.7551 |
| (−0.496, −0.009, 0.326) | 1.3506 | 1.3507 | 3.0129 | 3.0129 |
| (0.48, −0.007, 0.352) | 1.3513 | 1.3514 | 3.0223 | 3.0223 |
| (0.488, 0.024, 0.286) | 1.3496 | 1.3497 | 3.0064 | 3.0064 |
| (0.449, 0.044, 0.371) | 1.3444 | 1.3444 | 3.0142 | 3.0142 |
| (−0.496, −0.009, 0.493) | 1.3515 | 1.3515 | 3.0308 | 3.0308 |
| (0.48, −0.007, −0.481) | 1.3516 | 1.3516 | 3.0294 | 3.0294 |
| (0.488, 0.024, 0.453) | 1.3496 | 1.3496 | 3.0280 | 3.0280 |
| (0.449, 0.044, −0.462) | 1.3421 | 1.3422 | 3.0133 | 3.0133 |
| (−0.496, 0.491, −0.007) | 0.8729 | 0.8729 | 2.7437 | 2.7437 |
| (0.48, 0.494, 0.019) | 0.8729 | 0.8728 | 2.7443 | 2.7443 |
| (0.488, −0.476, −0.047) | 0.8740 | 0.8742 | 2.7467 | 2.7468 |
| (0.449, −0.456, 0.038) | 0.8782 | 0.8777 | 2.7644 | 2.7645 |
| (−0.496, 0.491, 0.159) | 0.8689 | 0.8693 | 2.7542 | 2.7542 |
| (0.48, 0.494, 0.185) | 0.8664 | 0.8667 | 2.7609 | 2.7609 |
| (0.488, −0.476, 0.12) | 0.8715 | 0.8707 | 2.7540 | 2.7541 |
| (0.449, −0.456, 0.205) | 0.8699 | 0.8685 | 2.7856 | 2.7856 |

Over all the bands, weighted by how near each level is to its edge, the root mean square miss is 0.1 meV. The series doesn't overshoot the calculated edges.

### Valleys and band edges

A valley is a minimum of a band's distance from the gap. Minima with a barrier of under 15 meV between them count as one valley, which is placed at a point of symmetry if it holds one, and its depth is that of its lowest point. These lie within 0.3 eV of their edge. Copies are those that symmetry makes, less any that are joined in that way, and more copies or bands hold more carriers at the same energy.

| Carriers | k | Depth (eV) | Copies | Bands |
| --- | --- | --- | --- | --- |
| holes | (0.5, 0, 0.5) | 0.000 | 1 | 1 |
| electrons | (0.5, 0.5, 0) | 0.000 | 1 | 1 |
| electrons | (0, 0.5, 0.5) | 0.287 | 1 | 1 |

The highest valence band is 0.50 eV wide among the calculated points, and the lowest conduction band 0.29 eV.

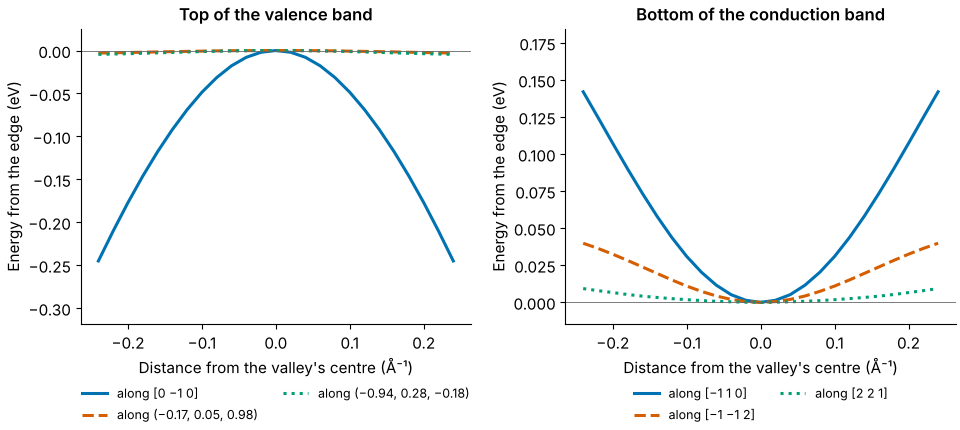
The interpolated bands of LiSn2Pd2Cl9 (S1) near each edge, in r²SCAN, along the three principal axes of that side's conductivity. Thick lines are the band at the edge, and thin ones any of the next three that come into view. The two panels have their own scales.

The band at the holes' edge, in eV from that edge, through k = (0.5, 0, 0.5):

| Distance (Å⁻¹) | Along [0 −1 0] | Along (−0.17, 0.05, 0.98) | Along (−0.94, 0.28, −0.18) |
| --- | --- | --- | --- |
| −0.24 | −0.2451 | −0.0029 | −0.0045 |
| −0.22 | −0.2102 | −0.0027 | −0.0041 |
| −0.20 | −0.1771 | −0.0023 | −0.0037 |
| −0.18 | −0.1463 | −0.0020 | −0.0032 |
| −0.16 | −0.1179 | −0.0016 | −0.0027 |
| −0.14 | −0.0921 | −0.0013 | −0.0022 |
| −0.12 | −0.0689 | −0.0010 | −0.0017 |
| −0.10 | −0.0486 | −0.0007 | −0.0012 |
| −0.08 | −0.0315 | −0.0004 | −0.0008 |
| −0.06 | −0.0178 | −0.0002 | −0.0005 |
| −0.04 | −0.0079 | −0.0001 | −0.0002 |
| −0.02 | −0.0020 | 0.0000 | 0.0000 |
| 0.00 | 0.0000 | 0.0000 | 0.0000 |
| 0.02 | −0.0020 | 0.0000 | 0.0000 |
| 0.04 | −0.0079 | −0.0001 | −0.0002 |
| 0.06 | −0.0178 | −0.0002 | −0.0005 |
| 0.08 | −0.0315 | −0.0004 | −0.0008 |
| 0.10 | −0.0486 | −0.0007 | −0.0012 |
| 0.12 | −0.0689 | −0.0010 | −0.0017 |
| 0.14 | −0.0921 | −0.0013 | −0.0022 |
| 0.16 | −0.1179 | −0.0016 | −0.0027 |
| 0.18 | −0.1463 | −0.0020 | −0.0032 |
| 0.20 | −0.1771 | −0.0023 | −0.0037 |
| 0.22 | −0.2102 | −0.0027 | −0.0041 |
| 0.24 | −0.2451 | −0.0029 | −0.0045 |

Its rise is its mean move away from the gap at ±0.04 Å⁻¹, and a parabola has m/mₑ = 3.81 eV Å² × k² over that rise. These masses are the fitted series' at this one point, and the next section's average over all the warm carriers.

| Along | Rise (meV) | Mass (mₑ) |
| --- | --- | --- |
| [0 −1 0] | 7.90 | 0.77 |
| (−0.17, 0.05, 0.98) | 0.10 | flat |
| (−0.94, 0.28, −0.18) | 0.20 | flat |

The band at the electrons' edge, in eV from that edge, through k = (0.5, 0.5, 0):

| Distance (Å⁻¹) | Along [−1 1 0] | Along [−1 −1 2] | Along [2 2 1] |
| --- | --- | --- | --- |
| −0.24 | 0.1420 | 0.0398 | 0.0092 |
| −0.22 | 0.1247 | 0.0363 | 0.0078 |
| −0.20 | 0.1072 | 0.0324 | 0.0065 |
| −0.18 | 0.0900 | 0.0282 | 0.0052 |
| −0.16 | 0.0735 | 0.0238 | 0.0041 |
| −0.14 | 0.0579 | 0.0194 | 0.0032 |
| −0.12 | 0.0436 | 0.0150 | 0.0024 |
| −0.10 | 0.0309 | 0.0109 | 0.0017 |
| −0.08 | 0.0202 | 0.0073 | 0.0011 |
| −0.06 | 0.0115 | 0.0042 | 0.0006 |
| −0.04 | 0.0051 | 0.0019 | 0.0003 |
| −0.02 | 0.0013 | 0.0004 | 0.0000 |
| 0.00 | −0.0001 | −0.0001 | −0.0001 |
| 0.02 | 0.0013 | 0.0004 | 0.0000 |
| 0.04 | 0.0051 | 0.0019 | 0.0003 |
| 0.06 | 0.0115 | 0.0042 | 0.0006 |
| 0.08 | 0.0202 | 0.0073 | 0.0011 |
| 0.10 | 0.0309 | 0.0109 | 0.0017 |
| 0.12 | 0.0436 | 0.0150 | 0.0024 |
| 0.14 | 0.0579 | 0.0194 | 0.0032 |
| 0.16 | 0.0735 | 0.0238 | 0.0041 |
| 0.18 | 0.0900 | 0.0282 | 0.0052 |
| 0.20 | 0.1072 | 0.0324 | 0.0065 |
| 0.22 | 0.1247 | 0.0363 | 0.0078 |
| 0.24 | 0.1420 | 0.0398 | 0.0092 |

Its rises and masses are found in the same way.

| Along | Rise (meV) | Mass (mₑ) |
| --- | --- | --- |
| [−1 1 0] | 5.20 | 1.2 |
| [−1 −1 2] | 2.00 | 3.0 |
| [2 2 1] | 0.40 | 15 |

### Effective masses

The mass that counts for conduction averages over every valley and band that the carriers occupy. With one time τ between collisions, σ = ne²τ/m, so the calculated σ/τ and n give the tensor 1/m without any knowledge of τ.

For holes at 300 K, BoltzTraP2 returned these densities and conductivities, with σ/τ in 10¹⁶ S/(m s):

| Fermi level into the band (eV) | Holes per cm³ | xx | xy | xz | yy | yz | zz |
| --- | --- | --- | --- | --- | --- | --- | --- |
| −0.280 | 1.17×10¹⁶ | 0.0034 | 0.0109 | 0.0000 | 0.0364 | 0.0000 | 0.0003 |
| −0.260 | 2.53×10¹⁶ | 0.0074 | 0.0236 | 0.0000 | 0.0789 | 0.0001 | 0.0007 |
| −0.240 | 5.48×10¹⁶ | 0.0160 | 0.0512 | −0.0001 | 0.1710 | 0.0002 | 0.0014 |
| −0.220 | 1.19×10¹⁷ | 0.0346 | 0.1110 | −0.0002 | 0.3707 | 0.0004 | 0.0031 |
| −0.200 | 2.57×10¹⁷ | 0.0751 | 0.2405 | −0.0005 | 0.8034 | 0.0010 | 0.0068 |
| −0.180 | 5.58×10¹⁷ | 0.1627 | 0.5212 | −0.0010 | 1.7410 | 0.0021 | 0.0148 |
| −0.160 | 1.21×10¹⁸ | 0.3524 | 1.1289 | −0.0022 | 3.7714 | 0.0045 | 0.0319 |
| −0.140 | 2.62×10¹⁸ | 0.7627 | 2.4436 | −0.0049 | 8.1633 | 0.0096 | 0.0691 |
| −0.120 | 5.65×10¹⁸ | 1.6481 | 5.2807 | −0.0105 | 17.6409 | 0.0207 | 0.1490 |
| −0.100 | 1.22×10¹⁹ | 3.5482 | 11.3711 | −0.0225 | 37.9875 | 0.0441 | 0.3194 |
| −0.080 | 2.60×10¹⁹ | 7.5802 | 24.3023 | −0.0475 | 81.1892 | 0.0922 | 0.6762 |
| −0.060 | 5.48×10¹⁹ | 15.9357 | 51.1340 | −0.0980 | 170.8380 | 0.1852 | 1.3950 |

Between those rows, the 1.0×10¹⁷ holes per cm³ of a net doping of 10¹⁷ have this σ/τ, in the same unit:

```
    0.0292     0.0934    -0.0002
    0.0934     0.3121     0.0004
   -0.0002     0.0004     0.0026
```

Dividing by ne²/mₑ = 0.2818, also in that unit, gives 1/m in 1/mₑ:

```
    0.103     0.332    -0.001
    0.332     1.108     0.001
   -0.001     0.001     0.009
```

Its principal masses are 0.83 along [0 1 0], over 30 along (−0.17, 0.05, 0.98) and over 30 along (0.94, −0.28, 0.18). The conductivity mass of grains side by side is their harmonic mean, 2.46 mₑ. The Fermi level lies 0.224 eV from the edge, inside the gap, where one parabolic band of free electrons would hold 4.26×10¹⁵ per cm³. The density-of-states mass is therefore (1.00×10¹⁷/4.26×10¹⁵)^(2/3) = 8.20 mₑ.

With four different tenths of the k-points left out of the fit, though never the two at the edges, the conductivity mass is 2.460, 2.458, 2.459 and 2.459. Its largest change, 0.0014 mₑ, is taken as the error from the sampling.

For electrons at 300 K, BoltzTraP2 returned these densities and conductivities, with σ/τ in 10¹⁶ S/(m s):

| Fermi level into the band (eV) | Electrons per cm³ | xx | xy | xz | yy | yz | zz |
| --- | --- | --- | --- | --- | --- | --- | --- |
| −0.270 | 1.04×10¹⁶ | 0.0058 | −0.0073 | −0.0018 | 0.0134 | 0.0006 | 0.0049 |
| −0.250 | 2.26×10¹⁶ | 0.0126 | −0.0159 | −0.0039 | 0.0291 | 0.0013 | 0.0107 |
| −0.230 | 4.90×10¹⁶ | 0.0273 | −0.0345 | −0.0085 | 0.0630 | 0.0028 | 0.0232 |
| −0.210 | 1.06×10¹⁷ | 0.0592 | −0.0748 | −0.0184 | 0.1366 | 0.0062 | 0.0503 |
| −0.190 | 2.30×10¹⁷ | 0.1284 | −0.1622 | −0.0398 | 0.2961 | 0.0133 | 0.1091 |
| −0.170 | 4.99×10¹⁷ | 0.2782 | −0.3515 | −0.0862 | 0.6417 | 0.0289 | 0.2364 |
| −0.150 | 1.08×10¹⁸ | 0.6027 | −0.7614 | −0.1868 | 1.3901 | 0.0626 | 0.5121 |
| −0.130 | 2.34×10¹⁸ | 1.3048 | −1.6481 | −0.4042 | 3.0090 | 0.1355 | 1.1083 |
| −0.110 | 5.06×10¹⁸ | 2.8205 | −3.5622 | −0.8732 | 6.5022 | 0.2926 | 2.3944 |
| −0.090 | 1.09×10¹⁹ | 6.0773 | −7.6738 | −1.8786 | 14.0010 | 0.6290 | 5.1529 |
| −0.070 | 2.34×10¹⁹ | 13.0063 | −16.4152 | −4.0077 | 29.9227 | 1.3401 | 10.9991 |
| −0.050 | 4.94×10¹⁹ | 27.4493 | −34.6097 | −8.4018 | 62.9727 | 2.8010 | 23.0860 |

Between those rows, the 1.0×10¹⁷ electrons per cm³ of a net doping of 10¹⁷ have this σ/τ, in the same unit:

```
    0.055766    -0.070445    -0.017287
   -0.070445     0.128632     0.005795
   -0.017287     0.005795     0.047392
```

Dividing by ne²/mₑ = 0.2818, also in that unit, gives 1/m in 1/mₑ:

```
    0.19790    -0.24999    -0.06134
   -0.24999     0.45647     0.02056
   -0.06134     0.02056     0.16818
```

Its principal masses are 1.6 along [−1 1 0], 5.7 along [−1 −1 2] and over 30 along [2 2 1]. The conductivity mass of grains side by side is their harmonic mean, 3.65 mₑ. The Fermi level lies 0.212 eV from the edge, inside the gap, where one parabolic band of free electrons would hold 7.01×10¹⁵ per cm³. The density-of-states mass is therefore (1.00×10¹⁷/7.01×10¹⁵)^(2/3) = 5.88 mₑ.

With four different tenths of the k-points left out of the fit, though never the two at the edges, the conductivity mass is 3.648, 3.648, 3.648 and 3.645. Its largest change, 0.0021 mₑ, is taken as the error from the sampling. BoltzTraP2's four fits and sums, for both carriers, took 27 s on 4 CPUs (Intel Xeon).

Hotter carriers reach further from the edge, where a band is no longer a parabola and other valleys begin:

| Carriers | T (K) | Lightest | Middle | Heaviest | Conductivity mass | Density-of-states mass |
| --- | --- | --- | --- | --- | --- | --- |
| holes | 300 | 0.828 | over 30 | over 30 | 2.46 | 8.20 |
| holes | 600 | 0.880 | over 30 | over 30 | 2.62 | 5.63 |
| holes | 900 | 0.949 | over 30 | over 30 | 2.83 | 4.48 |
| electrons | 300 | 1.63 | 5.69 | over 30 | 3.65 | 5.88 |
| electrons | 600 | 2.23 | 8.62 | over 30 | 5.07 | 5.49 |
| electrons | 900 | 3.09 | 12.2 | over 30 | 7.05 | 5.13 |

### Polarons

A carrier in a polar crystal polarises the ions round it, and drags that cloud along. The coupling comes from the gap between the electronic permittivity ε∞ and the static one ε₀, which were calculated with the infrared response:

```
    3.458     0.240    -0.344
    0.240     4.129     0.029
   -0.344     0.029     3.722
```

```
    4.478     0.711    -0.694
    0.711     8.606     0.016
   -0.694     0.016     5.890
```

For long waves along x, y and z the longitudinal modes are the zeros of ε(ω), and each contributes a part of 1/ε∞ − 1/ε₀, here divided by three for the mean over the directions. The strongest are:

| Wave along | Energy (meV) | Frequency (THz) | Part of 1/ε∞ − 1/ε₀ |
| --- | --- | --- | --- |
| x | 46.2 | 11.17 | 0.0114 |
| z | 45.5 | 11.00 | 0.0101 |
| y | 16.0 | 3.88 | 0.0077 |
| y | 26.0 | 6.29 | 0.0075 |
| z | 24.7 | 5.98 | 0.0039 |
| y | 40.4 | 9.78 | 0.0034 |
| y | 19.0 | 4.60 | 0.0029 |
| x | 13.6 | 3.30 | 0.0025 |
| z | 42.5 | 10.27 | 0.0024 |
| y | 38.7 | 9.36 | 0.0023 |
| y | 33.6 | 8.14 | 0.0022 |
| z | 41.4 | 10.01 | 0.0022 |
| y | 28.1 | 6.79 | 0.0020 |
| z | 21.8 | 5.27 | 0.0020 |
| z | 15.4 | 3.72 | 0.0020 |
| y | 34.2 | 8.27 | 0.0018 |
| z | 39.0 | 9.44 | 0.0016 |
| y | 14.0 | 3.38 | 0.0016 |
| y | 10.3 | 2.50 | 0.0015 |
| x | 24.1 | 5.84 | 0.0012 |
| y | 40.3 | 9.75 | 0.0012 |
| y | 42.1 | 10.18 | 0.0011 |
| z | 43.7 | 10.55 | 0.0010 |
| x | 11.0 | 2.66 | 0.0010 |
| z | 12.6 | 3.05 | 0.0009 |
| x | 29.2 | 7.07 | 0.0008 |
| y | 43.5 | 10.51 | 0.0007 |
| y | 5.5 | 1.34 | 0.0007 |
| y | 21.5 | 5.19 | 0.0007 |
| z | 9.2 | 2.24 | 0.0007 |

All of them add up to 0.0969. They are replaced by the one phonon that a slow carrier would absorb as often, which is 23.9 meV at 300 K.

For holes, with their conductivity mass at 300 K, Fröhlich's coupling is α = (1/ε∞ − 1/ε₀) √(m Ry/ħω) = 0.0969 × √(2.46 × 13.606/0.0239) = 3.63. Feynman's model ties the carrier by a spring to a second particle that stands for the cloud, and chooses its two frequencies v and w, in units of ω, to make the energy least. At 0 K they are 3.56 and 2.44, which binds the polaron by 91.5 meV. At 300 K the free energy is least for 9.24 and 6.12. The length √(ħ/mω) is 11.4 Å, so the radius is 11.4 × √(3v/(2(v² − w²))) = 6.1 Å. That is only a few atoms, so the continuum is marginal. The mass rises by a factor of about (v/w)² = 2.28, and Hellwarth and Biaggio's formula gives a mobility of 2.1 cm²/(V s).

For electrons, with their conductivity mass at 300 K, Fröhlich's coupling is α = (1/ε∞ − 1/ε₀) √(m Ry/ħω) = 0.0969 × √(3.65 × 13.606/0.0239) = 4.42. Feynman's model ties the carrier by a spring to a second particle that stands for the cloud, and chooses its two frequencies v and w, in units of ω, to make the energy least. At 0 K they are 3.80 and 2.28, which binds the polaron by 113 meV. At 300 K the free energy is least for 9.85 and 5.82. The length √(ħ/mω) is 9.4 Å, so the radius is 9.4 × √(3v/(2(v² − w²))) = 4.5 Å. That is under 5 Å, no more than a few bonds, so the continuum fails: its binding isn't to be believed, and its mass and mobility aren't given. Such a carrier is likely to trap itself on one site and move by hopping.

| Carriers | T (K) | Phonon (meV) | α | v | w | Radius (Å) | Mobility (cm²/(V s)) |
| --- | --- | --- | --- | --- | --- | --- | --- |
| holes | 300 | 23.9 | 3.63 | 9.24 | 6.12 | 6.1 | 2.1 |
| holes | 600 | 24.1 | 3.61 | 16.57 | 12.46 | 5.2 | 1.6 |
| holes | 900 | 24.1 | 3.61 | 23.97 | 19.07 | 4.7 | none |
| electrons | 300 | 23.9 | 4.42 | 9.85 | 5.82 | 4.5 | none |
| electrons | 600 | 24.1 | 4.40 | 17.27 | 12.07 | 3.8 | none |
| electrons | 900 | 24.1 | 4.40 | 24.76 | 18.62 | 3.5 | none |

The model takes one round, parabolic band, with its mass at 300 K in every row, and one phonon, and leaves out the short-range pull of the lattice, which can trap a carrier even where the radius is large. Unlike the Boltzmann solver below, it allows for a collision that only deflects a carrier slightly, and doesn't follow hot carriers into other parts of the bands.

### Deformation potentials

A sound wave scatters a carrier by moving its level. So the cell was stretched and sheared by ±1% in each of the six ways, which takes 12 distinct runs, and every level was followed on a 4×4×3 mesh, without spin–orbit coupling. The atoms shift with each strain, as they would in a sound wave, by the linear response of the potential PET-MAD, at most 0.028 Å here. Without rVV10 the cell isn't quite at rest, so a strain can lower the energy. A periodic cell has no vacuum to measure from, so levels are measured from the mean electrostatic potential at the atoms' cores. The table has the highest valence and lowest conduction levels on that mesh.

For the unstrained cell VASP printed:

```
       N       E                     dE             d eps       ncg     rms          rms(c)
DAV:   1    -0.165873405122E+03   -0.16587E+03   -0.26087E+00  6624   0.136E+01    0.272E+00
DAV:   2    -0.165868743377E+03    0.46617E-02   -0.27038E-01  8232   0.595E+00    0.178E+00
DAV:   3    -0.165870860100E+03   -0.21167E-02   -0.60143E-02  8048   0.264E+00    0.820E-01
DAV:   4    -0.165873696213E+03   -0.28361E-02   -0.23270E-02  8024   0.128E+00    0.334E-01
DAV:   5    -0.165873172389E+03    0.52382E-03   -0.19820E-03  7928   0.488E-01    0.212E-01
DAV:   6    -0.165872990704E+03    0.18169E-03   -0.12782E-03  7224   0.219E-01    0.733E-02
DAV:   7    -0.165872963140E+03    0.27564E-04   -0.15332E-04  4712   0.172E-01    0.330E-02
DAV:   8    -0.165872947040E+03    0.16100E-04   -0.25800E-05  3024   0.124E-01    0.171E-02
DAV:   9    -0.165872930859E+03    0.16181E-04   -0.19006E-05  2896   0.956E-02    0.765E-03
DAV:  10    -0.165872934520E+03   -0.36610E-05   -0.13439E-05  2912   0.960E-02    0.421E-03
DAV:  11    -0.165872933438E+03    0.10817E-05   -0.10674E-05  2912   0.726E-02
   1 F= -.16587293E+03 E0= -.16587293E+03  d E =-.287003E-27
```

Its potentials at the cores, in eV, are Li −43.3783, Cl −151.3033, Cl −151.7643, Cl −152.1193, Cl −151.6029, Cl −152.5493, Cl −151.7304, Cl −151.5948, Cl −152.3132, Cl −151.5921, Pd −100.4643, Pd −100.6597, Sn −84.7422 and Sn −84.8877. A shift in the table is the change in a level less the change in their mean.

| Strain | Energy change (meV) | Core potential (eV) | Valence top (eV) | Conduction bottom (eV) | Top's shift (meV) | Bottom's shift (meV) |
| --- | --- | --- | --- | --- | --- | --- |
| none | 0.0 | −127.1930 | 1.3515 | 2.7433 | 0.0 | 0.0 |
| +xx | −16.0 | −127.2734 | 1.2648 | 2.6557 | −6.2 | −7.2 |
| −xx | 20.3 | −127.1107 | 1.4407 | 2.8321 | +7.0 | +6.6 |
| +yy | −15.8 | −127.2709 | 1.2336 | 2.6570 | −40.0 | −8.4 |
| −yy | 21.0 | −127.1135 | 1.4732 | 2.8315 | +42.2 | +8.7 |
| +zz | −13.9 | −127.2729 | 1.2699 | 2.6580 | −1.7 | −5.4 |
| −zz | 20.0 | −127.1112 | 1.4357 | 2.8298 | +2.4 | +4.7 |
| +yz | 0.9 | −127.1923 | 1.3561 | 2.7488 | +3.9 | +4.8 |
| −yz | 0.8 | −127.1930 | 1.3480 | 2.7384 | −3.5 | −4.9 |
| +xz | 0.5 | −127.1935 | 1.3498 | 2.7484 | −1.2 | +5.6 |
| −xz | 2.0 | −127.1923 | 1.3542 | 2.7387 | +2.0 | −5.3 |
| +xy | 0.9 | −127.1924 | 1.3384 | 2.7439 | −13.7 | 0.0 |
| −xy | 0.9 | −127.1937 | 1.3653 | 2.7428 | +14.5 | +0.2 |

A deformation potential is the size of a level's shift over the strain, averaged over both signs. AMSET takes each level's own. To sum them up, each level counts by exp(−ΔE/30 meV), where ΔE is its distance from the edge. These levels have 100% of the weight at the holes' edge, with their potentials in eV:

| Level | k | ΔE (meV) | Weight | xx | yy | zz | yz | xz | xy |
| --- | --- | --- | --- | --- | --- | --- | --- | --- | --- |
| V1 | (0, 0, 0) | 0 | 0.102 | 0.62 | 4.13 | 0.17 | 0.40 | 0.13 | 1.43 |
| V1 | (0.5, 0, 0.333) | 0 | 0.101 | 0.70 | 4.08 | 0.24 | 0.33 | 0.19 | 1.38 |
| V1 | (0.5, 0, −0.333) | 0 | 0.101 | 0.70 | 4.08 | 0.24 | 0.33 | 0.19 | 1.38 |
| V1 | (0.5, 0, 0) | 2 | 0.094 | 0.76 | 4.05 | 0.23 | 0.31 | 0.19 | 1.40 |
| V1 | (0.25, 0, 0) | 4 | 0.089 | 0.65 | 4.08 | 0.21 | 0.35 | 0.16 | 1.44 |
| V1 | (−0.25, 0, 0) | 4 | 0.089 | 0.65 | 4.08 | 0.21 | 0.35 | 0.16 | 1.44 |
| V1 | (0.25, 0, 0.333) | 5 | 0.086 | 0.63 | 4.11 | 0.24 | 0.39 | 0.14 | 1.40 |
| V1 | (−0.25, 0, −0.333) | 5 | 0.086 | 0.63 | 4.11 | 0.24 | 0.39 | 0.14 | 1.40 |
| V1 | (0.25, 0, −0.333) | 14 | 0.064 | 0.63 | 4.09 | 0.23 | 0.37 | 0.14 | 1.38 |
| V1 | (−0.25, 0, 0.333) | 14 | 0.064 | 0.63 | 4.09 | 0.23 | 0.37 | 0.14 | 1.38 |
| V1 | (0, 0, 0.333) | 15 | 0.061 | 0.58 | 4.15 | 0.24 | 0.41 | 0.11 | 1.37 |
| V1 | (0, 0, −0.333) | 15 | 0.061 | 0.58 | 4.15 | 0.24 | 0.41 | 0.11 | 1.37 |

The mean over all the levels is:

```
    0.65     1.40     0.16
    1.40     4.09     0.37
    0.16     0.37     0.23
```

These levels have 94% of the weight at the electrons' edge, with their potentials in eV:

| Level | k | ΔE (meV) | Weight | xx | yy | zz | yz | xz | xy |
| --- | --- | --- | --- | --- | --- | --- | --- | --- | --- |
| C1 | (0.5, 0.5, 0) | 0 | 0.237 | 0.69 | 0.86 | 0.50 | 0.48 | 0.55 | 0.01 |
| C1 | (0.25, 0.25, −0.333) | 23 | 0.110 | 0.55 | 0.61 | 0.77 | 0.57 | 0.60 | 0.13 |
| C1 | (−0.25, −0.25, 0.333) | 23 | 0.110 | 0.55 | 0.61 | 0.77 | 0.57 | 0.60 | 0.13 |
| C1 | (0.5, 0.5, 0.333) | 32 | 0.081 | 0.50 | 0.77 | 0.60 | 0.34 | 0.64 | 0.03 |
| C1 | (0.5, 0.5, −0.333) | 32 | 0.081 | 0.50 | 0.77 | 0.60 | 0.34 | 0.64 | 0.03 |
| C1 | (0.25, 0.25, 0) | 45 | 0.052 | 0.57 | 0.78 | 0.85 | 0.53 | 0.54 | 0.03 |
| C1 | (−0.25, −0.25, 0) | 45 | 0.052 | 0.57 | 0.78 | 0.85 | 0.53 | 0.54 | 0.03 |
| C1 | (0, 0, 0.333) | 46 | 0.051 | 0.28 | 0.03 | 0.92 | 0.48 | 0.45 | 0.30 |
| C1 | (0, 0, −0.333) | 46 | 0.051 | 0.28 | 0.03 | 0.92 | 0.48 | 0.45 | 0.30 |
| C1 | (0.25, 0.25, 0.333) | 70 | 0.023 | 0.46 | 0.74 | 0.84 | 0.41 | 0.56 | 0.02 |
| C1 | (−0.25, −0.25, −0.333) | 70 | 0.023 | 0.46 | 0.74 | 0.84 | 0.41 | 0.56 | 0.02 |
| C1 | (0.25, 0.5, −0.333) | 74 | 0.020 | 0.92 | 0.85 | 0.53 | 0.41 | 0.73 | 0.21 |
| C1 | (−0.25, 0.5, 0.333) | 74 | 0.020 | 0.92 | 0.85 | 0.53 | 0.41 | 0.73 | 0.21 |
| C1 | (0, 0.25, −0.333) | 92 | 0.011 | 0.66 | 0.28 | 1.00 | 0.43 | 0.68 | 0.41 |
| C1 | (0, −0.25, 0.333) | 92 | 0.011 | 0.66 | 0.28 | 1.00 | 0.43 | 0.68 | 0.41 |
| C1 | (0.25, 0.5, 0) | 105 | 0.007 | 0.98 | 0.83 | 0.67 | 0.40 | 0.74 | 0.21 |

The mean over all the levels is:

```
    0.58     0.10     0.58
    0.10     0.66     0.47
    0.58     0.47     0.70
```

### Mobility from the Boltzmann equation

AMSET 0.6.0 sums each state's rate of scattering into all the others, weighted by the overlaps of their orbitals (from the strained runs' mesh, without spin–orbit coupling), and then solves the Boltzmann equation with each state's own time. It counts polar optical phonons, from the permittivities and the one effective phonon above; sound waves, from the deformation potentials and the elastic constants; their piezoelectric fields; and ionised dopants, screened by the carriers. The carriers aren't allowed to screen the phonons' fields. To shorten its table of energies, AMSET is given a gap of 25 kT at most, which shows in the Fermi levels that it prints and lets heat excite too many carriers. That can spoil the conductivity and the Seebeck coefficient of the lightest doping, of which only the mobility is used. The elastic constants from the calculation of the elasticity, in GPa, were:

```
   18.0     8.6     8.8    -0.7    -1.8    -2.0
    8.6    21.4     7.8    -0.2    -1.4     2.6
    8.8     7.8    21.9     2.6    -3.8     0.4
   -0.7    -0.2     2.6     6.5     0.7    -2.6
   -1.8    -1.4    -3.8     0.7     7.8    -0.1
   -2.0     2.6     0.4    -2.6    -0.1     5.8
```

The piezoelectric constants from the calculation of the infrared response, in C/m², with rows for x, y and z and columns for the strains xx, yy, zz, yz, xz and xy, were:

```
    0.033     0.050     0.076    -0.019    -0.052     0.040
    0.103     0.167     0.075    -0.013    -0.017     0.047
   -0.015     0.011     0.092     0.037     0.026     0.014
```

For holes at 300 K the rates were summed on a 27×25×17 mesh. Its first doping is so light that it stands for the pure crystal, and a negative one means electrons. AMSET printed:

```
DOS parameters:
  ├── emin: -0.51 eV
  ├── emax: 0.93 eV
  ├── dos weight: 2
  └── n points: 335
Generating tetrahedral DOS:
  └── time: 0.4712 s
Intrinsic DOS Fermi level: 0.3231 eV
Calculated Fermi levels:
  conc [cm⁻³]    temp [K]    E_fermi [eV]
-------------  ----------  --------------
     1.00e+15         300          0.3213
     3.00e+17         300          0.1947
     1.00e+18         300          0.1636
     3.00e+18         300          0.1351
     1.00e+19         300          0.1038
     3.00e+19         300          0.0749
     1.00e+20         300          0.0420
     3.00e+20         300          0.0079
     1.00e+21         300         -0.0511
Calculated Fermi–Dirac cut-offs:
  ├── min: -0.304 eV
  └── max: 0.802 eV
Scattering mechanisms to be calculated: ADP, IMP, PIE, POP
Initializing deformation potential interpolator
Inverse screening length (β) and impurity concentration (Nᵢᵢ):
  conc [cm⁻³]    temp [K]    β² [a₀⁻²]    Nᵢᵢ [cm⁻³]
-------------  ----------  -----------  ------------
     1.00e+15         300     1.08e-06      1.00e+15
     3.00e+17         300     9.30e-05      3.00e+17
     1.00e+18         300     3.10e-04      1.00e+18
     3.00e+18         300     9.27e-04      3.00e+18
     1.00e+19         300     3.07e-03      1.00e+19
     3.00e+19         300     9.03e-03      3.00e+19
     1.00e+20         300     2.81e-02      1.00e+20
     3.00e+20         300     6.87e-02      3.00e+20
     1.00e+21         300     1.04e-01      1.00e+21
Initializing POP scattering
  ├── average N_po: 0.6576
  ├── ω_po: 36.31 2π THz
  └── ħω: 0.0239 eV
Forking 16 processes to calculate scattering
  └── time: 0.5317 s
Scattering information:
  └── # ir k-points: 5738
Calculating rates for spin-up band 1
  ├── # k-points within Fermi–Dirac cut-offs: 0
  └── time: 0.0125 s
Calculating rates for spin-up band 2
  ├── # k-points within Fermi–Dirac cut-offs: 7639
  └── time: 656.5391 s
Calculating rates for spin-up band 3
  ├── # k-points within Fermi–Dirac cut-offs: 0
  └── time: 0.0024 s
Interpolating missing scattering rates
  └── time: 0.0820 s
Filling scattering rates [s⁻¹] outside FD cutoffs with:
  conc [cm⁻³]    temp [K]       ADP       IMP       PIE       POP
-------------  ----------  --------  --------  --------  --------
     1.00e+15         300  9.30e+13  1.83e+10  4.18e+12  3.76e+14
     3.00e+17         300  9.30e+13  1.15e+12  4.18e+12  3.76e+14
     1.00e+18         300  9.30e+13  2.80e+12  4.18e+12  3.76e+14
     3.00e+18         300  9.30e+13  6.47e+12  4.18e+12  3.76e+14
     1.00e+19         300  9.30e+13  1.56e+13  4.18e+12  3.76e+14
     3.00e+19         300  9.30e+13  3.11e+13  4.18e+12  3.76e+14
     1.00e+20         300  9.30e+13  5.27e+13  4.18e+12  3.77e+14
     3.00e+20         300  9.30e+13  7.18e+13  4.18e+12  3.80e+14
     1.00e+21         300  9.30e+13  1.52e+14  4.18e+12  3.88e+14
Calculating conductivity, Seebeck, and electronic thermal conductivity
  └── time: 0.3129 s
Calculating overall mobility
  └── time: 0.2295 s
Average conductivity (σ), Seebeck (S) and mobility (μ) results:
  conc [cm⁻³]    temp [K]    σ [S/m]    S [µV/K]    μ [cm²/Vs]
-------------  ----------  ---------  ----------  ------------
     1.00e+15         300   6.07e-02   -3.78e+02           1.1
     3.00e+17         300   5.09e+00    7.44e+02           1.1
     1.00e+18         300   1.62e+01    6.47e+02           1.0
     3.00e+18         300   4.54e+01    5.57e+02           0.9
     1.00e+19         300   1.41e+02    4.58e+02           0.9
     3.00e+19         300   4.02e+02    3.65e+02           0.8
     1.00e+20         300   1.30e+03    2.61e+02           0.8
     3.00e+20         300   3.96e+03    1.64e+02           0.8
     1.00e+21         300   1.44e+04    7.12e+01           0.9
```

Without the dopants' scattering, the mobility that it returned for the pure crystal is, in cm²/(V s):

```
    0.29     0.91     0.00
    0.91     3.02     0.01
    0.00     0.01     0.04
```

Its mean is 1.11, and a coarser mesh of 21×19×13 gives 1.39. Single entries are less sure, and any that symmetry forbids come from the mesh. By how much the mobility falls as each cause's rates rise, the scattering is 67% by polar optical phonons, 29% by sound waves' deformation of the bands and 4% by sound waves' piezoelectric fields. With a mass of 2.46 mₑ the time between collisions is τ = μm/e = 1.6 fs. The thermal speed √(3kT/m) is 0.74 Å/fs, so the free path is 1.2 Å. That is no more than an atomic spacing, so the Boltzmann equation has failed here, and the value shows only that the mobility is low. AMSET's two meshes together took 871 s on 16 CPUs (AMD EPYC).

| Holes per cm³ | Fermi level into the band (eV) | μ xx | μ yy | μ zz | Mean μ | Mean without the dopants' scattering |
| --- | --- | --- | --- | --- | --- | --- |
| 3×10¹⁷ | −0.195 | 0.273 | 2.87 | 0.0297 | 1.06 | 1.11 |
| 10¹⁸ | −0.164 | 0.260 | 2.74 | 0.0266 | 1.01 | 1.11 |
| 3×10¹⁸ | −0.135 | 0.243 | 2.57 | 0.0232 | 0.945 | 1.11 |
| 10¹⁹ | −0.104 | 0.224 | 2.39 | 0.0201 | 0.879 | 1.11 |
| 3×10¹⁹ | −0.075 | 0.213 | 2.28 | 0.0182 | 0.836 | 1.11 |
| 10²⁰ | −0.042 | 0.206 | 2.22 | 0.0165 | 0.814 | 1.09 |
| 3×10²⁰ | −0.008 | 0.208 | 2.25 | 0.0136 | 0.825 | 1.07 |
| 10²¹ | +0.051 | 0.224 | 2.47 | 0.00644 | 0.900 | 1.20 |

For holes at 600 K the rates were summed on a 21×21×13 mesh. Its first doping is so light that it stands for the pure crystal, and a negative one means electrons. AMSET printed:

```
Average conductivity (σ), Seebeck (S) and mobility (μ) results:
  conc [cm⁻³]    temp [K]    σ [S/m]    S [µV/K]    μ [cm²/Vs]
-------------  ----------  ---------  ----------  ------------
     1.00e+15         600   5.16e-02   -3.60e+02           0.6
     3.00e+17         600   2.89e+00    7.86e+02           0.6
     1.00e+18         600   9.54e+00    6.95e+02           0.6
     3.00e+18         600   2.81e+01    6.05e+02           0.6
     1.00e+19         600   9.09e+01    5.06e+02           0.6
     3.00e+19         600   2.64e+02    4.15e+02           0.5
     1.00e+20         600   8.53e+02    3.13e+02           0.5
     3.00e+20         600   2.55e+03    2.18e+02           0.5
     1.00e+21         600   8.97e+03    1.22e+02           0.6
```

Without the dopants' scattering, the mobility that it returned for the pure crystal is, in cm²/(V s):

```
    0.15     0.50     0.00
    0.50     1.66     0.00
    0.00     0.00     0.01
```

Its mean is 0.607, and a coarser mesh of 17×15×11 gives 0.688. By how much the mobility falls as each cause's rates rise, the scattering is 75% by polar optical phonons, 24% by sound waves' deformation of the bands and 2% by sound waves' piezoelectric fields. With a mass of 2.62 mₑ the time between collisions is τ = μm/e = 0.90 fs. The thermal speed √(3kT/m) is 1.0 Å/fs, so the free path is 0.92 Å. That is no more than an atomic spacing, so the Boltzmann equation has failed here, and the value shows only that the mobility is low. AMSET's two meshes together took 777 s on 16 CPUs (AMD EPYC).

| Holes per cm³ | Fermi level into the band (eV) | μ xx | μ yy | μ zz | Mean μ | Mean without the dopants' scattering |
| --- | --- | --- | --- | --- | --- | --- |
| 3×10¹⁷ | −0.416 | 0.151 | 1.65 | 0.00787 | 0.601 | 0.607 |
| 10¹⁸ | −0.354 | 0.150 | 1.63 | 0.00750 | 0.596 | 0.607 |
| 3×10¹⁸ | −0.297 | 0.147 | 1.60 | 0.00698 | 0.585 | 0.607 |
| 10¹⁹ | −0.235 | 0.143 | 1.55 | 0.00628 | 0.567 | 0.607 |
| 3×10¹⁹ | −0.177 | 0.138 | 1.50 | 0.00569 | 0.549 | 0.607 |
| 10²⁰ | −0.113 | 0.133 | 1.46 | 0.00516 | 0.532 | 0.609 |
| 3×10²⁰ | −0.049 | 0.132 | 1.45 | 0.00457 | 0.529 | 0.616 |
| 10²¹ | +0.045 | 0.139 | 1.54 | 0.00327 | 0.560 | 0.664 |

For holes at 900 K the rates were summed on a 19×17×13 mesh. Its first doping is so light that it stands for the pure crystal, and a negative one means electrons. AMSET printed:

```
Average conductivity (σ), Seebeck (S) and mobility (μ) results:
  conc [cm⁻³]    temp [K]    σ [S/m]    S [µV/K]    μ [cm²/Vs]
-------------  ----------  ---------  ----------  ------------
     1.00e+15         900   4.85e-02   -3.46e+02           0.5
     3.00e+17         900   2.16e+00    8.11e+02           0.4
     1.00e+18         900   7.17e+00    7.28e+02           0.4
     3.00e+18         900   2.13e+01    6.37e+02           0.4
     1.00e+19         900   6.99e+01    5.37e+02           0.4
     3.00e+19         900   2.05e+02    4.46e+02           0.4
     1.00e+20         900   6.60e+02    3.46e+02           0.4
     3.00e+20         900   1.93e+03    2.54e+02           0.4
     1.00e+21         900   6.39e+03    1.60e+02           0.4
```

Without the dopants' scattering, the mobility that it returned for the pure crystal is, in cm²/(V s):

```
    0.11     0.37     0.00
    0.37     1.24     0.00
    0.00     0.00     0.00
```

Its mean is 0.451, and a coarser mesh of 15×13×9 gives 0.440. By how much the mobility falls as each cause's rates rise, the scattering is 76% by polar optical phonons, 23% by sound waves' deformation of the bands and 1% by sound waves' piezoelectric fields. With a mass of 2.83 mₑ the time between collisions is τ = μm/e = 0.73 fs. The thermal speed √(3kT/m) is 1.2 Å/fs, so the free path is 0.87 Å. That is no more than an atomic spacing, so the Boltzmann equation has failed here, and the value shows only that the mobility is low. AMSET's two meshes together took 1131 s on 16 CPUs (AMD EPYC).

| Holes per cm³ | Fermi level into the band (eV) | μ xx | μ yy | μ zz | Mean μ | Mean without the dopants' scattering |
| --- | --- | --- | --- | --- | --- | --- |
| 3×10¹⁷ | −0.644 | 0.112 | 1.23 | 0.00424 | 0.450 | 0.451 |
| 10¹⁸ | −0.551 | 0.112 | 1.23 | 0.00414 | 0.448 | 0.451 |
| 3×10¹⁸ | −0.465 | 0.111 | 1.22 | 0.00397 | 0.444 | 0.451 |
| 10¹⁹ | −0.372 | 0.109 | 1.20 | 0.00371 | 0.436 | 0.451 |
| 3×10¹⁹ | −0.286 | 0.106 | 1.17 | 0.00341 | 0.426 | 0.451 |
| 10²⁰ | −0.190 | 0.103 | 1.13 | 0.00310 | 0.412 | 0.451 |
| 3×10²⁰ | −0.096 | 0.100 | 1.10 | 0.00280 | 0.402 | 0.451 |
| 10²¹ | +0.032 | 0.0992 | 1.10 | 0.00229 | 0.399 | 0.455 |

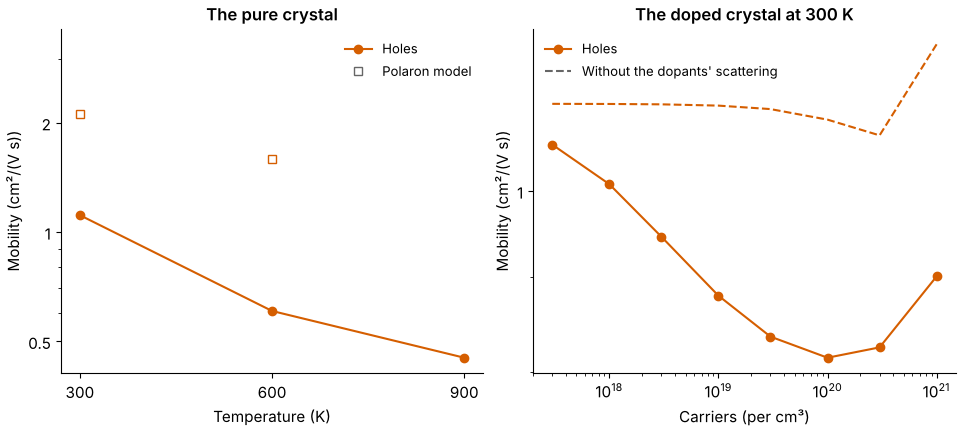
The mobility of holes in LiSn2Pd2Cl9 (S1), from the Boltzmann equation with calculated scattering rates. Lines are means over the three directions. Open squares are the polaron model's values, which count polar phonons alone and keep the mass at 300 K. On the right each carrier comes from one singly charged dopant. The free path is too short for the Boltzmann equation for holes at 300, 600 and 900 K.

### Rates of scattering

A carrier can emit a polar phonon only once it has that much energy, so that rate steps up there. Dopants scatter slow carriers most.

At 300 K AMSET returned these rates for holes, per ps, averaged over the states in each range of energy. The dopants' are for 10¹⁹ per cm³.

| Energy from the edge (eV) | States | Deformation | Dopants | Piezoelectric | Polar phonons |
| --- | --- | --- | --- | --- | --- |
| 0.005 | 603 | 1.71×10⁸ | 8.94×10⁸ | 1.11×10⁸ | 237 |
| 0.013 | 568 | 164 | 354 | 31.9 | 193 |
| 0.025 | 394 | 219 | 223 | 22.7 | 636 |
| 0.033 | 520 | 192 | 76.6 | 11.6 | 1300 |
| 0.043 | 184 | 185 | 55.9 | 9.48 | 1140 |
| 0.055 | 108 | 176 | 42.6 | 6.90 | 744 |
| 0.063 | 416 | 161 | 23.5 | 5.83 | 553 |
| 0.072 | 354 | 147 | 18.0 | 4.89 | 523 |
| 0.080 | 66 | 145 | 24.1 | 4.38 | 514 |
| 0.102 | 272 | 123 | 9.31 | 3.32 | 399 |
| 0.112 | 456 | 113 | 7.65 | 2.92 | 391 |
| 0.120 | 190 | 106 | 8.12 | 2.60 | 390 |
| 0.153 | 158 | 85.3 | 4.29 | 1.94 | 325 |
| 0.161 | 376 | 80.2 | 3.75 | 1.76 | 324 |
| 0.169 | 366 | 75.3 | 3.48 | 1.61 | 323 |
| 0.175 | 18 | 74.5 | 1.46 | 1.49 | 326 |
| 0.211 | 112 | 55.3 | 2.10 | 1.13 | 285 |
| 0.218 | 402 | 50.7 | 2.31 | 0.971 | 286 |
| 0.228 | 404 | 45.0 | 1.74 | 0.861 | 285 |

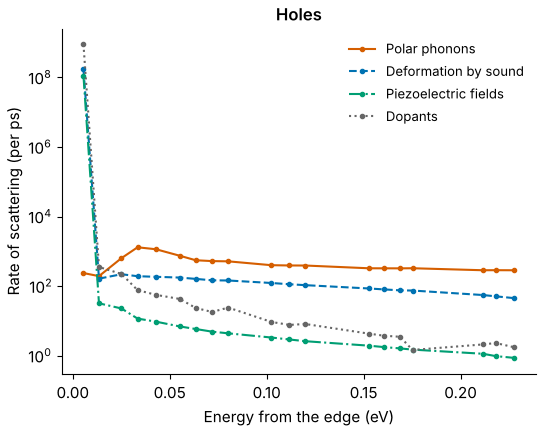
The rates at which holes in LiSn2Pd2Cl9 (S1) are scattered at 300 K, by cause, averaged over the states at each energy. The dopants' rate is for the doping that the table gives.

### The undoped crystal, and its dopants

A band holds carriers as N = 2(m kT/2πħ²)^(3/2) levels at its edge would, with m the density-of-states mass above. Heat then excites nᵢ = √(N_c N_v) exp(−E_g/2kT) of each kind. The gap is 1.391 + 2.114 = 3.505 eV, with the correction from the dielectric-dependent hybrid of r²SCAN, and is kept at its value for atoms at rest. Hybrids differ in how much exact exchange they mix in, and so in the gap. In the calculation of this polymorph's optics, HSE06 widens it by 2.438 − 1.388 = 1.050 eV. That would multiply nᵢ at 300 K by exp((2.114 − 1.050) eV/2kT), which is about 8.7×10⁸, and shows how uncertain nᵢ is.

| T (K) | N_c (per cm³) | N_v (per cm³) | E_g/2kT | nᵢ (per cm³) | Fermi level above the valence top (eV) |
| --- | --- | --- | --- | --- | --- |
| 300 | 3.58×10²⁰ | 5.90×10²⁰ | 67.80 | 1.65×10⁻⁹ | 1.759 |
| 600 | 9.14×10²⁰ | 9.49×10²⁰ | 33.90 | 1.77×10⁶ | 1.754 |
| 900 | 1.51×10²¹ | 1.24×10²¹ | 22.60 | 2.10×10¹¹ | 1.745 |

A singly charged acceptor that kept the band's shape would hold one of its holes as a hydrogen atom does. With the mean static permittivity of 6.325, it is bound by 13.606 eV × 2.46/6.325² = 836 meV, at a radius of 0.529 Å × 6.325/2.46 = 1.4 Å. That is under 5 Å, too small for this picture, so the real level depends on the dopant and is likely to be deep.

A singly charged donor that kept the band's shape would hold one of its electrons as a hydrogen atom does. With the mean static permittivity of 6.325, it is bound by 13.606 eV × 3.65/6.325² = 1240 meV, at a radius of 0.529 Å × 6.325/3.65 = 0.92 Å. That is under 5 Å, too small for this picture, so the real level depends on the dopant and is likely to be deep.

Doping fills the band, which moves the absorption edge up once the Fermi level is inside it, and the free carriers reflect light below their plasma energy ħ√((σ/τ)/(ε_vac ε∞)), where ε_vac is the vacuum's permittivity. Carriers with a mass over 3 are left out. With a mean ε∞ of 3.77, at 300 K:

| Carriers | Per cm³ | Fermi level into the band (eV) | Mean σ/τ (10¹⁶ S/(m s)) | Plasma energy (eV) |
| --- | --- | --- | --- | --- |
| holes | 10¹⁸ | −0.165 | 1.15 | 0.0122 |
| holes | 10¹⁹ | −0.105 | 11.5 | 0.0386 |
| holes | 10²⁰ | −0.043 | 114 | 0.122 |
| holes | 10²¹ | +0.050 | 1090 | 0.375 |

### Limits

A mass's error bar is its largest change when a tenth of the k-points is left out of the fit. An error bar on a value with calculated scattering is its change on a coarser mesh. That covers the sampling alone, and not the functional or the model. The holes' coupling to polar phonons is α = 3.6, and AMSET's rates are only of the first order in it, so their mobility from the Boltzmann equation is rough. Along (−0.17, 0.05, 0.98) and (0.94, −0.28, 0.18) the holes' mass is over 3, so their motion that way would be by hopping, and band transport's values along it aren't to be believed. At 300, 600 and 900 K the holes' free path is no more than an atomic spacing, so the Boltzmann equation fails there, with all that rests on it. Spin–orbit coupling is left out of S1, though heavy elements make up much of a band edge in the run that relaxed the cell, so that side's mass is uncertain. No Boltzmann mobility is given for electrons. The electrons' conductivity mass is over 3 electron masses, so they would go only about an atomic spacing between collisions, and band transport doesn't describe them. Scattering by optical phonons' short-range forces, by other defects and by grain boundaries is left out, which makes a mobility too high. AMSET counts each collision with a polar phonon in full, though most only deflect a carrier slightly, which makes it too low. These mobilities are of carriers that stay in their bands. One that traps itself on a site hops in every direction, and its band's mobility then doesn't apply. AMSET can't tell whether that happens. Whether the crystal can be doped is a question for its defects.

Further known sources of error: a numerical error that none of the above covers.

## The gap against temperature of LiSn2Pd2Cl9 in polymorph S1

Structure: S1 (P1), 14 atoms

Atoms move even at 0 K, and that moves the band edges. The shift is found here by freezing the motion. In a supercell every phonon is given its root mean square amplitude at a temperature, with a random sign, and DFT gives the levels of that one arrangement. Each pattern of signs is calculated forward and reversed, which cancels every term that is odd in the displacements, and several patterns show how much is left of the cross terms between modes. The same signs serve at every temperature. Freezing the atoms is sound between levels that lie far more than a phonon's energy apart, and is rough for closer ones.

The levels are from VASP with r²SCAN+rVV10 at a cutoff of 500 eV. The density is summed at the one wave vector (¼, ¼, ¼) of the supercell, which can split degenerate levels a little, and the wave vectors of the band edges are added with no weight. The weighted point alone sets the Fermi level, so the occupations that VASP prints at the others mean nothing, and the edges are found by counting bands. Only differences from the same supercell at rest are used. A single edge's shift is measured from the cell's mean electrostatic potential, and only the gap's is free of that reference.

### The supercells and their phonons

A displaced supercell samples only the phonons whose waves fit it, so it should be wide in every direction. Among the multiples of the cell of its size, the roundest was taken, and a smaller one to show how much the size matters.

| Supercell | Atoms | Rows, in the cell's vectors | Lengths (Å) | Volume (Å³) |
| --- | --- | --- | --- | --- |
| Main | 70 | 0 1 1; −1 2 0; −2 0 1 | 12.76, 12.89, 13.35 | 1841 |
| Small | 28 | −1 1 0; 1 0 −1; −1 −1 0 | 7.70, 9.85, 10.37 | 737 |

The phonons come from PET-MAD, a potential learned from r²SCAN, which is the one meant here unless another is named, by displacements of 0.02 Å at DFT's lattice. Its atoms were first relaxed, and moved by at most 0.045 Å. The modes are then laid on DFT's own positions. The main supercell has 207 modes besides the translations, all real. Their frequencies in THz are:

```
0.68 0.68 0.76 0.76 0.79 0.79 0.98 0.98 1.05 1.06 1.06 1.12 1.12 1.19 1.19 1.20
1.20 1.37 1.45 1.45 1.53 1.53 1.64 1.64 1.70 1.72 1.72 1.78 1.78 1.80 1.80 1.89
1.93 1.93 1.93 1.93 2.01 2.01 2.10 2.10 2.12 2.23 2.24 2.24 2.25 2.25 2.34 2.41
2.41 2.45 2.45 2.46 2.51 2.57 2.57 2.70 2.70 2.73 2.78 2.78 2.82 2.82 2.91 2.91
3.00 3.00 3.00 3.04 3.07 3.07 3.11 3.11 3.23 3.23 3.29 3.33 3.33 3.33 3.44 3.44
3.48 3.48 3.52 3.52 3.57 3.57 3.63 3.68 3.68 3.69 3.74 3.74 3.79 3.82 3.82 3.90
3.90 4.01 4.07 4.07 4.14 4.14 4.30 4.30 4.34 4.34 4.47 4.53 4.53 4.53 4.53 4.59
5.03 5.07 5.07 5.09 5.09 5.20 5.20 5.22 5.24 5.24 5.72 5.72 5.73 5.75 5.75 5.77
5.77 5.80 5.80 5.83 6.03 6.13 6.13 6.41 6.41 6.79 6.80 6.80 6.83 6.83 7.08 7.08
7.18 7.18 7.18 7.93 7.97 7.97 8.13 8.13 8.20 8.24 8.24 8.39 8.39 8.42 8.42 8.47
8.47 8.48 9.01 9.09 9.09 9.12 9.12 9.14 9.17 9.17 9.19 9.19 9.36 9.36 9.41 9.41
9.45 9.54 9.57 9.57 9.62 9.62 9.65 9.65 9.71 9.71 9.74 10.13 10.13 10.15 10.18 10.18
10.50 10.56 10.56 10.59 10.59 10.63 10.74 10.74 10.75 10.75 10.87 10.87 10.89 11.06 11.06
```

A mode of angular frequency ω has the mean square amplitude σ² = (ħ/2ω) coth(ħω/2kT), in coordinates weighted by the square root of the mass. Summed over the modes, that gives each element's root mean square displacement along one axis, in pm:

| T (K) | Li | Cl | Pd | Sn |
| --- | --- | --- | --- | --- |
| 0 | 10.9 | 6.5 | 4.2 | 4.2 |
| 75 | 12.6 | 8.9 | 6.3 | 6.6 |
| 150 | 15.4 | 11.9 | 8.5 | 9.0 |
| 300 | 20.6 | 16.5 | 11.9 | 12.6 |
| 600 | 28.6 | 23.2 | 16.7 | 17.8 |

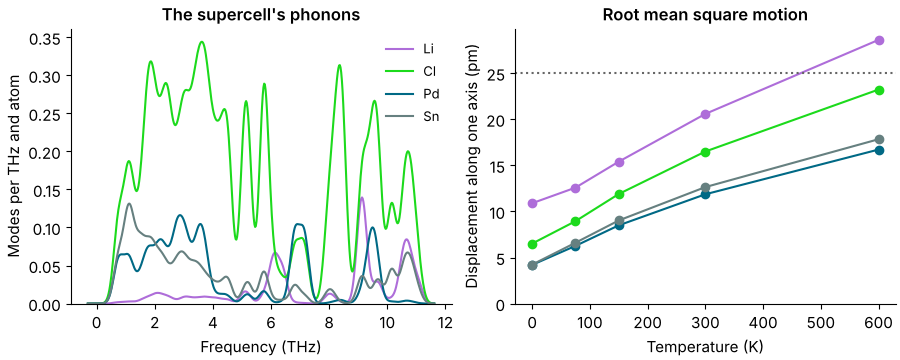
The phonons from which the supercell of 70 atoms is displaced, divided among the elements by their shares of each mode's kinetic energy (left), and each element's harmonic motion (right). Temperatures at which any element passes the dotted line aren't used.

Harmonic motion is taken as a guide only up to 25 pm, and the supercells are displaced as at 0, 150 and 300 K.

### The main supercell, of 70 atoms

At rest its 650 electrons fill 325 bands. VASP's settings, its cycles and its levels round the gap were:

```
ENCUT = 500
EDIFF = 2.1e-05
NBANDS = 388
ISMEAR = 0
SIGMA = 0.02
METAGGA = R2SCAN
LUSE_VDW = True
BPARAM = 11.95
CPARAM = 0.0093
ISYM = -1
```

```
       N       E                     dE             d eps       ncg     rms          rms(c)
DAV:   1    -0.809498303308E+03   -0.80950E+03   -0.14883E+01  4360   0.169E+01    0.678E+00
DAV:   2    -0.809143604823E+03    0.35470E+00   -0.24548E+00  4560   0.138E+01    0.432E+00
DAV:   3    -0.809162222493E+03   -0.18618E-01   -0.47368E-01  4600   0.389E+00    0.273E+00
DAV:   4    -0.809178907160E+03   -0.16685E-01   -0.10548E-01  4670   0.151E+00    0.150E+00
DAV:   5    -0.809182099174E+03   -0.31920E-02   -0.27512E-02  4590   0.958E-01    0.267E-01
DAV:   6    -0.809181722066E+03    0.37711E-03   -0.63458E-03  4580   0.525E-01    0.251E-01
DAV:   7    -0.809181505674E+03    0.21639E-03   -0.11583E-03  4400   0.159E-01    0.147E-01
DAV:   8    -0.809181267325E+03    0.23835E-03   -0.17727E-04  2480   0.106E-01    0.435E-02
DAV:   9    -0.809181221277E+03    0.46049E-04   -0.69066E-05  1930   0.783E-02    0.206E-02
DAV:  10    -0.809181195067E+03    0.26209E-04   -0.34425E-05  1710   0.618E-02    0.116E-02
DAV:  11    -0.809181200149E+03   -0.50813E-05   -0.26421E-05  1710   0.680E-02    0.110E-02
DAV:  12    -0.809181183573E+03    0.16576E-04   -0.25763E-05  1620   0.441E-02
   1 F= -.80918118E+03 E0= -.80918118E+03  d E =-.358291E-43
```

```
 k-point     2 :      -0.5000   -0.5000   -0.5000
  band No.  band energies     occupation
    320       0.7974      2.00000
    321       0.9084      2.00000
    322       0.9084      2.00000
    323       1.1724      2.00000
    324       1.1724      2.00000
    325       1.3412      2.00000
    326       2.7795      0.00000
    327       2.7796      0.00000
    328       2.8617      0.00000
    329       2.8618      0.00000
    330       3.0206      0.00000
    331       3.0459      0.00000
 k-point     3 :      -0.5000   -0.5000    0.0000
  band No.  band energies     occupation
    320       0.7926      2.00000
    321       0.8590      2.00000
    322       1.0377      2.00000
    323       1.0377      2.00000
    324       1.2896      2.00000
    325       1.2896      2.00000
    326       2.7303      0.00000
    327       2.8496      0.00000
    328       2.8496      0.00000
    329       2.9286      0.00000
    330       2.9286      0.00000
    331       3.0317      0.00000
```
The first 10 conduction levels, from the gap outwards: 2.7303 2.8496 2.8496 2.9286 2.9286 3.0317 3.0642 3.0642 3.0733 3.0733

In the supercell's zone the valence edge lies at (−0.5, −0.5, −0.5), and the conduction edge at (−0.5, −0.5, 0). The gap at rest is 2.7303 − 1.3412 = 1.3891 eV, the energy is −809.1812 eV, and the root mean square force 0.006 eV/Å.

Vibrations mix levels that are closer than a phonon's energy, which here reaches 46 meV. So each edge is followed as the mean of a group of levels, cut off at the widest spacing that starts within 46 meV of the edge and ends beyond 35 meV. That is one level for the valence edge, at 1.3412 eV, and one level for the conduction edge, at 2.7303 eV. Their separation at rest is 1.3891 eV, and its change is taken as the gap's shift.

#### Main supercell at 0 K

Pattern 1, forward: 12 cycles, energy −808.0724 eV, root mean square force 0.354 eV/Å.

```
 k-point     2 :      -0.5000   -0.5000   -0.5000
  band No.  band energies     occupation
    320       0.8928      2.00000
    321       0.9251      2.00000
    322       0.9929      2.00000
    323       1.1802      2.00000
    324       1.2191      2.00000
    325       1.3590      2.00000
    326       2.6192      0.00000
    327       2.7600      0.00000
    328       2.8804      0.00000
    329       2.9507      0.00000
    330       3.0241      0.00000
    331       3.0773      0.00000
 k-point     3 :      -0.5000   -0.5000    0.0000
  band No.  band energies     occupation
    320       0.8967      2.00000
    321       0.9124      2.00000
    322       1.0426      2.00000
    323       1.1106      2.00000
    324       1.2810      2.00000
    325       1.3343      2.00000
    326       2.6127      0.00000
    327       2.7699      0.00000
    328       2.8858      0.00000
    329       2.9722      0.00000
    330       3.0207      0.00000
    331       3.0496      0.00000
```
The first 10 conduction levels, from the gap outwards: 2.6127 2.7699 2.8858 2.9722 3.0207 3.0496 3.1163 3.1486 3.1775 3.2206

Pattern 1, reversed: 12 cycles, energy −808.0739 eV, root mean square force 0.351 eV/Å.

```
 k-point     2 :      -0.5000   -0.5000   -0.5000
  band No.  band energies     occupation
    320       0.7926      2.00000
    321       0.8400      2.00000
    322       0.8913      2.00000
    323       1.1238      2.00000
    324       1.1782      2.00000
    325       1.3434      2.00000
    326       2.6655      0.00000
    327       2.6810      0.00000
    328       2.7708      0.00000
    329       2.8641      0.00000
    330       2.9002      0.00000
    331       2.9172      0.00000
 k-point     3 :      -0.5000   -0.5000    0.0000
  band No.  band energies     occupation
    320       0.7892      2.00000
    321       0.8174      2.00000
    322       0.9828      2.00000
    323       1.0317      2.00000
    324       1.2525      2.00000
    325       1.3139      2.00000
    326       2.6436      0.00000
    327       2.7136      0.00000
    328       2.7774      0.00000
    329       2.8665      0.00000
    330       2.8904      0.00000
    331       2.9183      0.00000
```
The first 10 conduction levels, from the gap outwards: 2.6436 2.7136 2.7774 2.8665 2.8904 2.9183 2.9577 2.9718 3.0686 3.1029

Pattern 2, forward: 12 cycles, energy −808.0580 eV, root mean square force 0.344 eV/Å.

```
 k-point     2 :      -0.5000   -0.5000   -0.5000
  band No.  band energies     occupation
    320       0.9010      2.00000
    321       0.9387      2.00000
    322       0.9897      2.00000
    323       1.1889      2.00000
    324       1.2305      2.00000
    325       1.3826      2.00000
    326       2.7802      0.00000
    327       2.8142      0.00000
    328       2.8846      0.00000
    329       2.9090      0.00000
    330       3.0481      0.00000
    331       3.0722      0.00000
 k-point     3 :      -0.5000   -0.5000    0.0000
  band No.  band energies     occupation
    320       0.8869      2.00000
    321       0.9384      2.00000
    322       1.0559      2.00000
    323       1.1015      2.00000
    324       1.3006      2.00000
    325       1.3554      2.00000
    326       2.7446      0.00000
    327       2.8533      0.00000
    328       2.8971      0.00000
    329       2.9440      0.00000
    330       2.9829      0.00000
    331       3.0719      0.00000
```
The first 10 conduction levels, from the gap outwards: 2.7446 2.8533 2.8971 2.9440 2.9829 3.0719 3.0824 3.1081 3.1296 3.1372

Pattern 2, reversed: 12 cycles, energy −808.0743 eV, root mean square force 0.345 eV/Å.

```
 k-point     2 :      -0.5000   -0.5000   -0.5000
  band No.  band energies     occupation
    320       0.8091      2.00000
    321       0.8653      2.00000
    322       0.8908      2.00000
    323       1.1067      2.00000
    324       1.1559      2.00000
    325       1.3005      2.00000
    326       2.6825      0.00000
    327       2.7245      0.00000
    328       2.7545      0.00000
    329       2.8153      0.00000
    330       2.9189      0.00000
    331       2.9508      0.00000
 k-point     3 :      -0.5000   -0.5000    0.0000
  band No.  band energies     occupation
    320       0.8151      2.00000
    321       0.8343      2.00000
    322       0.9996      2.00000
    323       1.0016      2.00000
    324       1.2325      2.00000
    325       1.2657      2.00000
    326       2.6593      0.00000
    327       2.7612      0.00000
    328       2.7656      0.00000
    329       2.8363      0.00000
    330       2.8801      0.00000
    331       2.9438      0.00000
```
The first 10 conduction levels, from the gap outwards: 2.6593 2.7612 2.7656 2.8363 2.8801 2.9438 2.9623 2.9740 3.0039 3.0114

Pattern 3, forward: 12 cycles, energy −808.0471 eV, root mean square force 0.371 eV/Å.

```
 k-point     2 :      -0.5000   -0.5000   -0.5000
  band No.  band energies     occupation
    320       0.8745      2.00000
    321       0.8908      2.00000
    322       0.9248      2.00000
    323       1.1470      2.00000
    324       1.2160      2.00000
    325       1.3770      2.00000
    326       2.6359      0.00000
    327       2.7803      0.00000
    328       2.8024      0.00000
    329       2.8462      0.00000
    330       2.8889      0.00000
    331       2.9407      0.00000
 k-point     3 :      -0.5000   -0.5000    0.0000
  band No.  band energies     occupation
    320       0.8553      2.00000
    321       0.8791      2.00000
    322       1.0056      2.00000
    323       1.0738      2.00000
    324       1.2708      2.00000
    325       1.3566      2.00000
    326       2.6264      0.00000
    327       2.7915      0.00000
    328       2.8346      0.00000
    329       2.8492      0.00000
    330       2.8691      0.00000
    331       2.9422      0.00000
```
The first 10 conduction levels, from the gap outwards: 2.6264 2.7915 2.8346 2.8492 2.8691 2.9422 3.0673 3.0881 3.1371 3.1670

Pattern 3, reversed: 12 cycles, energy −808.0730 eV, root mean square force 0.354 eV/Å.

```
 k-point     2 :      -0.5000   -0.5000   -0.5000
  band No.  band energies     occupation
    320       0.8573      2.00000
    321       0.8993      2.00000
    322       0.9707      2.00000
    323       1.1340      2.00000
    324       1.1900      2.00000
    325       1.3777      2.00000
    326       2.6541      0.00000
    327       2.7565      0.00000
    328       2.8345      0.00000
    329       2.8594      0.00000
    330       2.9178      0.00000
    331       2.9791      0.00000
 k-point     3 :      -0.5000   -0.5000    0.0000
  band No.  band energies     occupation
    320       0.8618      2.00000
    321       0.8949      2.00000
    322       1.0332      2.00000
    323       1.0551      2.00000
    324       1.2342      2.00000
    325       1.3658      2.00000
    326       2.6429      0.00000
    327       2.7682      0.00000
    328       2.8603      0.00000
    329       2.8655      0.00000
    330       2.8997      0.00000
    331       2.9583      0.00000
```
The first 10 conduction levels, from the gap outwards: 2.6429 2.7682 2.8603 2.8655 2.8997 2.9583 3.0090 3.0853 3.2138 3.2442

| Pattern | Separation, forward (eV) | Reversed (eV) | Their mean (eV) | Less that at rest (meV) | Valence edge's shift (meV) | Conduction edge's shift (meV) |
| --- | --- | --- | --- | --- | --- | --- |
| 1 | 1.2537 | 1.3002 | 1.2770 | −112.2 | +10.0 | −102.2 |
| 2 | 1.3620 | 1.3588 | 1.3604 | −28.7 | +0.4 | −28.4 |
| 3 | 1.2494 | 1.2652 | 1.2573 | −131.8 | +36.1 | −95.7 |

The mean shift of the gap is −90.9 meV, with a standard error of 31.6 meV over the 3 patterns.

#### Main supercell at 150 K

Pattern 1, forward: 12 cycles, energy −807.4615 eV, root mean square force 0.383 eV/Å.

```
 k-point     2 :      -0.5000   -0.5000   -0.5000
  band No.  band energies     occupation
    320       0.9079      2.00000
    321       0.9403      2.00000
    322       1.0285      2.00000
    323       1.1724      2.00000
    324       1.2459      2.00000
    325       1.3622      2.00000
    326       2.5439      0.00000
    327       2.7147      0.00000
    328       2.8717      0.00000
    329       2.9185      0.00000
    330       2.9976      0.00000
    331       3.0654      0.00000
 k-point     3 :      -0.5000   -0.5000    0.0000
  band No.  band energies     occupation
    320       0.9166      2.00000
    321       0.9287      2.00000
    322       1.0667      2.00000
    323       1.1203      2.00000
    324       1.2891      2.00000
    325       1.3413      2.00000
    326       2.5405      0.00000
    327       2.7228      0.00000
    328       2.8694      0.00000
    329       2.9490      0.00000
    330       2.9931      0.00000
    331       3.0358      0.00000
```
The first 10 conduction levels, from the gap outwards: 2.5405 2.7228 2.8694 2.9490 2.9931 3.0358 3.0960 3.1209 3.1852 3.2131

Pattern 1, reversed: 12 cycles, energy −807.4290 eV, root mean square force 0.376 eV/Å.

```
 k-point     2 :      -0.5000   -0.5000   -0.5000
  band No.  band energies     occupation
    320       0.8027      2.00000
    321       0.8580      2.00000
    322       0.8942      2.00000
    323       1.1212      2.00000
    324       1.1767      2.00000
    325       1.3582      2.00000
    326       2.6256      0.00000
    327       2.6544      0.00000
    328       2.6991      0.00000
    329       2.8142      0.00000
    330       2.8609      0.00000
    331       2.8909      0.00000
 k-point     3 :      -0.5000   -0.5000    0.0000
  band No.  band energies     occupation
    320       0.7978      2.00000
    321       0.8536      2.00000
    322       0.9683      2.00000
    323       1.0443      2.00000
    324       1.2382      2.00000
    325       1.3385      2.00000
    326       2.6125      0.00000
    327       2.6782      0.00000
    328       2.7080      0.00000
    329       2.8044      0.00000
    330       2.8632      0.00000
    331       2.8951      0.00000
```
The first 10 conduction levels, from the gap outwards: 2.6125 2.6782 2.7080 2.8044 2.8632 2.8951 2.9490 2.9534 3.0399 3.1197

Pattern 2, forward: 12 cycles, energy −807.4591 eV, root mean square force 0.369 eV/Å.

```
 k-point     2 :      -0.5000   -0.5000   -0.5000
  band No.  band energies     occupation
    320       0.9142      2.00000
    321       0.9416      2.00000
    322       1.0025      2.00000
    323       1.1781      2.00000
    324       1.2605      2.00000
    325       1.4009      2.00000
    326       2.7276      0.00000
    327       2.7437      0.00000
    328       2.8364      0.00000
    329       2.8916      0.00000
    330       3.0005      0.00000
    331       3.0376      0.00000
 k-point     3 :      -0.5000   -0.5000    0.0000
  band No.  band energies     occupation
    320       0.8957      2.00000
    321       0.9552      2.00000
    322       1.0433      2.00000
    323       1.1206      2.00000
    324       1.3053      2.00000
    325       1.3824      2.00000
    326       2.6866      0.00000
    327       2.7811      0.00000
    328       2.8657      0.00000
    329       2.9082      0.00000
    330       2.9487      0.00000
    331       3.0479      0.00000
```
The first 10 conduction levels, from the gap outwards: 2.6866 2.7811 2.8657 2.9082 2.9487 3.0479 3.0558 3.0812 3.1276 3.1612

Pattern 2, reversed: 12 cycles, energy −807.4463 eV, root mean square force 0.382 eV/Å.

```
 k-point     2 :      -0.5000   -0.5000   -0.5000
  band No.  band energies     occupation
    320       0.8048      2.00000
    321       0.8599      2.00000
    322       0.9568      2.00000
    323       1.1046      2.00000
    324       1.1771      2.00000
    325       1.2948      2.00000
    326       2.6416      0.00000
    327       2.6809      0.00000
    328       2.7077      0.00000
    329       2.7814      0.00000
    330       2.8673      0.00000
    331       2.8947      0.00000
 k-point     3 :      -0.5000   -0.5000    0.0000
  band No.  band energies     occupation
    320       0.8066      2.00000
    321       0.8647      2.00000
    322       1.0003      2.00000
    323       1.0453      2.00000
    324       1.2429      2.00000
    325       1.2566      2.00000
    326       2.6259      0.00000
    327       2.7028      0.00000
    328       2.7267      0.00000
    329       2.7805      0.00000
    330       2.8593      0.00000
    331       2.9035      0.00000
```
The first 10 conduction levels, from the gap outwards: 2.6259 2.7028 2.7267 2.7805 2.8593 2.9035 2.9094 2.9439 2.9844 3.0047

Pattern 3, forward: 12 cycles, energy −807.4285 eV, root mean square force 0.405 eV/Å.

```
 k-point     2 :      -0.5000   -0.5000   -0.5000
  band No.  band energies     occupation
    320       0.8728      2.00000
    321       0.9197      2.00000
    322       0.9510      2.00000
    323       1.1630      2.00000
    324       1.2587      2.00000
    325       1.3958      2.00000
    326       2.5653      0.00000
    327       2.7053      0.00000
    328       2.7867      0.00000
    329       2.8327      0.00000
    330       2.8609      0.00000
    331       2.9250      0.00000
 k-point     3 :      -0.5000   -0.5000    0.0000
  band No.  band energies     occupation
    320       0.8583      2.00000
    321       0.9128      2.00000
    322       1.0008      2.00000
    323       1.1185      2.00000
    324       1.2991      2.00000
    325       1.3776      2.00000
    326       2.5589      0.00000
    327       2.7116      0.00000
    328       2.8215      0.00000
    329       2.8234      0.00000
    330       2.8544      0.00000
    331       2.9218      0.00000
```
The first 10 conduction levels, from the gap outwards: 2.5589 2.7116 2.8215 2.8234 2.8544 2.9218 3.0602 3.0915 3.1655 3.1839

Pattern 3, reversed: 12 cycles, energy −807.4419 eV, root mean square force 0.381 eV/Å.

```
 k-point     2 :      -0.5000   -0.5000   -0.5000
  band No.  band energies     occupation
    320       0.8556      2.00000
    321       0.8967      2.00000
    322       1.0011      2.00000
    323       1.1201      2.00000
    324       1.1898      2.00000
    325       1.3999      2.00000
    326       2.6170      0.00000
    327       2.7189      0.00000
    328       2.7825      0.00000
    329       2.8181      0.00000
    330       2.8761      0.00000
    331       2.9283      0.00000
 k-point     3 :      -0.5000   -0.5000    0.0000
  band No.  band energies     occupation
    320       0.8809      2.00000
    321       0.8984      2.00000
    322       1.0333      2.00000
    323       1.0650      2.00000
    324       1.2193      2.00000
    325       1.3933      2.00000
    326       2.6067      0.00000
    327       2.7268      0.00000
    328       2.8056      0.00000
    329       2.8281      0.00000
    330       2.8590      0.00000
    331       2.9070      0.00000
```
The first 10 conduction levels, from the gap outwards: 2.6067 2.7268 2.8056 2.8281 2.8590 2.9070 2.9691 3.0718 3.1866 3.2883

| Pattern | Separation, forward (eV) | Reversed (eV) | Their mean (eV) | Less that at rest (meV) | Valence edge's shift (meV) | Conduction edge's shift (meV) |
| --- | --- | --- | --- | --- | --- | --- |
| 1 | 1.1783 | 1.2543 | 1.2163 | −172.8 | +19.0 | −153.8 |
| 2 | 1.2857 | 1.3311 | 1.3084 | −80.7 | +6.7 | −74.1 |
| 3 | 1.1631 | 1.2068 | 1.1850 | −204.2 | +56.7 | −147.5 |

The mean shift of the gap is −152.6 meV, with a standard error of 37.0 meV over the 3 patterns.

#### Main supercell at 300 K

Pattern 1, forward: 12 cycles, energy −806.2468 eV, root mean square force 0.475 eV/Å.

```
 k-point     2 :      -0.5000   -0.5000   -0.5000
  band No.  band energies     occupation
    320       0.9146      2.00000
    321       0.9814      2.00000
    322       1.0655      2.00000
    323       1.1766      2.00000
    324       1.2736      2.00000
    325       1.3762      2.00000
    326       2.4406      0.00000
    327       2.6426      0.00000
    328       2.8608      0.00000
    329       2.8892      0.00000
    330       2.9654      0.00000
    331       3.0534      0.00000
 k-point     3 :      -0.5000   -0.5000    0.0000
  band No.  band energies     occupation
    320       0.9209      2.00000
    321       0.9700      2.00000
    322       1.0941      2.00000
    323       1.1419      2.00000
    324       1.2984      2.00000
    325       1.3632      2.00000
    326       2.4393      0.00000
    327       2.6492      0.00000
    328       2.8534      0.00000
    329       2.9214      0.00000
    330       2.9628      0.00000
    331       3.0203      0.00000
```
The first 10 conduction levels, from the gap outwards: 2.4393 2.6492 2.8534 2.9214 2.9628 3.0203 3.0899 3.0952 3.1872 3.2382

Pattern 1, reversed: 12 cycles, energy −806.1326 eV, root mean square force 0.469 eV/Å.

```
 k-point     2 :      -0.5000   -0.5000   -0.5000
  band No.  band energies     occupation
    320       0.8137      2.00000
    321       0.8728      2.00000
    322       0.9157      2.00000
    323       1.1173      2.00000
    324       1.1744      2.00000
    325       1.3814      2.00000
    326       2.5548      0.00000
    327       2.5815      0.00000
    328       2.6156      0.00000
    329       2.7310      0.00000
    330       2.8241      0.00000
    331       2.8401      0.00000
 k-point     3 :      -0.5000   -0.5000    0.0000
  band No.  band energies     occupation
    320       0.8110      2.00000
    321       0.8964      2.00000
    322       0.9513      2.00000
    323       1.0577      2.00000
    324       1.2231      2.00000
    325       1.3694      2.00000
    326       2.5517      0.00000
    327       2.5961      0.00000
    328       2.6224      0.00000
    329       2.7237      0.00000
    330       2.8201      0.00000
    331       2.8510      0.00000
```
The first 10 conduction levels, from the gap outwards: 2.5517 2.5961 2.6224 2.7237 2.8201 2.8510 2.9191 2.9241 3.0046 3.1359

Pattern 2, forward: 12 cycles, energy −806.2462 eV, root mean square force 0.455 eV/Å.

```
 k-point     2 :      -0.5000   -0.5000   -0.5000
  band No.  band energies     occupation
    320       0.9400      2.00000
    321       0.9514      2.00000
    322       1.0254      2.00000
    323       1.1810      2.00000
    324       1.2795      2.00000
    325       1.4288      2.00000
    326       2.6585      0.00000
    327       2.6715      0.00000
    328       2.7753      0.00000
    329       2.8694      0.00000
    330       2.9467      0.00000
    331       2.9960      0.00000
 k-point     3 :      -0.5000   -0.5000    0.0000
  band No.  band energies     occupation
    320       0.9188      2.00000
    321       0.9844      2.00000
    322       1.0360      2.00000
    323       1.1447      2.00000
    324       1.3063      2.00000
    325       1.4192      2.00000
    326       2.6166      0.00000
    327       2.7069      0.00000
    328       2.8071      0.00000
    329       2.8746      0.00000
    330       2.9059      0.00000
    331       3.0055      0.00000
```
The first 10 conduction levels, from the gap outwards: 2.6166 2.7069 2.8071 2.8746 2.9059 3.0055 3.0215 3.0640 3.1212 3.1774

Pattern 2, reversed: 12 cycles, energy −806.1938 eV, root mean square force 0.478 eV/Å.

```
 k-point     2 :      -0.5000   -0.5000   -0.5000
  band No.  band energies     occupation
    320       0.8044      2.00000
    321       0.8456      2.00000
    322       0.9902      2.00000
    323       1.1374      2.00000
    324       1.2014      2.00000
    325       1.3026      2.00000
    326       2.5687      0.00000
    327       2.6127      0.00000
    328       2.6494      0.00000
    329       2.7212      0.00000
    330       2.8010      0.00000
    331       2.8294      0.00000
 k-point     3 :      -0.5000   -0.5000    0.0000
  band No.  band energies     occupation
    320       0.8051      2.00000
    321       0.8581      2.00000
    322       0.9935      2.00000
    323       1.1165      2.00000
    324       1.2478      2.00000
    325       1.2741      2.00000
    326       2.5646      0.00000
    327       2.6214      0.00000
    328       2.6691      0.00000
    329       2.7065      0.00000
    330       2.8086      0.00000
    331       2.8407      0.00000
```
The first 10 conduction levels, from the gap outwards: 2.5646 2.6214 2.6691 2.7065 2.8086 2.8407 2.8641 2.9037 2.9414 2.9819

Pattern 3, forward: 12 cycles, energy −806.2047 eV, root mean square force 0.503 eV/Å.

```
 k-point     2 :      -0.5000   -0.5000   -0.5000
  band No.  band energies     occupation
    320       0.8842      2.00000
    321       0.9419      2.00000
    322       0.9936      2.00000
    323       1.1926      2.00000
    324       1.2968      2.00000
    325       1.4200      2.00000
    326       2.4732      0.00000
    327       2.6021      0.00000
    328       2.7334      0.00000
    329       2.7936      0.00000
    330       2.8222      0.00000
    331       2.9115      0.00000
 k-point     3 :      -0.5000   -0.5000    0.0000
  band No.  band energies     occupation
    320       0.8821      2.00000
    321       0.9435      2.00000
    322       1.0172      2.00000
    323       1.1658      2.00000
    324       1.3245      2.00000
    325       1.4065      2.00000
    326       2.4685      0.00000
    327       2.6056      0.00000
    328       2.7465      0.00000
    329       2.7990      0.00000
    330       2.8258      0.00000
    331       2.9019      0.00000
```
The first 10 conduction levels, from the gap outwards: 2.4685 2.6056 2.7465 2.7990 2.8258 2.9019 3.0622 3.0832 3.1747 3.2227

Pattern 3, reversed: 12 cycles, energy −806.1911 eV, root mean square force 0.466 eV/Å.

```
 k-point     2 :      -0.5000   -0.5000   -0.5000
  band No.  band energies     occupation
    320       0.8718      2.00000
    321       0.9165      2.00000
    322       1.0408      2.00000
    323       1.1065      2.00000
    324       1.2021      2.00000
    325       1.4356      2.00000
    326       2.5537      0.00000
    327       2.6624      0.00000
    328       2.7165      0.00000
    329       2.7511      0.00000
    330       2.8341      0.00000
    331       2.8748      0.00000
 k-point     3 :      -0.5000   -0.5000    0.0000
  band No.  band energies     occupation
    320       0.8995      2.00000
    321       0.9218      2.00000
    322       1.0394      2.00000
    323       1.0848      2.00000
    324       1.2159      2.00000
    325       1.4326      2.00000
    326       2.5459      0.00000
    327       2.6610      0.00000
    328       2.7377      0.00000
    329       2.7598      0.00000
    330       2.8239      0.00000
    331       2.8528      0.00000
```
The first 10 conduction levels, from the gap outwards: 2.5459 2.6610 2.7377 2.7598 2.8239 2.8528 2.9254 3.0563 3.1928 3.3268

| Pattern | Separation, forward (eV) | Reversed (eV) | Their mean (eV) | Less that at rest (meV) | Valence edge's shift (meV) | Conduction edge's shift (meV) |
| --- | --- | --- | --- | --- | --- | --- |
| 1 | 1.0631 | 1.1703 | 1.1167 | −272.4 | +37.6 | −234.8 |
| 2 | 1.1878 | 1.2620 | 1.2249 | −164.2 | +24.5 | −139.7 |
| 3 | 1.0485 | 1.1103 | 1.0794 | −309.7 | +86.6 | −223.1 |

The mean shift of the gap is −248.8 meV, with a standard error of 43.6 meV over the 3 patterns.

### The small supercell, of 28 atoms

At rest its 260 electrons fill 130 bands. VASP's settings, its cycles and its levels round the gap were:

```
ENCUT = 500
EDIFF = 8.4e-06
NBANDS = 156
ISMEAR = 0
SIGMA = 0.02
METAGGA = R2SCAN
LUSE_VDW = True
BPARAM = 11.95
CPARAM = 0.0093
ISYM = -1
```

```
       N       E                     dE             d eps       ncg     rms          rms(c)
DAV:   1    -0.327787762351E+03   -0.32779E+03   -0.30195E+01  1696   0.416E+01    0.122E+01
DAV:   2    -0.324844161275E+03    0.29436E+01   -0.14757E+01  1808   0.357E+01    0.750E+00
DAV:   3    -0.323935319797E+03    0.90884E+00   -0.26568E+00  1848   0.123E+01    0.462E+00
DAV:   4    -0.323662897376E+03    0.27242E+00   -0.16289E+00  1864   0.596E+00    0.231E+00
DAV:   5    -0.323681904890E+03   -0.19008E-01   -0.43556E-01  1808   0.354E+00    0.110E+00
DAV:   6    -0.323665162083E+03    0.16743E-01   -0.65213E-02  1872   0.222E+00    0.565E-01
DAV:   7    -0.323656755735E+03    0.84063E-02   -0.31801E-02  1840   0.115E+00    0.355E-01
DAV:   8    -0.323656398849E+03    0.35689E-03   -0.11853E-02  1856   0.669E-01    0.196E-01
DAV:   9    -0.323656491347E+03   -0.92498E-04   -0.20770E-03  1856   0.381E-01    0.102E-01
DAV:  10    -0.323656521373E+03   -0.30026E-04   -0.74384E-04  1680   0.147E-01    0.519E-02
DAV:  11    -0.323656517957E+03    0.34156E-05   -0.88625E-05   952   0.821E-02    0.293E-02
DAV:  12    -0.323656516951E+03    0.10067E-05   -0.73119E-05  1080   0.690E-02
   1 F= -.32365652E+03 E0= -.32365652E+03  d E =-.282830-120
```

```
 k-point     2 :      -0.5000    0.0000   -0.5000
  band No.  band energies     occupation
    125       0.5617      2.00000
    126       0.6737      2.00000
    127       0.6836      2.00000
    128       0.7731      2.00000
    129       0.9231      2.00000
    130       1.3457      2.00000
    131       2.9414      0.00000
    132       3.0208      0.00000
    133       3.0597      0.00000
    134       3.0647      0.00000
    135       5.2876      0.00000
    136       5.4276      0.00000
 k-point     3 :       0.0000   -0.5000    0.0000
  band No.  band energies     occupation
    125       0.5779      2.00000
    126       0.6499      2.00000
    127       0.7003      2.00000
    128       0.8053      2.00000
    129       0.8633      2.00000
    130       1.3220      2.00000
    131       2.7299      0.00000
    132       2.7487      0.00000
    133       3.0348      0.00000
    134       3.0493      0.00000
    135       5.1967      0.00000
    136       5.4771      0.00000
```

In the supercell's zone the valence edge lies at (−0.5, 0, −0.5), and the conduction edge at (0, −0.5, 0). The gap at rest is 2.7299 − 1.3457 = 1.3842 eV, the energy is −323.6565 eV, and the root mean square force 0.011 eV/Å.

Vibrations mix levels that are closer than a phonon's energy, which here reaches 45 meV. So each edge is followed as the mean of a group of levels, cut off at the widest spacing that starts within 45 meV of the edge and ends beyond 35 meV. That is one level for the valence edge, at 1.3457 eV, and the mean of 2 levels within 0.019 eV for the conduction edge, at 2.7393 eV. Their separation at rest is 1.3936 eV, and its change is taken as the gap's shift.

#### Small supercell at 300 K

Pattern 1, forward: 12 cycles, energy −322.5887 eV, root mean square force 0.450 eV/Å.

```
 k-point     2 :      -0.5000    0.0000   -0.5000
  band No.  band energies     occupation
    125       0.6169      2.00000
    126       0.6542      2.00000
    127       0.7411      2.00000
    128       0.8473      2.00000
    129       1.0320      2.00000
    130       1.3985      2.00000
    131       2.7090      0.00000
    132       2.9118      0.00000
    133       2.9448      0.00000
    134       3.0606      0.00000
    135       5.2478      0.00000
    136       5.4393      0.00000
 k-point     3 :       0.0000   -0.5000    0.0000
  band No.  band energies     occupation
    125       0.5791      2.00000
    126       0.7032      2.00000
    127       0.7984      2.00000
    128       0.9220      2.00000
    129       0.9838      2.00000
    130       1.3705      2.00000
    131       2.6123      0.00000
    132       2.6842      0.00000
    133       2.7788      0.00000
    134       2.9210      0.00000
    135       5.1987      0.00000
    136       5.5027      0.00000
```

Pattern 1, reversed: 12 cycles, energy −322.2602 eV, root mean square force 0.572 eV/Å.

```
 k-point     2 :      -0.5000    0.0000   -0.5000
  band No.  band energies     occupation
    125       0.5716      2.00000
    126       0.6955      2.00000
    127       0.7266      2.00000
    128       0.8738      2.00000
    129       0.9746      2.00000
    130       1.4617      2.00000
    131       2.6983      0.00000
    132       3.0017      0.00000
    133       3.0622      0.00000
    134       3.2566      0.00000
    135       5.1135      0.00000
    136       5.3075      0.00000
 k-point     3 :       0.0000   -0.5000    0.0000
  band No.  band energies     occupation
    125       0.6206      2.00000
    126       0.6562      2.00000
    127       0.7457      2.00000
    128       0.8899      2.00000
    129       0.9162      2.00000
    130       1.4295      2.00000
    131       2.5763      0.00000
    132       2.7258      0.00000
    133       3.0194      0.00000
    134       3.2426      0.00000
    135       5.1118      0.00000
    136       5.2270      0.00000
```

Pattern 2, forward: 12 cycles, energy −322.3500 eV, root mean square force 0.487 eV/Å.

```
 k-point     2 :      -0.5000    0.0000   -0.5000
  band No.  band energies     occupation
    125       0.5542      2.00000
    126       0.6614      2.00000
    127       0.7715      2.00000
    128       0.8560      2.00000
    129       1.0196      2.00000
    130       1.3733      2.00000
    131       2.5853      0.00000
    132       2.8484      0.00000
    133       3.0113      0.00000
    134       3.1406      0.00000
    135       5.0411      0.00000
    136       5.2800      0.00000
 k-point     3 :       0.0000   -0.5000    0.0000
  band No.  band energies     occupation
    125       0.5740      2.00000
    126       0.6657      2.00000
    127       0.7153      2.00000
    128       0.8342      2.00000
    129       1.0058      2.00000
    130       1.3539      2.00000
    131       2.4360      0.00000
    132       2.7550      0.00000
    133       2.9592      0.00000
    134       3.1308      0.00000
    135       5.0032      0.00000
    136       5.2775      0.00000
```

Pattern 2, reversed: 12 cycles, energy −322.5375 eV, root mean square force 0.460 eV/Å.

```
 k-point     2 :      -0.5000    0.0000   -0.5000
  band No.  band energies     occupation
    125       0.5577      2.00000
    126       0.6488      2.00000
    127       0.7545      2.00000
    128       0.7971      2.00000
    129       0.9451      2.00000
    130       1.3103      2.00000
    131       2.8217      0.00000
    132       2.8676      0.00000
    133       3.0829      0.00000
    134       3.1824      0.00000
    135       5.2089      0.00000
    136       5.3521      0.00000
 k-point     3 :       0.0000   -0.5000    0.0000
  band No.  band energies     occupation
    125       0.6111      2.00000
    126       0.7024      2.00000
    127       0.7325      2.00000
    128       0.8183      2.00000
    129       0.9465      2.00000
    130       1.2968      2.00000
    131       2.4973      0.00000
    132       2.7587      0.00000
    133       2.9139      0.00000
    134       3.0622      0.00000
    135       5.1553      0.00000
    136       5.2793      0.00000
```

| Pattern | Separation, forward (eV) | Reversed (eV) | Their mean (eV) | Less that at rest (meV) | Valence edge's shift (meV) | Conduction edge's shift (meV) |
| --- | --- | --- | --- | --- | --- | --- |
| 1 | 1.2497 | 1.1893 | 1.2195 | −174.1 | +84.4 | −89.7 |
| 2 | 1.2222 | 1.3177 | 1.2700 | −123.7 | −3.9 | −127.6 |

The mean shift of the gap is −148.9 meV, with a standard error of 25.2 meV over the 2 patterns.

### Wider groups of levels

Displacements also make the edge's levels repel those a little further out. That narrows the gap in the real crystal too, but a supercell holds only a few of those levels, and one that happens to lie close can push far too hard. In a flat band the outermost level is also just that of the site which the displacements favour most. The mean of a wider group, cut off at the widest spacing between 0.15 and 0.35 eV from the edge, has none of these effects among its own levels, real or not, though it keeps those with deeper ones, and may take in other bands that move differently. Its difference from the edge's own shift is counted as an error. In the main supercell the wide groups have 3 and 10 of the valence and conduction levels, whose means lie 1.7307 eV apart at rest. In the small supercell the wide groups have 1 and 4 of the valence and conduction levels, whose means lie 1.5450 eV apart at rest.

| Supercell | T (K) | Pattern | Separation, forward (eV) | Reversed (eV) | Their mean less that at rest (meV) |
| --- | --- | --- | --- | --- | --- |
| Main | 0 | 1 | 1.7446 | 1.6759 | −20.4 |
| Main | 0 | 2 | 1.7278 | 1.6921 | −20.7 |
| Main | 0 | 3 | 1.6906 | 1.7208 | −25.0 |
| Main | 150 | 1 | 1.7124 | 1.6436 | −52.6 |
| Main | 150 | 2 | 1.6866 | 1.6519 | −61.4 |
| Main | 150 | 3 | 1.6468 | 1.6883 | −63.1 |
| Main | 300 | 1 | 1.6702 | 1.5905 | −100.3 |
| Main | 300 | 2 | 1.6336 | 1.5764 | −125.7 |
| Main | 300 | 3 | 1.5859 | 1.6402 | −117.6 |
| Small | 300 | 1 | 1.3506 | 1.4293 | −155.0 |
| Small | 300 | 2 | 1.4469 | 1.4977 | −72.6 |

### The amplitudes against DFT's forces

The displaced supercells also test the amplitudes. DFT's forces F do the work W = −F·u against the displacements u, which for harmonic motion is twice the energy E above rest. So 2E − W/2 is the quadratic part of DFT's energy, which should equal the potential's harmonic energy, and W/2 − E is the quartic part.

| T (K) | Pattern | Potential's harmonic energy (eV) | E, mean of the pair (eV) | W, mean of the pair (eV) | Quadratic part (eV) | Quartic part (eV) |
| --- | --- | --- | --- | --- | --- | --- |
| 0 | 1 | 1.113 | 1.108 | 2.222 | 1.105 | 0.003 |
| 0 | 2 | 1.113 | 1.115 | 2.251 | 1.104 | 0.011 |
| 0 | 3 | 1.113 | 1.121 | 2.253 | 1.116 | 0.006 |
| 150 | 1 | 1.716 | 1.736 | 3.523 | 1.711 | 0.025 |
| 150 | 2 | 1.716 | 1.728 | 3.522 | 1.696 | 0.032 |
| 150 | 3 | 1.716 | 1.746 | 3.531 | 1.727 | 0.019 |
| 300 | 1 | 2.881 | 2.991 | 6.261 | 2.852 | 0.139 |
| 300 | 2 | 2.881 | 2.961 | 6.111 | 2.867 | 0.094 |
| 300 | 3 | 2.881 | 2.983 | 6.153 | 2.890 | 0.093 |

The mean work over twice the potential's mean harmonic energy is r = 1.007 at 0 K, r = 1.027 at 150 K and r = 1.072 at 300 K. A ratio above 1, from either part, means that DFT's own amplitudes would be smaller. Their squares, and with them the shift, go as 1/√r at 0 K and nearer to 1/r when warm.

### Polar waves longer than the supercell

A periodic supercell holds no wave longer than itself, and so misses the long-range field of those longitudinal optical phonons, which binds a free electron and a free hole. That part is added by Fröhlich's model, to lowest order, over a sphere of wave vectors with the volume of the supercell's zone. Its radius is q = (6π²/1841)^(1/3) = 0.3180 Å⁻¹. A phonon of energy ħω and strength s moves an edge of mass m into the gap by s (e²k/π) [(n + 1) arctan(q/k) + (n/2) ln|(q − k)/(q + k)|], where k = √(2mω/ħ), n is its Bose occupation and e² = 14.400 eV Å. The second term, for absorption, works against the first, so this part need not grow on warming. Its singularity at q = k is rounded off over a tenth of k.

The phonons and strengths are the poles of the inverse of the direction-averaged permittivity, from this structure's Born charges, modes at Γ and electronic permittivity, ε∞ = 3.770. Those three are taken from the calculation of the permittivity and Born charges, by perturbation theory and finite displacements. The strengths add up to 0.1071, which is 1/ε∞ less the inverse of the static permittivity. The bands' curvatures are second differences of VASP's r²SCAN levels in the relaxed structure, at each edge and 0.05 Å⁻¹ to either side of it:

| Inverse mass (1/mₑ) | Along x | Along y | Along z |
| --- | --- | --- | --- |
| Holes | 0.168 | 1.197 | 0.010 |
| Electrons | 0.199 | 0.735 | 0.283 |

The masses are the inverses of these, and are capped at 50 electron masses. An inverse mass under 0.1 means that the level moves by under 1 meV over that step, or the wrong way, so it shows little more than that the band is flat there. The formula is averaged over 400 directions d, along each of which the inverse mass is the sum of d²/m over x, y and z.

| Phonon (meV) | Strength s | Hole at 0 K (meV) | Electron at 0 K (meV) | Hole at 150 K (meV) | Electron at 150 K (meV) | Hole at 300 K (meV) | Electron at 300 K (meV) |
| --- | --- | --- | --- | --- | --- | --- | --- |
| 4.15 | 0.0003 | 0.1 | 0.1 | 0.4 | 0.4 | 0.7 | 0.7 |
| 5.50 | 0.0018 | 0.8 | 0.7 | 1.9 | 1.8 | 3.2 | 3.2 |
| 6.96 | 0.0001 | 0.1 | 0.1 | 0.1 | 0.1 | 0.2 | 0.2 |
| 7.74 | 0.0005 | 0.3 | 0.2 | 0.5 | 0.5 | 0.8 | 0.8 |
| 8.49 | 0.0006 | 0.3 | 0.3 | 0.5 | 0.5 | 0.8 | 0.8 |
| 9.22 | 0.0009 | 0.5 | 0.4 | 0.8 | 0.8 | 1.2 | 1.3 |
| 9.74 | 0.0016 | 0.9 | 0.8 | 1.3 | 1.3 | 2.0 | 2.1 |
| 10.23 | 0.0036 | 2.0 | 1.9 | 3.0 | 3.1 | 4.6 | 4.8 |
| 10.94 | 0.0012 | 0.7 | 0.6 | 0.9 | 1.0 | 1.4 | 1.5 |
| 11.12 | 0.0011 | 0.6 | 0.6 | 0.9 | 0.9 | 1.3 | 1.4 |
| 12.34 | 0.0005 | 0.3 | 0.3 | 0.4 | 0.4 | 0.6 | 0.6 |
| 12.61 | 0.0015 | 0.9 | 0.8 | 1.2 | 1.2 | 1.7 | 1.8 |
| 13.13 | 0.0002 | 0.1 | 0.1 | 0.1 | 0.1 | 0.2 | 0.2 |
| 13.77 | 0.0066 | 4.1 | 3.8 | 5.2 | 5.3 | 7.2 | 7.8 |
| 14.27 | 0.0007 | 0.5 | 0.4 | 0.6 | 0.6 | 0.8 | 0.8 |
| 15.14 | 0.0006 | 0.4 | 0.4 | 0.5 | 0.5 | 0.7 | 0.7 |
| 15.50 | 0.0130 | 8.4 | 7.8 | 10.1 | 10.2 | 13.4 | 14.6 |
| 16.46 | 0.0011 | 0.7 | 0.7 | 0.8 | 0.8 | 1.1 | 1.2 |
| 18.13 | 0.0017 | 1.1 | 1.1 | 1.3 | 1.3 | 1.6 | 1.8 |
| 18.80 | 0.0037 | 2.6 | 2.4 | 2.9 | 2.9 | 3.6 | 3.9 |
| 20.93 | 0.0005 | 0.4 | 0.3 | 0.4 | 0.4 | 0.5 | 0.5 |
| 21.58 | 0.0036 | 2.6 | 2.4 | 2.8 | 2.8 | 3.4 | 3.6 |
| 23.53 | 0.0003 | 0.2 | 0.2 | 0.2 | 0.2 | 0.2 | 0.3 |
| 24.09 | 0.0012 | 0.9 | 0.9 | 1.0 | 1.0 | 1.1 | 1.2 |
| 25.24 | 0.0144 | 10.8 | 10.3 | 11.4 | 11.3 | 13.1 | 14.0 |
| 27.88 | 0.0013 | 1.0 | 1.0 | 1.1 | 1.1 | 1.2 | 1.3 |
| 29.21 | 0.0017 | 1.4 | 1.3 | 1.4 | 1.4 | 1.5 | 1.6 |
| 33.23 | 0.0035 | 2.9 | 2.7 | 2.9 | 2.9 | 3.1 | 3.3 |
| 34.06 | 0.0004 | 0.4 | 0.3 | 0.4 | 0.4 | 0.4 | 0.4 |
| 37.77 | 0.0003 | 0.2 | 0.2 | 0.2 | 0.2 | 0.2 | 0.2 |
| 38.67 | 0.0051 | 4.4 | 4.2 | 4.4 | 4.3 | 4.6 | 4.7 |
| 39.56 | 0.0002 | 0.1 | 0.1 | 0.1 | 0.1 | 0.1 | 0.1 |
| 39.81 | 0.0010 | 0.9 | 0.8 | 0.9 | 0.8 | 0.9 | 0.9 |
| 40.74 | 0.0046 | 4.0 | 3.8 | 4.0 | 3.9 | 4.1 | 4.3 |
| 42.13 | 0.0015 | 1.4 | 1.3 | 1.4 | 1.3 | 1.4 | 1.4 |
| 43.96 | 0.0023 | 2.1 | 2.0 | 2.1 | 2.0 | 2.1 | 2.2 |
| 45.24 | 0.0238 | 21.2 | 20.5 | 21.2 | 20.8 | 21.6 | 22.1 |
| Sum | 0.1071 | 79.7 | 75.9 | 89.4 | 88.4 | 106.5 | 112.3 |

Both edges move into the gap, so its shift is minus their sum. A band isn't parabolic over the whole sphere, so the sum is repeated with every mass halved and doubled, and the larger change is its error bar.

| T (K) | Shift of the gap (meV) | With the masses halved | Doubled | Error bar |
| --- | --- | --- | --- | --- |
| 0 | −155.6 | −122.7 | −190.5 | 34.9 |
| 150 | −177.8 | −143.8 | −208.6 | 34.0 |
| 300 | −218.9 | −185.1 | −236.5 | 33.8 |

Fröhlich's coupling constant, the sum of s e²k/2ħω averaged over directions, is 5.17 for holes and 4.38 for electrons with these masses. The carriers' calculation uses its own bands' thermally averaged masses and one effective phonon, so its constants differ.

### Thermal expansion

The supercells keep the static lattice. In the calculation of compression and biaxial strain, VASP's relaxations under pressure changed this polymorph's gap by dE/d ln V = 0.97 eV. The calculation of thermal expansion and heat capacity works to first order in the phonons' Grüneisen tensors, in the structure search's learned potential, which isn't PET-MAD. It gave the volume's expansion coefficient, in 10⁻⁶/K, as 93.0 at 100 K, 105.4 at 200 K and 108.8 at 300 K. That is joined by straight lines from zero at 0 K and integrated. This leaves out the expansion by zero-point motion, and takes the cell to swell in the shape in which it shrinks under pressure.

| T (K) | ΔV/V | Shift of the gap (meV) |
| --- | --- | --- |
| 150 | 0.00945 | 0.97 eV × 0.00945 = +9.2 |
| 300 | 0.02528 | 0.97 eV × 0.02528 = +24.6 |

### Error bars and the sum

The sampling error is the standard error over the patterns. The error from the choice of levels is the difference from the wide groups' mean shifts, of −22.0 meV at 0 K, −59.1 meV at 150 K and −114.5 meV at 300 K. The error from the size is the difference between the two supercells' wide groups at 300 K, |−114.5 − (−113.8)| = 0.7 meV, or that difference's standard error of 41.9 meV if it is more. It includes the smaller supercell's sampling noise and its coarser sum over the electrons' wave vectors, and tests no direction in which the two are equally long. At another temperature it is multiplied by the ratio of the wide groups' shifts, capped at 2. The error from the amplitudes is the shift times |1/√r − 1| at 0 K, and times |1/r − 1| above.

| T (K) | Sampling (meV) | Choice of levels (meV) | Supercell's size, by the wider groups (meV) | Amplitudes (meV) | In quadrature (meV) | DFT's restoring work over the harmonic one |
| --- | --- | --- | --- | --- | --- | --- |
| 0 | 31.6 | 68.9 | 8.1 | 0.3 | 76.2 | 1.01 |
| 150 | 37.0 | 93.5 | 21.6 | 4.0 | 102.9 | 1.03 |
| 300 | 43.6 | 134.2 | 41.9 | 16.7 | 148.2 | 1.07 |

The parts add up as follows, and their bars in quadrature.

| T (K) | In the supercell (meV) | By longer polar waves (meV) | By expansion (meV) | In all (meV) |
| --- | --- | --- | --- | --- |
| 0 | −91 ± 76 | −156 ± 35 | 0 | −247 ± 84 |
| 150 | −153 ± 103 | −178 ± 34 | +9 | −322 ± 108 |
| 300 | −249 ± 148 | −219 ± 34 | +25 | −443 ± 152 |

Between 150 and 300 K the slope is (−443 − (−322))/150 = −0.807 meV/K. The patterns' own slopes in the supercell are −0.664, −0.557 and −0.704 meV/K, with a standard error of 0.044. The errors from the levels, the size and the amplitudes change between those temperatures by 0.272, 0.135 and 0.084 meV/K, and all four in quadrature give ±0.318 meV/K.

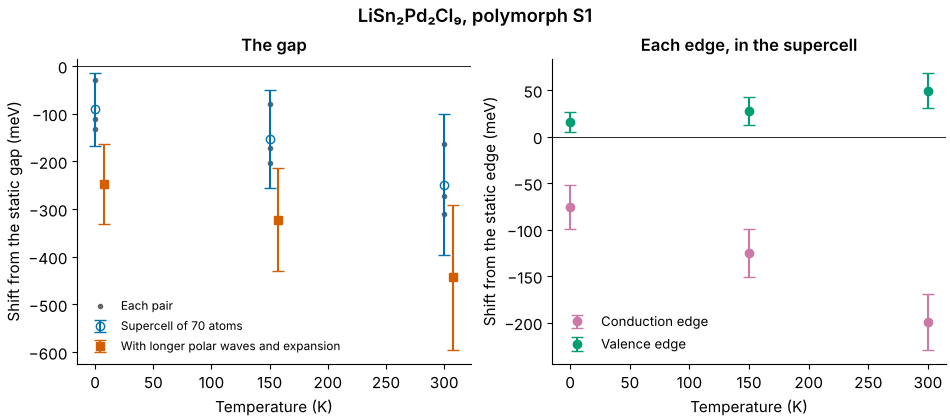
The gap's shift from its value with the atoms at rest, with its error bars (left), and each edge's shift in the main supercell, with its standard error (right). Points of one temperature are set a little apart.

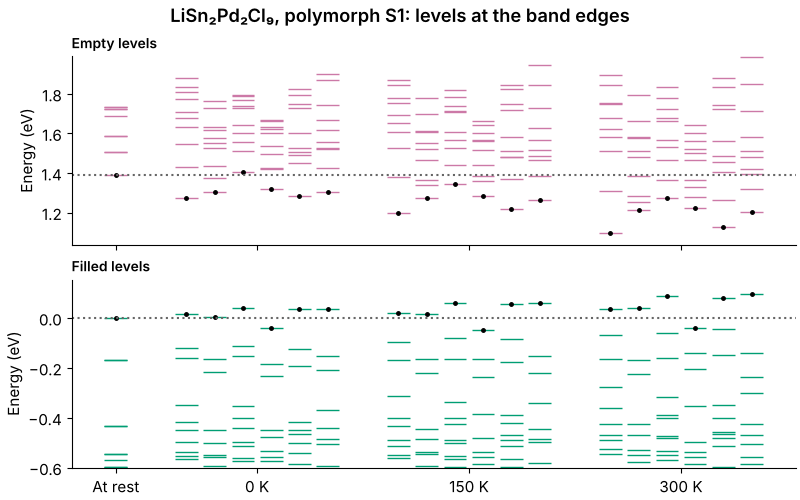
The levels at each band edge's wave vector in the main supercell, at rest and in each displaced arrangement that is used, measured from the highest filled level at rest. Black dots are the means that stand for the edges, and the dotted lines are those at rest.

### Limits

No bar covers the functional's error in the coupling, or the error of the expansion's part. Self-trapping and spin–orbit coupling are left out. Each edge is followed at one wave vector, and another may pass it.

Fröhlich's coupling constant is 5.2 for holes and 4.4 for electrons, from the masses at the very edges and summed over all polar phonons (thermally averaged masses and one effective phonon, as used for mobility, give other values). The longer polar waves are taken only to lowest order, which no bar covers.

The longer polar waves' part is for a free electron and a free hole, and would be smaller for a bound pair. Its bar is from halving and doubling the masses.

The expansion by zero-point motion is left out.

Harmonic motion would pass 25 pm at 600 K, so no harmonic displacements were made above 300 K.

### Wall time and hardware

Phonons by finite displacements in PET-MAD, supercells of 70 and 28 atoms: 90 s of wall time on 16 virtual x86-64 CPUs (AMD EPYC), loading included

## Absorption with the atoms in motion, of LiSn2Pd2Cl9 in polymorph S1

Structure: S1 (P1), 14 atoms

Displacing a supercell's atoms lets light drive transitions that the static crystal forbids, by momentum or by symmetry, and it shifts and smears the allowed ones. So the independent-particle spectrum of the main supercell of 70 atoms, from the calculation of the gap against temperature, is compared at rest and as displaced for 300 K. Each is VASP's, in r²SCAN+rVV10 at the held density, on a 3×3×3 mesh of 14 distinct wave vectors, with Gaussians of 0.1 eV. It is used up to 5.40 eV, within which the empty bands cover every transition. The density comes from one wave vector and the mesh need not have the crystal's symmetry, so directions that should be alike can differ a little.

### At rest

The least gap on the mesh is 1.4042 eV. VASP printed these diagonal components:

```
  frequency dependent IMAGINARY DIELECTRIC FUNCTION (independent particle, no local field effects) density-density
     E(ev)      X         Y         Z
    0.500000    0.000000    0.000000    0.000000
    0.600000    0.000000    0.000000    0.000000
    0.700000    0.000000    0.000000    0.000000
    0.800000    0.000000    0.000000    0.000000
    0.900000    0.000000    0.000000    0.000000
    1.000000    0.000000    0.000000    0.000000
    1.100000    0.000000    0.000000    0.000000
    1.200000    0.000007    0.000025    0.000062
    1.300000    0.000570    0.002135    0.004160
    1.400000    0.011564    0.036688    0.053659
    1.500000    0.088225    0.187959    0.196549
    1.600000    0.303932    0.387756    0.417649
    1.700000    0.511450    0.426450    0.879557
    1.800000    0.614544    0.428059    1.110215
    1.900000    0.732654    0.777333    1.350082
    2.000000    0.760361    1.410351    2.263902
    2.100000    0.970722    1.663991    3.372201
    2.200000    1.191713    2.328936    3.558678
    2.300000    1.127161    2.458704    2.609007
    2.400000    1.006159    1.843265    1.473439
    2.500000    0.875043    1.948288    0.970886
    2.600000    1.103381    2.423108    1.064346
    2.700000    1.560684    2.235677    2.044896
    2.800000    1.910105    1.925605    2.922514
    2.900000    1.944071    2.675419    3.596779
    3.000000    1.904551    2.339061    4.050785
    3.100000    2.408071    1.146251    5.648285
    3.200000    3.250163    0.821825    5.975651
    3.300000    3.513287    0.906493    5.710983
    3.400000    2.809330    0.964527    4.910484
    3.500000    1.877644    1.124107    3.787914
    3.600000    1.569989    1.169359    3.468815
    3.700000    1.284462    1.084370    2.970860
    3.800000    1.066522    1.674780    2.132775
    3.900000    1.123276    2.892572    1.569660
    4.000000    1.145940    3.290797    1.362439
    4.100000    1.050472    2.494412    1.320450
    4.200000    0.843925    1.937792    1.075260
    4.300000    0.853642    1.530609    0.869536
    4.400000    1.267091    1.244520    0.992636
    4.500000    1.833895    1.151119    1.243620
    4.600000    2.147651    1.130413    1.543562
    4.700000    1.851903    1.111168    1.481442
    4.800000    1.231040    1.220184    1.130979
    4.900000    1.089013    1.566197    1.163000
    5.000000    1.700962    1.778455    1.525171
    5.100000    2.229322    2.078456    1.581919
    5.200000    2.291219    2.619124    1.489017
    5.300000    2.344746    2.668602    1.624918
    5.400000    2.594005    2.751076    1.912132
```

### At 300 K, pattern 1, forward

The least gap on the mesh is 1.0562 eV. VASP printed these diagonal components:

```
  frequency dependent IMAGINARY DIELECTRIC FUNCTION (independent particle, no local field effects) density-density
     E(ev)      X         Y         Z
    0.500000    0.000000    0.000000    0.000000
    0.600000    0.000000    0.000000    0.000000
    0.700000    0.000000    0.000000    0.000000
    0.800000    0.000019    0.000035    0.000030
    0.900000    0.001514    0.002847    0.002398
    1.000000    0.018023    0.038005    0.028587
    1.100000    0.049071    0.126895    0.065127
    1.200000    0.083756    0.167286    0.069994
    1.300000    0.159024    0.139072    0.089844
    1.400000    0.232770    0.178543    0.146575
    1.500000    0.409754    0.447585    0.442161
    1.600000    0.502287    0.792294    0.951577
    1.700000    0.628617    1.151830    1.429537
    1.800000    0.814039    1.466541    1.871767
    1.900000    0.809071    1.724613    1.873934
    2.000000    0.928330    1.821867    2.589139
    2.100000    1.178696    1.942052    3.322450
    2.200000    1.259762    1.932207    2.970405
    2.300000    1.268877    2.002299    2.023184
    2.400000    1.299427    1.961230    1.845675
    2.500000    1.435457    1.968261    1.733061
    2.600000    1.629409    2.022142    2.001241
    2.700000    2.068963    1.867219    2.917729
    2.800000    2.450500    1.767658    3.452727
    2.900000    2.400559    1.835373    3.338415
    3.000000    2.446945    1.981152    3.723752
    3.100000    2.308707    1.745128    3.690346
    3.200000    2.238643    1.421149    3.554783
    3.300000    2.355205    1.161965    3.833971
    3.400000    2.486307    1.053638    4.061397
    3.500000    2.161227    1.070700    3.662646
    3.600000    1.789581    1.063838    3.357282
    3.700000    1.635863    1.168694    3.021654
    3.800000    1.434304    1.461926    2.502271
    3.900000    1.323782    2.240274    2.195265
    4.000000    1.248225    2.397261    1.883844
    4.100000    1.167251    1.936196    1.478431
    4.200000    1.183512    1.911268    1.197569
    4.300000    1.286432    1.771464    1.051948
    4.400000    1.669503    1.594339    1.181871
    4.500000    1.900729    1.471216    1.340076
    4.600000    1.733701    1.586671    1.264637
    4.700000    1.684710    1.927525    1.316474
    4.800000    1.609525    1.947684    1.451663
    4.900000    1.778433    1.821670    1.614426
    5.000000    2.091027    1.995196    1.660831
    5.100000    2.338728    2.242590    1.557394
    5.200000    2.531313    2.410670    1.632989
    5.300000    2.724419    2.569029    1.732325
    5.400000    2.684567    2.563838    1.988723
```

### At 300 K, pattern 1, reversed

The least gap on the mesh is 1.1619 eV. VASP printed these diagonal components:

```
  frequency dependent IMAGINARY DIELECTRIC FUNCTION (independent particle, no local field effects) density-density
     E(ev)      X         Y         Z
    0.500000    0.000000    0.000000    0.000000
    0.600000    0.000000    0.000000    0.000000
    0.700000    0.000000    0.000000    0.000000
    0.800000    0.000000    0.000000    0.000000
    0.900000    0.000009    0.000045    0.000031
    1.000000    0.000949    0.004425    0.003036
    1.100000    0.015705    0.068854    0.043297
    1.200000    0.061431    0.245117    0.116265
    1.300000    0.186487    0.415947    0.181963
    1.400000    0.333446    0.522583    0.351862
    1.500000    0.464326    0.551761    0.559399
    1.600000    0.537185    0.441874    0.845384
    1.700000    0.639025    0.678629    1.295248
    1.800000    0.818702    1.306766    1.740385
    1.900000    1.133040    1.523569    2.329988
    2.000000    1.428282    1.713833    3.154588
    2.100000    1.260205    1.930515    3.150891
    2.200000    1.183361    1.945840    2.359342
    2.300000    1.279299    2.101482    2.200652
    2.400000    1.454043    2.208281    2.464891
    2.500000    1.720813    2.164106    2.630400
    2.600000    2.156797    2.519379    3.136779
    2.700000    2.213644    2.617541    3.873118
    2.800000    2.405857    2.438634    4.460950
    2.900000    2.711738    2.151535    5.103577
    3.000000    2.485787    1.730211    4.726079
    3.100000    2.144781    1.343471    4.198268
    3.200000    1.999042    1.252749    4.233617
    3.300000    1.915357    1.275661    4.316424
    3.400000    1.926376    1.253479    4.143365
    3.500000    1.906783    1.451584    3.667077
    3.600000    1.737780    1.634462    3.126186
    3.700000    1.517839    2.107170    2.339067
    3.800000    1.307997    2.732875    1.788671
    3.900000    1.111554    2.210817    1.370930
    4.000000    1.049593    1.769592    1.144691
    4.100000    1.109928    2.023275    1.228626
    4.200000    1.229845    1.888704    1.372619
    4.300000    1.406740    1.549811    1.454086
    4.400000    1.524842    1.436064    1.417045
    4.500000    1.515315    1.407730    1.269755
    4.600000    1.529587    1.423384    1.220953
    4.700000    1.601107    1.635542    1.279123
    4.800000    1.767371    1.965178    1.377323
    4.900000    1.871926    2.307289    1.543613
    5.000000    2.104416    2.444160    1.799435
    5.100000    2.446806    2.309997    2.141572
    5.200000    2.777536    2.463076    2.450599
    5.300000    2.758462    2.793052    2.531880
    5.400000    2.545439    2.898284    2.353773
```

### At 300 K, pattern 2, forward

The least gap on the mesh is 1.1927 eV. VASP printed these diagonal components:

```
  frequency dependent IMAGINARY DIELECTRIC FUNCTION (independent particle, no local field effects) density-density
     E(ev)      X         Y         Z
    0.500000    0.000000    0.000000    0.000000
    0.600000    0.000000    0.000000    0.000000
    0.700000    0.000000    0.000000    0.000000
    0.800000    0.000000    0.000000    0.000000
    0.900000    0.000001    0.000002    0.000000
    1.000000    0.000191    0.000454    0.000110
    1.100000    0.006853    0.018852    0.005035
    1.200000    0.044094    0.137595    0.038704
    1.300000    0.100767    0.266724    0.097847
    1.400000    0.181041    0.333240    0.208273
    1.500000    0.253619    0.396859    0.319013
    1.600000    0.407409    0.640568    0.593360
    1.700000    0.662921    1.093540    1.574506
    1.800000    0.808204    1.611950    2.428732
    1.900000    0.904123    1.710506    2.728741
    2.000000    1.078069    1.736591    3.180010
    2.100000    1.164180    2.161613    3.402470
    2.200000    1.120610    2.530192    2.858212
    2.300000    1.053925    2.318874    2.135580
    2.400000    1.043241    1.851148    1.359606
    2.500000    1.102197    1.775253    1.157744
    2.600000    1.304401    1.921734    1.564201
    2.700000    1.501110    2.239033    2.469707
    2.800000    1.826788    2.354480    3.270960
    2.900000    2.052568    1.799571    3.962611
    3.000000    2.268131    1.485903    4.951361
    3.100000    2.620837    1.607353    5.621135
    3.200000    2.760295    1.448792    5.328636
    3.300000    2.519068    1.243559    4.721305
    3.400000    2.102395    1.230010    4.125143
    3.500000    1.754853    1.221116    3.748227
    3.600000    1.501618    1.309076    3.102170
    3.700000    1.349146    1.798412    2.481478
    3.800000    1.275686    2.397698    2.241688
    3.900000    1.185268    2.458295    1.857887
    4.000000    1.103301    2.610134    1.459875
    4.100000    1.030732    2.137460    1.232359
    4.200000    1.057634    1.447014    1.125765
    4.300000    1.338305    1.375974    1.198432
    4.400000    1.671261    1.438381    1.316269
    4.500000    1.784146    1.270266    1.355358
    4.600000    1.657452    1.309337    1.377932
    4.700000    1.438775    1.538405    1.361480
    4.800000    1.501791    1.736085    1.369654
    4.900000    1.638544    1.952375    1.346442
    5.000000    1.904165    2.091972    1.486014
    5.100000    2.210421    2.162383    1.683142
    5.200000    2.435702    2.571113    1.720093
    5.300000    2.612143    2.979731    1.706414
    5.400000    2.670832    2.998170    1.917294
```

### At 300 K, pattern 2, reversed

The least gap on the mesh is 1.2647 eV. VASP printed these diagonal components:

```
  frequency dependent IMAGINARY DIELECTRIC FUNCTION (independent particle, no local field effects) density-density
     E(ev)      X         Y         Z
    0.500000    0.000000    0.000000    0.000000
    0.600000    0.000000    0.000000    0.000000
    0.700000    0.000000    0.000000    0.000000
    0.800000    0.000000    0.000000    0.000000
    0.900000    0.000000    0.000000    0.000000
    1.000000    0.000025    0.000003    0.000027
    1.100000    0.002926    0.000523    0.003333
    1.200000    0.054005    0.018009    0.064901
    1.300000    0.205454    0.148009    0.248799
    1.400000    0.286750    0.388930    0.344659
    1.500000    0.342902    0.491361    0.507893
    1.600000    0.547151    0.516483    0.846893
    1.700000    0.625371    0.634339    1.159189
    1.800000    0.728503    1.153269    1.661161
    1.900000    1.011805    1.516616    2.344952
    2.000000    1.220732    1.731207    3.080260
    2.100000    1.235497    2.253195    2.881140
    2.200000    1.221295    2.024285    2.409405
    2.300000    1.342042    1.968612    2.248427
    2.400000    1.439248    2.269051    2.349776
    2.500000    1.619585    2.442595    2.188454
    2.600000    1.880961    2.484807    2.220821
    2.700000    2.262091    2.247487    2.645965
    2.800000    2.481776    1.991344    3.484777
    2.900000    2.706616    2.050346    4.655311
    3.000000    2.993308    1.853760    5.247281
    3.100000    3.173691    1.563037    5.633379
    3.200000    2.944287    1.458965    5.354535
    3.300000    2.429372    1.260821    4.365576
    3.400000    2.195204    1.154884    3.558305
    3.500000    1.833255    1.125797    2.946030
    3.600000    1.502047    1.063143    2.585068
    3.700000    1.333338    1.337627    2.232010
    3.800000    1.293076    2.373162    1.887003
    3.900000    1.327767    2.798402    1.602690
    4.000000    1.230468    2.324967    1.330769
    4.100000    1.229175    1.956384    1.229283
    4.200000    1.266585    1.699440    1.167746
    4.300000    1.401196    1.517575    1.219569
    4.400000    1.686309    1.372911    1.370622
    4.500000    1.762931    1.370599    1.338275
    4.600000    1.688525    1.386461    1.253199
    4.700000    1.568397    1.509190    1.170968
    4.800000    1.639651    1.801325    1.259441
    4.900000    1.900266    2.010014    1.395838
    5.000000    2.185921    2.234184    1.536592
    5.100000    2.486889    2.544321    1.834085
    5.200000    2.766905    2.740969    2.356459
    5.300000    2.835347    2.761255    2.721187
    5.400000    2.746768    2.985838    2.514728
```

### The onset and the weight

VASP's data file has the same curves more finely. Averaged over the three directions, over steps of 0.02 eV, and over each pair of arrangements, they are:

```
E (eV), at rest, pattern 1, pattern 2
0.82 0.0000 0.0001 0.0000
0.84 0.0000 0.0001 0.0000
0.86 0.0000 0.0002 0.0000
0.88 0.0000 0.0006 0.0000
0.90 0.0000 0.0012 0.0000
0.92 0.0000 0.0022 0.0000
0.94 0.0000 0.0040 0.0000
0.96 0.0000 0.0067 0.0000
0.98 0.0000 0.0105 0.0000
1.00 0.0000 0.0156 0.0001
1.02 0.0000 0.0220 0.0004
1.04 0.0000 0.0299 0.0008
1.06 0.0000 0.0392 0.0017
1.08 0.0000 0.0498 0.0034
1.10 0.0000 0.0616 0.0064
1.12 0.0000 0.0741 0.0112
1.14 0.0000 0.0870 0.0185
1.16 0.0000 0.0997 0.0289
1.18 0.0000 0.1120 0.0426
1.20 0.0000 0.1240 0.0597
1.22 0.0001 0.1361 0.0799
1.24 0.0002 0.1491 0.1026
1.26 0.0005 0.1634 0.1269
1.28 0.0012 0.1789 0.1523
1.30 0.0024 0.1954 0.1779
1.32 0.0045 0.2125 0.2033
1.34 0.0081 0.2301 0.2277
1.36 0.0138 0.2488 0.2506
1.38 0.0223 0.2698 0.2715
1.40 0.0342 0.2946 0.2904
1.42 0.0501 0.3242 0.3077
1.44 0.0704 0.3587 0.3245
1.46 0.0952 0.3971 0.3421
1.48 0.1245 0.4378 0.3619
1.50 0.1578 0.4791 0.3856
1.52 0.1947 0.5197 0.4143
1.54 0.2348 0.5593 0.4489
1.56 0.2776 0.5983 0.4901
1.58 0.3227 0.6376 0.5379
1.60 0.3699 0.6787 0.5924
1.62 0.4187 0.7232 0.6533
1.64 0.4683 0.7733 0.7206
1.66 0.5174 0.8308 0.7941
1.68 0.5638 0.8968 0.8737
1.70 0.6054 0.9708 0.9586
1.72 0.6400 1.0505 1.0476
1.74 0.6667 1.1314 1.1388
1.76 0.6865 1.2085 1.2296
1.78 0.7021 1.2773 1.3169
1.80 0.7180 1.3358 1.3981
1.82 0.7393 1.3847 1.4713
1.84 0.7711 1.4275 1.5363
1.86 0.8168 1.4690 1.5945
1.88 0.8779 1.5141 1.6490
1.90 0.9542 1.5663 1.7029
1.92 1.0436 1.6276 1.7588
1.94 1.1434 1.6981 1.8178
1.96 1.2508 1.7762 1.8795
1.98 1.3631 1.8582 1.9424
2.00 1.4782 1.9389 2.0042
2.02 1.5938 2.0119 2.0621
2.04 1.7069 2.0711 2.1124
2.06 1.8141 2.1116 2.1515
2.08 1.9127 2.1310 2.1755
2.10 2.0018 2.1297 2.1819
2.12 2.0831 2.1103 2.1706
2.14 2.1600 2.0771 2.1444
2.16 2.2342 2.0351 2.1083
2.18 2.3033 1.9886 2.0678
2.20 2.3580 1.9420 2.0275
2.22 2.3852 1.8989 1.9897
2.24 2.3715 1.8625 1.9540
2.26 2.3099 1.8352 1.9187
2.28 2.2032 1.8188 1.8823
2.30 2.0641 1.8132 1.8446
2.32 1.9109 1.8172 1.8077
2.34 1.7621 1.8281 1.7745
2.36 1.6312 1.8427 1.7481
2.38 1.5246 1.8580 1.7299
2.40 1.4422 1.8721 1.7190
2.42 1.3800 1.8841 1.7132
2.44 1.3330 1.8946 1.7099
2.46 1.2980 1.9055 1.7081
2.48 1.2747 1.9202 1.7089
2.50 1.2659 1.9428 1.7149
2.52 1.2761 1.9771 1.7295
2.54 1.3090 2.0257 1.7552
2.56 1.3653 2.0888 1.7926
2.58 1.4416 2.1634 1.8405
2.60 1.5305 2.2443 1.8965
2.62 1.6237 2.3255 1.9579
2.64 1.7142 2.4022 2.0227
2.66 1.7984 2.4720 2.0896
2.68 1.8756 2.5349 2.1580
2.70 1.9468 2.5928 2.2276
2.72 2.0128 2.6476 2.2980
2.74 2.0741 2.6998 2.3683
2.76 2.1320 2.7486 2.4373
2.78 2.1899 2.7922 2.5040
2.80 2.2535 2.8289 2.5682
2.82 2.3294 2.8582 2.6302
2.84 2.4214 2.8809 2.6909
2.86 2.5274 2.8987 2.7512
2.88 2.6377 2.9127 2.8115
2.90 2.7370 2.9232 2.8710
2.92 2.8087 2.9286 2.9286
2.94 2.8419 2.9262 2.9831
2.96 2.8360 2.9130 3.0345
2.98 2.8034 2.8871 3.0839
3.00 2.7661 2.8483 3.1334
3.02 2.7491 2.7985 3.1848
3.04 2.7715 2.7415 3.2379
3.06 2.8396 2.6818 3.2900
3.08 2.9448 2.6241 3.3358
3.10 3.0671 2.5723 3.3687
3.12 3.1825 2.5292 3.3826
3.14 3.2716 2.4959 3.3736
3.16 3.3256 2.4724 3.3410
3.18 3.3474 2.4577 3.2868
3.20 3.3489 2.4503 3.2151
3.22 3.3451 2.4486 3.1309
3.24 3.3471 2.4511 3.0390
3.26 3.3583 2.4570 2.9437
3.28 3.3721 2.4657 2.8487
3.30 3.3753 2.4765 2.7570
3.32 3.3525 2.4877 2.6707
3.34 3.2920 2.4972 2.5914
3.36 3.1904 2.5018 2.5195
3.38 3.0534 2.4990 2.4545
3.40 2.8945 2.4868 2.3945
3.42 2.7303 2.4651 2.3372
3.44 2.5767 2.4352 2.2805
3.46 2.4451 2.3995 2.2229
3.48 2.3412 2.3604 2.1641
3.50 2.2647 2.3200 2.1049
3.52 2.2109 2.2795 2.0467
3.54 2.1722 2.2390 1.9906
3.56 2.1402 2.1985 1.9376
3.58 2.1075 2.1581 1.8885
3.60 2.0689 2.1183 1.8442
3.62 2.0222 2.0803 1.8062
3.64 1.9677 2.0454 1.7763
3.66 1.9072 2.0145 1.7568
3.68 1.8436 1.9879 1.7497
3.70 1.7802 1.9652 1.7561
3.72 1.7210 1.9455 1.7756
3.74 1.6708 1.9274 1.8055
3.76 1.6353 1.9098 1.8419
3.78 1.6194 1.8914 1.8789
3.80 1.6261 1.8712 1.9107
3.82 1.6546 1.8486 1.9316
3.84 1.7002 1.8236 1.9380
3.86 1.7551 1.7970 1.9286
3.88 1.8110 1.7696 1.9052
3.90 1.8612 1.7421 1.8714
3.92 1.9016 1.7141 1.8320
3.94 1.9305 1.6846 1.7913
3.96 1.9466 1.6526 1.7516
3.98 1.9478 1.6179 1.7137
4.00 1.9318 1.5824 1.6766
4.02 1.8970 1.5493 1.6387
4.04 1.8440 1.5223 1.5990
4.06 1.7766 1.5038 1.5571
4.08 1.7005 1.4941 1.5135
4.10 1.6219 1.4908 1.4693
4.12 1.5453 1.4903 1.4257
4.14 1.4733 1.4890 1.3844
4.16 1.4063 1.4843 1.3473
4.18 1.3440 1.4756 1.3167
4.20 1.2859 1.4638 1.2947
4.22 1.2321 1.4510 1.2831
4.24 1.1834 1.4389 1.2827
4.26 1.1412 1.4291 1.2935
4.28 1.1078 1.4227 1.3141
4.30 1.0854 1.4204 1.3421
4.32 1.0761 1.4226 1.3742
4.34 1.0807 1.4295 1.4068
4.36 1.0991 1.4408 1.4361
4.38 1.1292 1.4552 1.4595
4.40 1.1684 1.4705 1.4755
4.42 1.2135 1.4840 1.4842
4.44 1.2616 1.4931 1.4870
4.46 1.3109 1.4960 1.4862
4.48 1.3604 1.4926 1.4835
4.50 1.4095 1.4840 1.4802
4.52 1.4577 1.4726 1.4764
4.54 1.5038 1.4618 1.4714
4.56 1.5460 1.4547 1.4646
4.58 1.5814 1.4538 1.4558
4.60 1.6063 1.4603 1.4455
4.62 1.6169 1.4743 1.4352
4.64 1.6099 1.4946 1.4269
4.66 1.5837 1.5193 1.4226
4.68 1.5393 1.5465 1.4238
4.70 1.4810 1.5740 1.4316
4.72 1.4147 1.6004 1.4461
4.74 1.3474 1.6248 1.4667
4.76 1.2852 1.6468 1.4921
4.78 1.2332 1.6670 1.5208
4.80 1.1951 1.6865 1.5514
4.82 1.1737 1.7069 1.5825
4.84 1.1708 1.7299 1.6134
4.86 1.1870 1.7567 1.6441
4.88 1.2219 1.7879 1.6752
4.90 1.2736 1.8231 1.7074
4.92 1.3393 1.8613 1.7417
4.94 1.4155 1.9011 1.7788
4.96 1.4984 1.9409 1.8188
4.98 1.5840 1.9794 1.8616
5.00 1.6678 2.0157 1.9066
5.02 1.7456 2.0494 1.9534
5.04 1.8143 2.0809 2.0015
5.06 1.8724 2.1111 2.0509
5.08 1.9211 2.1413 2.1015
5.10 1.9630 2.1730 2.1536
5.12 2.0013 2.2077 2.2074
5.14 2.0379 2.2460 2.2629
5.16 2.0730 2.2881 2.3196
5.18 2.1052 2.3326 2.3764
5.20 2.1327 2.3775 2.4316
5.22 2.1548 2.4200 2.4827
5.24 2.1716 2.4570 2.5269
5.26 2.1849 2.4862 2.5621
5.28 2.1977 2.5064 2.5870
5.30 2.2131 2.5177 2.6022
5.32 2.2347 2.5215 2.6100
5.34 2.2651 2.5199 2.6140
5.36 2.3061 2.5154 2.6182
5.38 2.3579 2.5101 2.6260
```

Each is summed from zero, a row standing for 0.01 eV on either side, and the table gives the photon energy by which the area reaches each value. Areas are used since the mesh leaves spikes in the curve itself.

| Area under ε₂ from zero (eV) | Reached at rest by (eV) | At 300 K, pattern 1 (eV) | At 300 K, pattern 2 (eV) | Shift (meV) |
| --- | --- | --- | --- | --- |
| 0.01 | 1.499 | 1.169 | 1.272 | −279 ± 51 |
| 0.03 | 1.583 | 1.304 | 1.370 | −246 ± 33 |
| 0.1 | 1.724 | 1.517 | 1.565 | −183 ± 24 |
| 0.3 | 1.961 | 1.763 | 1.790 | −185 ± 14 |
| 1 | 2.311 | 2.161 | 2.162 | −149 ± 1 |
| 3 | 3.217 | 3.021 | 3.057 | −178 ± 18 |

The area in each window, in eV, shows how the motion changes the absorption there.

| Window (eV) | At rest | At 300 K |
| --- | --- | --- |
| 0.5 to 1.0 | 0.0000 | 0.0003 ± 0.0003 |
| 1.0 to 1.5 | 0.0101 | 0.0813 ± 0.0096 |
| 1.5 to 2.0 | 0.3433 | 0.5789 ± 0.0044 |
| 2.0 to 2.5 | 0.9286 | 0.9687 ± 0.0033 |
| 2.5 to 3.0 | 1.0500 | 1.2492 ± 0.0521 |
| 3.0 to 3.5 | 1.5208 | 1.3483 ± 0.0915 |
| 3.5 to 4.0 | 0.9420 | 0.9455 ± 0.0191 |
| 4.0 to 4.5 | 0.6803 | 0.7258 ± 0.0111 |
| 4.5 to 5.0 | 0.7081 | 0.8042 ± 0.0233 |

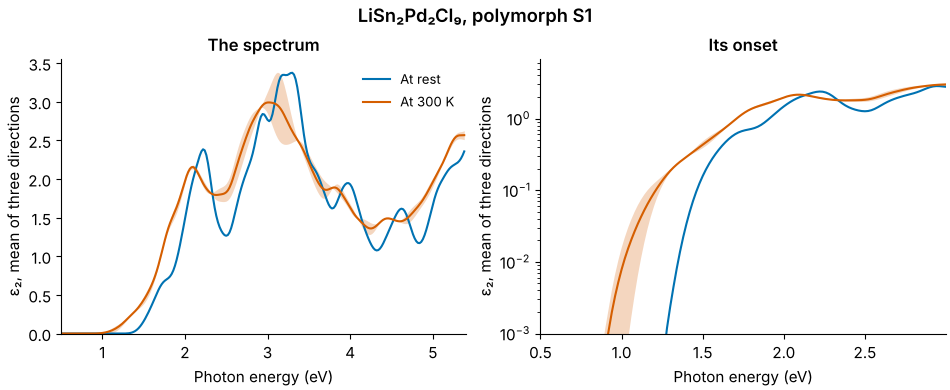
The imaginary part of the permittivity in a supercell of 70 atoms, at rest and displaced as at 300 K, on a linear and a logarithmic scale. The shading spans the two pairs of arrangements. Both curves have the same Gaussian smearing of 0.1 eV.

### Limits

The mesh's least gap at rest is 1.40 eV, against 1.39 eV at the wave vectors where the gap's shift is followed. A mesh this coarse can leave false peaks in either curve, and no finer one was tried.

The smallest areas can follow the smearing's tail and each arrangement's outermost levels, whose least gaps on the mesh are 1.06, 1.16, 1.19 and 1.26 eV. Those depend on the supercell's size, so these shifts aren't the gap's.

Electrons and holes don't interact, the gap is that of r²SCAN+rVV10, and spin–orbit coupling, thermal expansion and polar waves longer than the supercell are left out.

The bars are half the difference between two pairs of arrangements, and at least one in the last digit. They cover sampling alone, and two pairs can agree by chance.

The displacements are those of PET-MAD's harmonic phonons, and DFT's restoring work on them is 1.07 times the harmonic one.

### Wall time and hardware

The supercells ran on VASP 6.6.1, in the patched build r10

## Molecular dynamics of LiSn2Pd2Cl9, polymorph S1

Classical molecular dynamics in a learned interatomic potential, by velocity Verlet with stochastic rescaling of the velocities and of the cell, which sample the constant-temperature, constant-pressure ensemble. It asks whether the structure survives heat, where it melts, and how its atoms move. The nuclei are classical, which overstates the heat capacity and the expansion of light or stiffly bound atoms near room temperature, and understates their motion. The potential has no explicit electrons. The runs last tens of picoseconds in small boxes, so surviving them shows that nothing happens quickly, and says nothing of slow decomposition.

### The box

Relaxed again in the learned potential, the cell has 14 atoms, with a = 6.266, b = 6.612 and c = 9.757 Å, α = 90.2°, β = 108.7° and γ = 106.4°. Its volume is 26.093 Å³ per atom, 0.8% less than in r²SCAN+rVV10. This is the smallest cell with its shortest edges, and all directions below refer to it.

| Atom | Element | x | y | z |
| --- | --- | --- | --- | --- |
| 1 | Li | 0.0029 | 0.3040 | 0.2457 |
| 2 | Cl | 0.2813 | 0.1840 | 0.1761 |
| 3 | Cl | 0.8310 | 0.3237 | 0.4351 |
| 4 | Cl | 0.0139 | 0.8734 | 0.5908 |
| 5 | Cl | 0.2595 | 0.6883 | 0.2998 |
| 6 | Cl | 0.2558 | 0.6321 | 0.9057 |
| 7 | Cl | 0.4410 | 0.3929 | 0.6215 |
| 8 | Cl | 0.7700 | 0.4040 | 0.0287 |
| 9 | Cl | 0.6904 | 0.9809 | 0.7997 |
| 10 | Cl | 0.7498 | 0.8890 | 0.1959 |
| 11 | Pd | 0.9852 | 0.8182 | 0.8420 |
| 12 | Pd | 0.9586 | 0.3155 | 0.8597 |
| 13 | Sn | 0.0250 | 0.8193 | 0.1038 |
| 14 | Sn | 0.0791 | 0.2416 | 0.6511 |

It was repeated 3×3×2 times, which gives 252 atoms and a box 17.0 Å wide at its narrowest. The time step was 2 fs, set by the lightest atom.

### Heating until it flows

Three independent runs began at 100 K and were heated at 20 K/ps at zero pressure, with the cell free to change size and shape. The first run's table has every element. Each row is a mean over 2 ps. An element's order is the projection of its 20 strongest Bragg amplitudes on those of the crystal at rest, Re Σ F(hkl) F₀(hkl)* / Σ |F₀(hkl)|². Vibration lowers it gently, and melting takes it to 0. Its move is the mean squared shift, in Å², of its atoms' mean positions since two rows before. The order counts as lost from where its mean over the atoms stays under 0.25, which sliding layers or turning groups can bring about too. The box flows from where every element's move stays over 1.5 Å².

| T (K) | Enthalpy (meV/atom) | V (Å³/atom) | Li order | Cl order | Pd order | Sn order | Mean order | Li move | Cl move | Pd move | Sn move |
| --- | --- | --- | --- | --- | --- | --- | --- | --- | --- | --- | --- |
| 120 | 0.0 | 26.304 | 0.98 | 0.96 | 0.99 | 0.99 | 0.97 | 0.00 | 0.00 | 0.00 | 0.00 |
| 160 | 10.9 | 26.395 | 0.97 | 0.93 | 0.98 | 0.98 | 0.95 | 0.00 | 0.00 | 0.00 | 0.00 |
| 200 | 21.6 | 26.593 | 0.96 | 0.90 | 0.96 | 0.96 | 0.92 | 0.01 | 0.01 | 0.01 | 0.01 |
| 240 | 30.5 | 26.829 | 0.95 | 0.89 | 0.97 | 0.96 | 0.92 | 0.01 | 0.01 | 0.00 | 0.00 |
| 280 | 41.9 | 26.909 | 0.94 | 0.86 | 0.96 | 0.96 | 0.90 | 0.01 | 0.01 | 0.01 | 0.01 |
| 320 | 53.1 | 27.023 | 0.93 | 0.86 | 0.95 | 0.95 | 0.89 | 0.02 | 0.01 | 0.01 | 0.01 |
| 360 | 65.3 | 27.080 | 0.91 | 0.85 | 0.96 | 0.95 | 0.88 | 0.02 | 0.01 | 0.01 | 0.01 |
| 400 | 71.8 | 26.950 | 0.90 | 0.85 | 0.96 | 0.94 | 0.88 | 0.05 | 0.01 | 0.00 | 0.01 |
| 440 | 84.6 | 27.223 | 0.90 | 0.83 | 0.95 | 0.94 | 0.87 | 0.03 | 0.02 | 0.01 | 0.01 |
| 480 | 94.0 | 27.314 | 0.87 | 0.82 | 0.94 | 0.92 | 0.85 | 0.10 | 0.03 | 0.02 | 0.02 |
| 520 | 109.3 | 27.527 | 0.86 | 0.77 | 0.92 | 0.92 | 0.82 | 0.07 | 0.04 | 0.03 | 0.03 |
| 560 | 115.8 | 27.771 | 0.85 | 0.77 | 0.92 | 0.91 | 0.82 | 0.08 | 0.02 | 0.01 | 0.01 |
| 600 | 134.2 | 28.190 | 0.80 | 0.71 | 0.90 | 0.89 | 0.77 | 0.23 | 0.04 | 0.02 | 0.03 |
| 640 | 145.0 | 28.006 | 0.79 | 0.73 | 0.90 | 0.89 | 0.78 | 0.32 | 0.09 | 0.07 | 0.08 |
| 680 | 152.4 | 27.688 | 0.77 | 0.71 | 0.89 | 0.88 | 0.76 | 0.34 | 0.09 | 0.06 | 0.06 |
| 720 | 168.4 | 27.980 | 0.75 | 0.69 | 0.89 | 0.88 | 0.75 | 0.23 | 0.06 | 0.04 | 0.04 |
| 760 | 173.3 | 28.403 | 0.79 | 0.64 | 0.84 | 0.84 | 0.71 | 0.37 | 0.19 | 0.16 | 0.14 |
| 800 | 186.6 | 28.315 | 0.69 | 0.68 | 0.87 | 0.87 | 0.73 | 0.42 | 0.05 | 0.03 | 0.03 |
| 840 | 208.8 | 28.580 | 0.67 | 0.64 | 0.86 | 0.84 | 0.70 | 0.51 | 0.15 | 0.11 | 0.10 |
| 880 | 221.7 | 29.084 | 0.58 | 0.61 | 0.84 | 0.84 | 0.67 | 1.19 | 0.13 | 0.17 | 0.08 |
| 920 | 229.6 | 29.252 | 0.60 | 0.50 | 0.74 | 0.75 | 0.57 | 1.33 | 0.32 | 0.36 | 0.24 |
| 960 | 246.2 | 29.376 | 0.48 | 0.52 | 0.79 | 0.78 | 0.59 | 4.11 | 0.23 | 0.13 | 0.14 |
| 1000 | 251.4 | 29.943 | 0.40 | 0.41 | 0.75 | 0.71 | 0.50 | 7.85 | 0.85 | 0.64 | 0.56 |
| 1040 | 270.2 | 30.260 | 0.25 | 0.36 | 0.70 | 0.68 | 0.44 | 12.08 | 0.92 | 0.74 | 0.46 |
| 1080 | 297.1 | 31.770 | 0.21 | 0.18 | 0.54 | 0.50 | 0.28 | 18.63 | 2.15 | 1.13 | 0.85 |
| 1120 | 315.2 | 32.236 | 0.15 | 0.17 | 0.55 | 0.46 | 0.26 | 19.10 | 2.40 | 0.99 | 1.17 |
| 1160 | 335.8 | 33.126 | 0.13 | 0.13 | 0.53 | 0.40 | 0.22 | 9.79 | 3.85 | 1.87 | 2.07 |
| 1200 | 368.3 | 34.315 | 0.09 | 0.04 | 0.25 | 0.20 | 0.10 | 29.73 | 6.38 | 3.04 | 2.65 |
| 1240 | 378.8 | 34.909 | 0.04 | -0.01 | 0.13 | 0.17 | 0.04 | 38.33 | 8.71 | 3.44 | 3.71 |
| 1280 | 388.2 | 36.723 | 0.07 | 0.02 | 0.13 | 0.07 | 0.04 | 23.72 | 10.33 | 5.00 | 6.24 |
| 1320 | 425.8 | 37.301 | 0.02 | 0.01 | 0.06 | 0.01 | 0.02 | 28.56 | 15.65 | 10.68 | 11.15 |
| 1360 | 442.9 | 37.879 | 0.00 | 0.00 | 0.05 | 0.01 | 0.01 | 34.21 | 15.74 | 11.21 | 9.27 |
| 1400 | 459.4 | 38.063 | 0.03 | -0.01 | 0.08 | 0.00 | 0.01 | 58.12 | 14.96 | 10.27 | 9.24 |

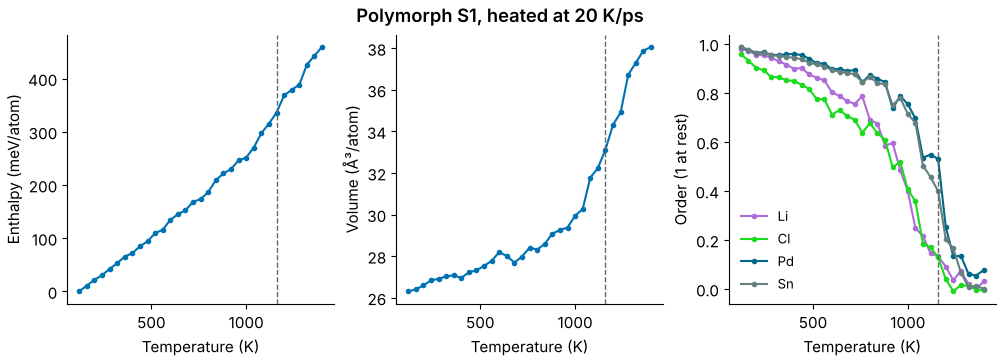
The enthalpy (from the first point), volume and each element's order as polymorph S1 is heated at 20 K/ps in the learned potential. The dashed line, at 1160 K, is where the order's mean over the atoms falls under 0.25 for good.

Heated at 20 K/ps, the crystal lost its order at about 1160 K and flowed from there. A perfect crystal with no surface superheats at this rate, so it would melt below where it flowed.

Another run, with the order's mean over the atoms, and the least move among the elements:

| T (K) | Enthalpy (meV/atom) | V (Å³/atom) | Mean order | Move |
| --- | --- | --- | --- | --- |
| 120 | 0.0 | 26.314 | 0.97 | 0.00 |
| 160 | 9.8 | 26.511 | 0.96 | 0.00 |
| 200 | 20.1 | 26.595 | 0.94 | 0.01 |
| 240 | 32.5 | 26.719 | 0.93 | 0.00 |
| 280 | 42.8 | 26.626 | 0.92 | 0.01 |
| 320 | 53.0 | 26.772 | 0.91 | 0.00 |
| 360 | 62.5 | 26.865 | 0.89 | 0.01 |
| 400 | 74.4 | 27.368 | 0.89 | 0.01 |
| 440 | 87.2 | 27.861 | 0.86 | 0.01 |
| 480 | 97.3 | 27.812 | 0.84 | 0.03 |
| 520 | 107.9 | 27.853 | 0.83 | 0.01 |
| 560 | 118.2 | 27.335 | 0.83 | 0.02 |
| 600 | 130.0 | 27.626 | 0.78 | 0.05 |
| 640 | 137.6 | 27.712 | 0.79 | 0.03 |
| 680 | 155.5 | 28.484 | 0.76 | 0.04 |
| 720 | 171.2 | 29.032 | 0.73 | 0.15 |
| 760 | 175.7 | 28.598 | 0.70 | 0.24 |
| 800 | 189.2 | 28.282 | 0.72 | 0.05 |
| 840 | 191.4 | 28.294 | 0.69 | 0.19 |
| 880 | 218.8 | 29.258 | 0.62 | 0.16 |
| 920 | 226.9 | 29.882 | 0.61 | 0.17 |
| 960 | 265.6 | 30.298 | 0.51 | 0.25 |
| 1000 | 262.2 | 30.061 | 0.48 | 0.19 |
| 1040 | 280.5 | 31.048 | 0.38 | 0.57 |
| 1080 | 304.5 | 32.023 | 0.25 | 1.13 |
| 1120 | 326.2 | 32.449 | 0.17 | 2.26 |
| 1160 | 336.2 | 32.968 | 0.07 | 2.76 |
| 1200 | 359.6 | 34.966 | 0.05 | 3.68 |
| 1240 | 382.4 | 35.568 | 0.06 | 3.61 |
| 1280 | 403.5 | 36.448 | 0.04 | 6.26 |
| 1320 | 412.6 | 36.235 | 0.04 | 5.70 |

Another run, with the order's mean over the atoms, and the least move among the elements:

| T (K) | Enthalpy (meV/atom) | V (Å³/atom) | Mean order | Move |
| --- | --- | --- | --- | --- |
| 120 | 0.0 | 26.394 | 0.96 | 0.00 |
| 160 | 10.4 | 26.398 | 0.95 | 0.00 |
| 200 | 21.5 | 26.690 | 0.94 | 0.00 |
| 240 | 31.8 | 26.743 | 0.93 | 0.00 |
| 280 | 41.9 | 26.830 | 0.92 | 0.01 |
| 320 | 53.9 | 26.750 | 0.91 | 0.01 |
| 360 | 63.6 | 26.972 | 0.89 | 0.01 |
| 400 | 71.7 | 27.207 | 0.87 | 0.01 |
| 440 | 84.0 | 27.174 | 0.86 | 0.01 |
| 480 | 99.0 | 27.911 | 0.83 | 0.02 |
| 520 | 109.9 | 28.145 | 0.81 | 0.02 |
| 560 | 120.7 | 28.199 | 0.79 | 0.01 |
| 600 | 130.9 | 28.367 | 0.80 | 0.02 |
| 640 | 143.6 | 28.328 | 0.78 | 0.02 |
| 680 | 151.9 | 28.281 | 0.74 | 0.05 |
| 720 | 166.1 | 28.637 | 0.75 | 0.04 |
| 760 | 186.0 | 29.148 | 0.65 | 0.08 |
| 800 | 196.6 | 29.447 | 0.69 | 0.12 |
| 840 | 207.2 | 29.469 | 0.67 | 0.27 |
| 880 | 214.3 | 29.356 | 0.68 | 0.07 |
| 920 | 236.2 | 30.280 | 0.61 | 0.16 |
| 960 | 249.8 | 29.874 | 0.54 | 0.16 |
| 1000 | 256.5 | 29.556 | 0.49 | 0.40 |
| 1040 | 281.3 | 30.315 | 0.48 | 0.28 |
| 1080 | 294.6 | 30.976 | 0.35 | 0.88 |
| 1120 | 315.7 | 31.757 | 0.33 | 0.88 |
| 1160 | 329.3 | 32.301 | 0.26 | 1.43 |
| 1200 | 339.0 | 32.575 | 0.17 | 2.70 |
| 1240 | 367.4 | 33.685 | 0.15 | 2.23 |
| 1280 | 401.2 | 33.669 | 0.08 | 3.69 |
| 1320 | 412.3 | 34.132 | 0.04 | 5.96 |
| 1360 | 428.6 | 34.322 | 0.00 | 7.07 |
| 1400 | 446.1 | 35.587 | 0.02 | 11.40 |
| 1440 | 460.6 | 35.329 | 0.02 | 10.11 |

Read in the same way, the runs give:

| Run | Order lost (K) | Flows (K) |
| --- | --- | --- |
| 1 | 1160 | 1160 |
| 2 | 1120 | 1120 |
| 3 | 1200 | 1200 |

Over 3 independent heating runs the order was lost at 1160 ± 23 K. That error is the runs' scatter, and leaves out the potential's own. It is the standard error of the mean, or half the step between rows if that is larger.

### The crystal beside its own melt

A second copy of the box was melted, and cooled to 880 K. That melt and the crystal were each followed there for 8 ps at zero pressure. The enthalpy is from the crystal at rest. Errors are from five blocks, and are doubled, since blocks so short are correlated.

|  | Enthalpy (meV/atom) | V (Å³/atom) |
| --- | --- | --- |
| Crystal | 248.1 ± 7.1 | 29.835 ± 0.251 |
| Melt | 320.1 ± 4.1 | 33.251 ± 0.421 |

So the heat of melting at that temperature is 320.1 − 248.1 = 72 ± 8 meV per atom, and the volume changes by 33.251/29.835 − 1 = 11%. A melt that is thick at that temperature may not have had time to settle, which those errors leave out.

A surface takes away the barrier to melting, so such a melt was stacked on a slab of the crystal 35.8 Å thick, cut across the a axis where that leaves the least dipole. That gave 756 atoms, 57.6 Å long, with two interfaces of 409 Å². Copies settled for 4 ps at each temperature and then ran for 40 ps at zero pressure. Melting takes up heat and freezing gives it out, so the enthalpy shows which side grows. The table has it in meV per atom, from the mean of each run's first three values.

| Time (ps) | 690 K | 780 K | 870 K | 950 K | 1040 K | 1130 K |
| --- | --- | --- | --- | --- | --- | --- |
| 1 | -2.2 | 1.0 | 0.8 | -4.0 | -1.7 | -3.7 |
| 3 | -0.3 | -2.0 | 0.1 | 2.2 | 2.9 | 1.5 |
| 5 | 2.5 | 1.0 | -0.9 | 1.7 | -1.2 | 2.2 |
| 7 | 2.2 | -1.9 | 0.9 | -2.5 | 9.6 | 8.5 |
| 9 | -0.1 | 1.4 | -4.6 | 4.1 | 12.3 | 5.8 |
| 11 | -1.4 | 4.3 | -13.4 | 6.8 | 15.6 | 13.4 |
| 13 | -1.2 | 1.9 | -5.0 | 7.3 | 15.5 | 13.2 |
| 15 | -0.8 | 1.8 | -2.0 | 4.7 | 16.6 | 15.2 |
| 17 | -2.8 | -2.7 | 0.3 | 2.1 | 19.5 | 29.1 |
| 19 | -1.3 | -4.6 | 1.1 | 9.2 | 20.4 | 24.1 |
| 21 | -2.2 | -6.3 | 3.6 | 15.2 | 23.1 | 28.1 |
| 23 | -0.8 | -0.5 | -1.8 | 13.0 | 17.3 | 26.3 |
| 25 | 0.8 | -3.0 | 5.2 | 10.5 | 17.5 | 28.6 |
| 27 | -2.5 | -0.9 | 6.5 | 6.2 | 21.0 | 25.2 |
| 29 | -2.8 | -7.9 | 8.8 | 13.1 | 16.2 | 31.4 |
| 31 | -0.8 | -5.5 | 5.9 | 14.4 | 25.1 | 32.4 |
| 33 | -3.1 | -1.3 | 4.7 | 19.4 | 24.2 | 30.9 |
| 35 | -0.3 | -1.0 | 0.8 | 20.0 | 23.4 | 35.0 |
| 37 | 3.8 | -2.0 | -2.4 | 20.5 | 18.3 | 33.6 |
| 39 | -0.7 | -3.5 | -2.9 | 27.1 | 32.7 | 31.4 |

The mean of the last three values, over the heat of melting of 72 meV per atom, is the run's rise, which is about the share of the box that melted between those times. It misses what melted sooner, so it can be small in a hot run whose slab has gone. Its error is from the scatter between successive values, taken 1.6 times since they are correlated. The table also gives the share of each element's atoms in the slab that ended within 1.5 Å of where they began, and the share of the melt's atoms within 0.7 Å of the crystal's lattice, carried on beyond its faces, at the start and at the end. A run melts if its rise is over 6% and over twice its error. If instead no element kept 30% of its places, its slab counts as gone, by melting while it settled, provided that a colder run melted. Otherwise it has only left its places, as sliding would do too. It grows if half the melt ends on the lattice, or if the enthalpy fell by 6% and the share on the lattice rose by 10 points, since a cold melt also gives out heat by relaxing.

| T (K) | Rise (%) | Li kept (%) | Cl kept (%) | Pd kept (%) | Sn kept (%) | Melt on the lattice (%) | Verdict |
| --- | --- | --- | --- | --- | --- | --- | --- |
| 690 | 1 ± 3 | 81 | 91 | 92 | 99 | 3 to 2 | steady |
| 780 | -3 ± 4 | 53 | 79 | 83 | 83 | 4 to 3 | steady |
| 870 | -2 ± 5 | 33 | 59 | 62 | 65 | 4 to 1 | steady |
| 950 | 31 ± 5 | 3 | 10 | 15 | 14 | 3 to 3 | melts |
| 1040 | 34 ± 7 | 0 | 1 | 1 | 3 | 4 to 2 | melts |
| 1130 | 46 ± 6 | 0 | 1 | 3 | 4 | 2 to 2 | melts |

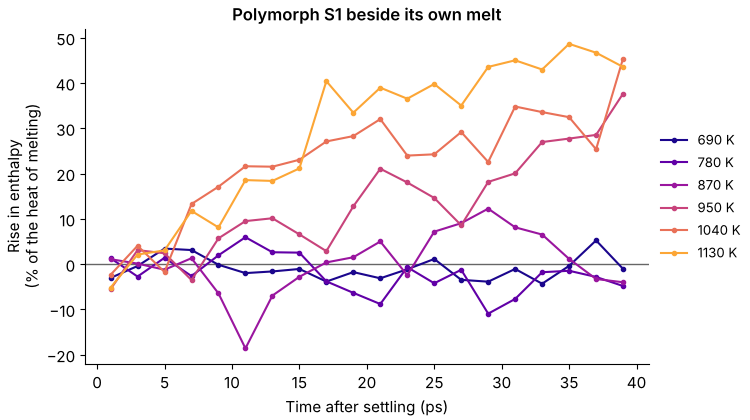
The enthalpy of a box of polymorph S1 and its melt against time, at 6 temperatures, from each run's start and as a share of the heat of melting. A rising line is melting, and a falling one is growth or a relaxing melt. A level line is a slab that neither melts nor grows, or one that has already gone.

Beside its own melt it melted from 950 K, and at 870 K did not clearly melt in 40 ps. It was never seen to grow, so the melting point may be well below 950 K, and below runs in which the slab stood. A complex crystal grows far more slowly than it melts, and a slab this thin can melt a little below the bulk. This is melting to a liquid of the same composition, and a real sample may first split into other compounds, which takes longer than any of these runs.

### Runs at fixed temperatures

Independent runs began from the crystal at rest. Each settled for 10 ps and was measured for 20 ps at zero pressure, and then ran for 20 ps in its mean cell with a weak thermostat, so that the vibrations are undisturbed. The temperatures were chosen from the runs above. The enthalpy is measured from the crystal at rest, and errors are from five blocks.

| T set (K) | T found (K) | Enthalpy (meV/atom) | V (Å³/atom) | a (Å) | b (Å) | c (Å) | α (°) | β (°) | γ (°) |
| --- | --- | --- | --- | --- | --- | --- | --- | --- | --- |
| 300 | 301 | 79.2 ± 0.7 | 27.025 ± 0.025 | 6.398 ± 0.008 | 6.754 ± 0.022 | 9.754 ± 0.016 | 90.25 ± 0.11 | 108.78 ± 0.12 | 107.43 ± 0.25 |
| 450 | 456 | 121.3 ± 1.9 | 27.484 ± 0.091 | 6.471 ± 0.008 | 6.774 ± 0.015 | 9.846 ± 0.025 | 90.36 ± 0.17 | 107.88 ± 0.21 | 109.29 ± 0.44 |
| 600 | 598 | 161.4 ± 1.7 | 28.011 ± 0.091 | 6.521 ± 0.036 | 6.865 ± 0.040 | 9.818 ± 0.048 | 90.27 ± 0.20 | 108.85 ± 0.30 | 108.19 ± 0.68 |
| 725 | 730 | 200.1 ± 1.8 | 28.446 ± 0.125 | 6.524 ± 0.038 | 6.969 ± 0.014 | 9.862 ± 0.025 | 90.10 ± 0.31 | 109.00 ± 0.35 | 108.80 ± 0.55 |
| 875 | 876 | 247.1 ± 2.2 | 29.473 ± 0.170 | 6.721 ± 0.030 | 6.960 ± 0.012 | 9.940 ± 0.026 | 90.57 ± 0.13 | 111.40 ± 0.37 | 106.08 ± 0.36 |

A run that is still changing shows a drift. These are successive tenths of each measured stretch, as the enthalpy in meV per atom and V in Å³ per atom.

| Tenth | 300 K | 450 K | 600 K | 725 K | 875 K |
| --- | --- | --- | --- | --- | --- |
| 1 | 78.8, 27.084 | 112.7, 27.330 | 162.1, 27.677 | 202.6, 28.135 | 236.1, 28.610 |
| 2 | 84.8, 27.054 | 117.6, 27.428 | 156.6, 27.683 | 208.0, 27.995 | 245.7, 29.117 |
| 3 | 82.1, 27.078 | 117.0, 27.136 | 153.1, 27.797 | 198.9, 28.187 | 250.9, 29.837 |
| 4 | 77.4, 26.900 | 121.1, 27.383 | 159.7, 28.125 | 197.3, 28.278 | 250.3, 29.464 |
| 5 | 78.2, 27.046 | 121.0, 27.531 | 163.9, 28.199 | 200.8, 28.696 | 246.4, 29.860 |
| 6 | 78.7, 26.838 | 124.6, 27.450 | 169.7, 28.140 | 205.9, 28.696 | 249.3, 29.911 |
| 7 | 76.8, 27.122 | 123.7, 27.463 | 162.2, 28.021 | 195.5, 28.669 | 238.8, 29.809 |
| 8 | 77.8, 27.001 | 126.5, 27.500 | 160.5, 28.144 | 196.6, 28.531 | 247.6, 29.258 |
| 9 | 79.0, 27.020 | 124.0, 27.921 | 163.2, 28.175 | 200.2, 28.513 | 253.4, 29.563 |
| 10 | 78.9, 27.109 | 125.3, 27.696 | 162.8, 28.154 | 195.5, 28.755 | 252.1, 29.302 |

Straight lines were put through the runs at 300, 450, 600 and 725 K. They take the two coldest runs, and further ones for as long as the framework stands, no element diffuses and the relaxed frame stays within 3 meV per atom of the coldest's (below). A line's slope is Σ (T − T̄) y / Σ (T − T̄)², where T is the temperature found and Σ (T − T̄)² = 102235 K². With y = ln V, the volume's expansion is 12.346/102235 = 121 ± 10 × 10⁻⁶/K. The same for a, b and c gives 47 ± 13, 74 ± 16 and 21 ± 11 × 10⁻⁶/K. With y the enthalpy in meV, the heat capacity is 28792/102235 = 0.2816 meV/K per atom, or 3.27 ± 0.05 k. The errors are from the blocks' errors, or from the points' scatter about the line where that is larger. These are means over that range with classical nuclei, and a classical harmonic crystal has exactly 3 k.

### Whether it survives

The last frame of each run was relaxed at 0 K, cell and all. A crystal that only vibrated returns to its starting energy, one that gathered defects ends above it, and an end below it is a lower structure or distortion that this box can hold. The framework counts as standing if the order's mean over the atoms is over 0.2 and some element's is over 0.3.

| T (K) | Li order | Cl order | Pd order | Sn order | Mean order | Relaxed energy (meV/atom) | Relaxed V (Å³/atom) | Atoms off their sites |
| --- | --- | --- | --- | --- | --- | --- | --- | --- |
| 300 | 0.93 | 0.86 | 0.96 | 0.95 | 0.89 | 0.0 | 26.093 | 0 |
| 450 | 0.88 | 0.78 | 0.93 | 0.91 | 0.82 | 0.0 | 26.095 | 0 |
| 600 | 0.81 | 0.75 | 0.93 | 0.91 | 0.80 | 0.0 | 26.095 | 0 |
| 725 | 0.70 | 0.62 | 0.85 | 0.83 | 0.69 | 1.4 | 26.139 | 2 Li |
| 875 | 0.40 | 0.47 | 0.74 | 0.75 | 0.54 | 13.5 | 26.501 | 9 Li, 15 Cl, 3 Pd, 2 Sn |

The framework stood for 50 ps at 300, 450, 600, 725 and 875 K. Relaxed at 0 K, the last frame from 300, 450 and 600 K returned to the starting structure. That from 875 K ended 13.5 meV per atom above the starting structure, with 29 atoms more than 0.7 Å from any starting site of their element, and 725 K gave a higher state too. Most Li atoms were at some time over 1 Å from their first site at 600, 725 and 875 K, though no D was resolved. Wide swings, groups that turn or tilt, and a few hops can each do that. Most Cl atoms were at some time over 1 Å from their first site at 875 K, though no D was resolved. Wide swings, groups that turn or tilt, and a few hops can each do that. No element's own diffusion was resolved while the framework stood.

### Thermal motion

The atoms' paths were followed over the last 40 ps of each run.

The mean squared displacement of Li, in Å²:

| Time (ps) | 300 K | 450 K | 600 K | 725 K | 875 K |
| --- | --- | --- | --- | --- | --- |
| 0.05 | 0.153 | 0.240 | 0.342 | 0.414 | 0.528 |
| 0.10 | 0.212 | 0.354 | 0.563 | 0.740 | 1.035 |
| 0.15 | 0.305 | 0.488 | 0.772 | 1.023 | 1.458 |
| 0.25 | 0.411 | 0.668 | 1.104 | 1.465 | 2.154 |
| 0.45 | 0.433 | 0.745 | 1.352 | 1.847 | 2.959 |
| 0.75 | 0.471 | 0.812 | 1.468 | 2.011 | 3.622 |
| 1.35 | 0.448 | 0.798 | 1.495 | 2.031 | 4.261 |
| 2.30 | 0.482 | 0.822 | 1.558 | 2.115 | 4.905 |
| 4.00 | 0.413 | 0.758 | 1.476 | 2.017 | 5.924 |
| 6.00 | 0.472 | 0.814 | 1.583 | 2.020 | 7.505 |
| 8.00 | 0.439 | 0.819 | 1.619 | 2.130 | 8.988 |
| 10.00 | 0.496 | 0.735 | 1.593 | 1.960 | 10.624 |
| 12.00 | 0.452 | 0.885 | 1.577 | 2.069 | 10.824 |
| 14.00 | 0.440 | 0.802 | 1.497 | 1.976 | 13.570 |
| 16.00 | 0.422 | 0.782 | 1.532 | 2.080 | 13.009 |

The mean squared displacement of Cl, in Å²:

| Time (ps) | 300 K | 450 K | 600 K | 725 K | 875 K |
| --- | --- | --- | --- | --- | --- |
| 0.05 | 0.041 | 0.061 | 0.082 | 0.099 | 0.121 |
| 0.10 | 0.100 | 0.151 | 0.202 | 0.247 | 0.306 |
| 0.15 | 0.157 | 0.237 | 0.317 | 0.390 | 0.488 |
| 0.25 | 0.220 | 0.338 | 0.446 | 0.563 | 0.726 |
| 0.45 | 0.300 | 0.463 | 0.609 | 0.798 | 1.089 |
| 0.75 | 0.335 | 0.532 | 0.680 | 0.905 | 1.314 |
| 1.35 | 0.285 | 0.469 | 0.571 | 0.826 | 1.352 |
| 2.30 | 0.338 | 0.527 | 0.621 | 0.834 | 1.289 |
| 4.00 | 0.255 | 0.454 | 0.589 | 0.798 | 1.319 |
| 6.00 | 0.312 | 0.482 | 0.596 | 0.827 | 1.352 |
| 8.00 | 0.292 | 0.497 | 0.603 | 0.842 | 1.362 |
| 10.00 | 0.317 | 0.482 | 0.612 | 0.798 | 1.386 |
| 12.00 | 0.312 | 0.478 | 0.615 | 0.831 | 1.413 |
| 14.00 | 0.292 | 0.529 | 0.569 | 0.761 | 1.435 |
| 16.00 | 0.286 | 0.497 | 0.595 | 0.861 | 1.461 |

The mean squared displacement of Pd, in Å²:

| Time (ps) | 300 K | 450 K | 600 K | 725 K | 875 K |
| --- | --- | --- | --- | --- | --- |
| 0.05 | 0.015 | 0.023 | 0.030 | 0.036 | 0.045 |
| 0.10 | 0.041 | 0.062 | 0.082 | 0.099 | 0.124 |
| 0.15 | 0.070 | 0.104 | 0.138 | 0.167 | 0.211 |
| 0.25 | 0.107 | 0.162 | 0.209 | 0.258 | 0.339 |
| 0.45 | 0.166 | 0.252 | 0.307 | 0.390 | 0.519 |
| 0.75 | 0.216 | 0.344 | 0.404 | 0.525 | 0.734 |
| 1.35 | 0.184 | 0.311 | 0.339 | 0.498 | 0.804 |
| 2.30 | 0.220 | 0.347 | 0.357 | 0.485 | 0.735 |
| 4.00 | 0.146 | 0.281 | 0.326 | 0.445 | 0.778 |
| 6.00 | 0.204 | 0.302 | 0.339 | 0.484 | 0.777 |
| 8.00 | 0.181 | 0.327 | 0.354 | 0.486 | 0.809 |
| 10.00 | 0.206 | 0.296 | 0.344 | 0.444 | 0.817 |
| 12.00 | 0.201 | 0.293 | 0.350 | 0.481 | 0.846 |
| 14.00 | 0.181 | 0.341 | 0.311 | 0.438 | 0.840 |
| 16.00 | 0.181 | 0.308 | 0.335 | 0.494 | 0.895 |

The mean squared displacement of Sn, in Å²:

| Time (ps) | 300 K | 450 K | 600 K | 725 K | 875 K |
| --- | --- | --- | --- | --- | --- |
| 0.05 | 0.013 | 0.020 | 0.026 | 0.032 | 0.039 |
| 0.10 | 0.039 | 0.057 | 0.074 | 0.090 | 0.111 |
| 0.15 | 0.070 | 0.103 | 0.132 | 0.162 | 0.197 |
| 0.25 | 0.125 | 0.186 | 0.235 | 0.294 | 0.358 |
| 0.45 | 0.198 | 0.303 | 0.373 | 0.482 | 0.610 |
| 0.75 | 0.220 | 0.351 | 0.424 | 0.559 | 0.781 |
| 1.35 | 0.197 | 0.321 | 0.362 | 0.522 | 0.822 |
| 2.30 | 0.231 | 0.359 | 0.389 | 0.530 | 0.759 |
| 4.00 | 0.157 | 0.288 | 0.353 | 0.483 | 0.788 |
| 6.00 | 0.212 | 0.315 | 0.371 | 0.528 | 0.773 |
| 8.00 | 0.184 | 0.325 | 0.378 | 0.529 | 0.773 |
| 10.00 | 0.215 | 0.311 | 0.371 | 0.490 | 0.802 |
| 12.00 | 0.202 | 0.309 | 0.388 | 0.524 | 0.779 |
| 14.00 | 0.190 | 0.349 | 0.349 | 0.477 | 0.778 |
| 16.00 | 0.188 | 0.334 | 0.387 | 0.518 | 0.842 |

U is the variance of an atom's position along one direction, for the atoms that kept to one site, with their mean position over each picosecond within 1 Å of it, and B = 8π²U is the thermal factor that diffraction would measure. Their errors are from the scatter among copies of one site, and from how far the run was off its temperature, and are doubled, since the copies don't move independently. The counts and the furthest move compare an atom's mean position in the last picosecond with that in the first, so they leave out vibration and fast turning. D is a sixth of the slope of the mean squared displacement, between a tenth and four tenths of the run. It is resolved if it's over three times its error, from resampling the atoms, and ten atoms went beyond 2 Å, or if it's over twice its error and five went beyond 6 Å. The element then diffuses if two went beyond 6 Å, and otherwise D is an upper limit. Short of that, it changes place if any atom went beyond 2 Å, and strays if over a quarter of its atoms didn't keep to one site. Otherwise it vibrates, off its site if half its atoms ended over 0.5 Å from any.

| T (K) | Element | Atoms | Kept one site | Median from a site (Å) | U (Å²) | B (Å²) | Over 2 Å | Over 6 Å | Furthest (Å) | D (cm²/s) | Verdict |
| --- | --- | --- | --- | --- | --- | --- | --- | --- | --- | --- | --- |
| 300 | Li | 18 | 18 | 0.18 | 0.0739 ± 0.0030 | 5.83 ± 0.24 | 0 | 0 | 0.5 | not resolved | vibrates |
| 300 | Cl | 162 | 162 | 0.18 | 0.0491 ± 0.0010 | 3.87 ± 0.08 | 0 | 0 | 0.7 | not resolved | vibrates |
| 300 | Pd | 36 | 36 | 0.19 | 0.0304 ± 0.0016 | 2.40 ± 0.13 | 0 | 0 | 0.5 | not resolved | vibrates |
| 300 | Sn | 36 | 36 | 0.19 | 0.0324 ± 0.0016 | 2.56 ± 0.12 | 0 | 0 | 0.5 | not resolved | vibrates |
| 450 | Li | 18 | 13 | 0.26 | 0.1259 ± 0.0060 | 9.94 ± 0.47 | 0 | 0 | 0.7 | not resolved | strays |
| 450 | Cl | 162 | 161 | 0.24 | 0.0803 ± 0.0024 | 6.34 ± 0.19 | 0 | 0 | 0.8 | not resolved | vibrates |
| 450 | Pd | 36 | 36 | 0.19 | 0.0513 ± 0.0027 | 4.05 ± 0.21 | 0 | 0 | 0.6 | not resolved | vibrates |
| 450 | Sn | 36 | 36 | 0.20 | 0.0534 ± 0.0027 | 4.22 ± 0.21 | 0 | 0 | 0.5 | not resolved | vibrates |
| 600 | Li | 18 | 4 | 0.21 | 0.1964 ± 0.0172 | 15.51 ± 1.36 | 0 | 0 | 1.0 | not resolved | strays |
| 600 | Cl | 162 | 154 | 0.21 | 0.0968 ± 0.0015 | 7.64 ± 0.12 | 0 | 0 | 1.0 | not resolved | vibrates |
| 600 | Pd | 36 | 36 | 0.18 | 0.0568 ± 0.0018 | 4.49 ± 0.14 | 0 | 0 | 0.6 | not resolved | vibrates |
| 600 | Sn | 36 | 36 | 0.17 | 0.0613 ± 0.0021 | 4.84 ± 0.17 | 0 | 0 | 0.5 | not resolved | vibrates |
| 725 | Li | 18 | 2 | 0.59 | none | none | 1 | 0 | 2.0 | not resolved | changes place |
| 725 | Cl | 162 | 137 | 0.56 | 0.1302 ± 0.0025 | 10.28 ± 0.20 | 0 | 0 | 1.3 | not resolved | vibrates off its site |
| 725 | Pd | 36 | 36 | 0.55 | 0.0792 ± 0.0026 | 6.25 ± 0.21 | 0 | 0 | 0.9 | not resolved | vibrates off its site |
| 725 | Sn | 36 | 36 | 0.52 | 0.0852 ± 0.0027 | 6.73 ± 0.21 | 0 | 0 | 0.9 | not resolved | vibrates off its site |
| 875 | Li | 18 | 0 | 1.08 | none | none | 6 | 2 | 7.4 | not resolved | changes place |
| 875 | Cl | 162 | 51 | 0.56 | 0.1728 ± 0.0049 | 13.64 ± 0.39 | 5 | 0 | 4.2 | not resolved | changes place |
| 875 | Pd | 36 | 26 | 0.49 | 0.1143 ± 0.0043 | 9.02 ± 0.34 | 1 | 0 | 2.4 | not resolved | changes place |
| 875 | Sn | 36 | 24 | 0.45 | 0.1198 ± 0.0040 | 9.46 ± 0.32 | 0 | 0 | 1.1 | not resolved | strays |

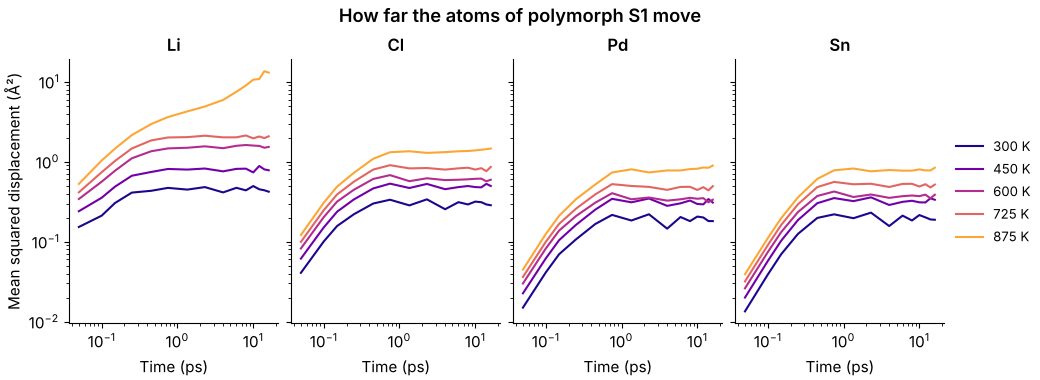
Each element's mean squared displacement against time in polymorph S1, with no defects put in. A level line is bounded motion, such as vibration or a group's turning, and one that keeps rising is hopping, diffusion or the sliding of layers or chains.

### Radial distributions

g(r) is the density of one element's atoms at a distance r from another's, over their mean density. It was gathered in the mean cell in steps of 0.05 Å, and is printed in steps of 0.1 Å from the first that isn't empty.

At 300 K:

| r (Å) | Li–Li | Li–Cl | Li–Pd | Li–Sn | Cl–Cl | Cl–Pd | Cl–Sn | Pd–Pd | Pd–Sn | Sn–Sn |
| --- | --- | --- | --- | --- | --- | --- | --- | --- | --- | --- |
| 2.05 | 0 | 0.02 | 0 | 0 | 0 | 0 | 0 | 0 | 0 | 0 |
| 2.15 | 0 | 0.60 | 0 | 0 | 0 | 0.21 | 0.01 | 0 | 0 | 0 |
| 2.25 | 0 | 3.30 | 0 | 0 | 0 | 5.17 | 2.53 | 0 | 0 | 0 |
| 2.35 | 0 | 5.84 | 0 | 0 | 0 | 6.92 | 10.35 | 0 | 0.61 | 0 |
| 2.45 | 0 | 5.78 | 0 | 0 | 0 | 2.98 | 4.35 | 0 | 13.80 | 0 |
| 2.55 | 0 | 4.17 | 0 | 0 | 0 | 1.71 | 0.90 | 0 | 9.19 | 0 |
| 2.65 | 0 | 2.30 | 0 | 0 | 0 | 0.68 | 0.59 | 0 | 0.62 | 0 |
| 2.75 | 0 | 1.39 | 0 | 0 | 0 | 0.15 | 0.62 | 0 | 0.01 | 0 |
| 2.85 | 0 | 0.88 | 0 | 0 | 0 | 0.02 | 0.43 | 0.02 | 0 | 0 |
| 2.95 | 0 | 0.64 | 0 | 0 | 0 | 0.05 | 0.30 | 0.04 | 0.02 | 0 |
| 3.05 | 0 | 0.47 | 0.02 | 0 | 0.05 | 0.09 | 0.48 | 0.46 | 0.10 | 0 |
| 3.15 | 0 | 0.43 | 0.02 | 0.08 | 0.23 | 0.21 | 1.04 | 1.68 | 0.26 | 0 |
| 3.25 | 0 | 0.41 | 0.13 | 0.39 | 0.73 | 0.39 | 1.71 | 4.28 | 0.87 | 0 |
| 3.35 | 0 | 0.36 | 0.31 | 1.41 | 1.76 | 0.70 | 1.50 | 7.58 | 1.66 | 0 |
| 3.45 | 0 | 0.37 | 0.69 | 3.16 | 2.68 | 1.03 | 0.95 | 7.21 | 1.84 | 0 |
| 3.55 | 0 | 0.40 | 1.77 | 4.38 | 3.24 | 1.13 | 0.36 | 3.93 | 1.12 | 0 |
| 3.65 | 0 | 0.33 | 2.09 | 5.44 | 3.00 | 1.07 | 0.10 | 0.90 | 0.50 | 0 |
| 3.75 | 0 | 0.37 | 2.49 | 5.77 | 2.52 | 0.81 | 0.03 | 0.13 | 0.39 | 0 |
| 3.85 | 0 | 0.38 | 1.74 | 4.59 | 2.09 | 0.70 | 0.04 | 0.02 | 0.94 | 0 |
| 3.95 | 0 | 0.48 | 1.00 | 3.30 | 1.66 | 0.75 | 0.06 | 0 | 1.76 | 0 |
| 4.05 | 0 | 0.56 | 0.37 | 2.07 | 1.35 | 0.97 | 0.19 | 0 | 2.18 | 0 |
| 4.15 | 0 | 0.78 | 0.20 | 1.16 | 1.11 | 1.06 | 0.41 | 0 | 1.83 | 0 |
| 4.25 | 0 | 1.04 | 0.05 | 0.42 | 0.94 | 1.09 | 0.58 | 0 | 1.29 | 0 |
| 4.35 | 0 | 1.28 | 0 | 0.12 | 0.88 | 1.21 | 0.82 | 0 | 0.77 | 0 |
| 4.45 | 0 | 1.33 | 0.02 | 0.06 | 0.87 | 1.13 | 1.07 | 0 | 0.71 | 0 |
| 4.55 | 0 | 1.55 | 0.02 | 0.01 | 1.08 | 1.03 | 1.28 | 0 | 0.97 | 0 |
| 4.65 | 0 | 1.36 | 0.11 | 0 | 1.01 | 1.02 | 1.37 | 0 | 0.86 | 0 |
| 4.75 | 0 | 1.21 | 0.31 | 0 | 0.71 | 1.01 | 1.48 | 0 | 0.73 | 0 |
| 4.85 | 0 | 1.04 | 0.76 | 0.01 | 0.54 | 0.99 | 1.63 | 0 | 0.44 | 0.01 |
| 4.95 | 0 | 0.90 | 1.25 | 0.05 | 0.44 | 1.08 | 1.79 | 0 | 0.34 | 0.17 |
| 5.05 | 0 | 0.86 | 1.70 | 0.05 | 0.43 | 1.11 | 1.52 | 0 | 0.42 | 0.34 |
| 5.15 | 0 | 0.75 | 2.19 | 0.07 | 0.50 | 1.16 | 1.23 | 0 | 0.45 | 0.77 |
| 5.25 | 0.05 | 0.65 | 2.05 | 0.15 | 0.53 | 1.30 | 1.02 | 0.01 | 0.51 | 1.27 |
| 5.35 | 0.07 | 0.68 | 1.33 | 0.19 | 0.59 | 1.28 | 1.00 | 0 | 0.55 | 1.28 |
| 5.45 | 0.07 | 0.72 | 0.86 | 0.32 | 0.70 | 1.20 | 1.00 | 0.02 | 0.60 | 0.86 |
| 5.55 | 0.11 | 0.80 | 0.56 | 0.42 | 0.79 | 1.12 | 1.08 | 0.07 | 0.53 | 0.68 |
| 5.65 | 0.38 | 0.94 | 0.36 | 0.53 | 0.79 | 1.08 | 1.18 | 0.09 | 0.45 | 0.62 |
| 5.75 | 0.32 | 0.99 | 0.44 | 0.79 | 0.83 | 1.04 | 1.22 | 0.43 | 0.43 | 0.92 |
| 5.85 | 0.53 | 1.05 | 0.57 | 1.03 | 0.88 | 1.01 | 1.16 | 0.59 | 0.41 | 1.56 |
| 5.95 | 1.02 | 1.08 | 1.07 | 1.21 | 0.97 | 1.03 | 1.06 | 1.01 | 0.46 | 2.05 |

At 450 K:

| r (Å) | Li–Li | Li–Cl | Li–Pd | Li–Sn | Cl–Cl | Cl–Pd | Cl–Sn | Pd–Pd | Pd–Sn | Sn–Sn |
| --- | --- | --- | --- | --- | --- | --- | --- | --- | --- | --- |
| 2.05 | 0 | 0.14 | 0 | 0 | 0 | 0 | 0 | 0 | 0 | 0 |
| 2.15 | 0 | 1.10 | 0 | 0 | 0 | 0.43 | 0.05 | 0 | 0 | 0 |
| 2.25 | 0 | 3.12 | 0 | 0 | 0 | 5.14 | 3.21 | 0 | 0 | 0 |
| 2.35 | 0 | 5.52 | 0 | 0 | 0 | 6.62 | 9.42 | 0 | 1.25 | 0 |
| 2.45 | 0 | 5.19 | 0 | 0 | 0 | 3.22 | 4.46 | 0 | 11.99 | 0 |
| 2.55 | 0 | 3.71 | 0 | 0 | 0 | 1.67 | 1.15 | 0 | 10.15 | 0 |
| 2.65 | 0 | 2.45 | 0 | 0 | 0 | 0.74 | 0.67 | 0 | 1.14 | 0 |
| 2.75 | 0 | 1.54 | 0 | 0 | 0 | 0.20 | 0.53 | 0 | 0.03 | 0 |
| 2.85 | 0 | 1.17 | 0 | 0 | 0.01 | 0.07 | 0.41 | 0.02 | 0.01 | 0 |
| 2.95 | 0 | 0.75 | 0 | 0 | 0.03 | 0.13 | 0.40 | 0.21 | 0.08 | 0 |
| 3.05 | 0 | 0.58 | 0 | 0.04 | 0.13 | 0.14 | 0.69 | 0.64 | 0.18 | 0 |
| 3.15 | 0 | 0.52 | 0.09 | 0.27 | 0.41 | 0.26 | 1.06 | 2.05 | 0.51 | 0 |
| 3.25 | 0 | 0.41 | 0.27 | 0.66 | 1.04 | 0.45 | 1.38 | 4.71 | 0.82 | 0 |
| 3.35 | 0 | 0.33 | 0.42 | 1.48 | 1.79 | 0.64 | 1.37 | 6.06 | 1.34 | 0 |
| 3.45 | 0 | 0.37 | 0.87 | 2.77 | 2.57 | 0.88 | 0.98 | 5.98 | 1.46 | 0 |
| 3.55 | 0 | 0.36 | 1.21 | 4.12 | 2.81 | 0.86 | 0.48 | 4.14 | 1.17 | 0 |
| 3.65 | 0 | 0.35 | 1.66 | 4.76 | 2.68 | 0.97 | 0.21 | 2.06 | 0.77 | 0 |
| 3.75 | 0 | 0.36 | 1.73 | 4.25 | 2.31 | 0.86 | 0.10 | 0.55 | 0.68 | 0 |
| 3.85 | 0 | 0.49 | 1.92 | 3.77 | 1.98 | 0.80 | 0.07 | 0.10 | 0.99 | 0 |
| 3.95 | 0 | 0.50 | 1.14 | 3.56 | 1.55 | 0.87 | 0.10 | 0 | 1.56 | 0 |
| 4.05 | 0 | 0.67 | 0.76 | 2.31 | 1.42 | 1.01 | 0.18 | 0 | 1.84 | 0 |
| 4.15 | 0 | 0.80 | 0.39 | 1.88 | 1.24 | 1.16 | 0.33 | 0 | 1.76 | 0 |
| 4.25 | 0 | 1.04 | 0.27 | 1.09 | 1.05 | 1.20 | 0.54 | 0 | 1.26 | 0 |
| 4.35 | 0 | 1.11 | 0.05 | 0.66 | 0.98 | 1.10 | 0.66 | 0 | 1.12 | 0 |
| 4.45 | 0.07 | 1.24 | 0.08 | 0.28 | 0.95 | 1.17 | 0.88 | 0 | 0.77 | 0 |
| 4.55 | 0 | 1.39 | 0.15 | 0.23 | 1.06 | 1.07 | 1.08 | 0 | 0.80 | 0 |
| 4.65 | 0.03 | 1.31 | 0.18 | 0.13 | 0.99 | 0.97 | 1.31 | 0 | 0.76 | 0 |
| 4.75 | 0.03 | 1.17 | 0.38 | 0.11 | 0.75 | 0.94 | 1.44 | 0 | 0.77 | 0.02 |
| 4.85 | 0.17 | 1.12 | 0.73 | 0.06 | 0.59 | 1.03 | 1.69 | 0 | 0.60 | 0.07 |
| 4.95 | 0.08 | 1.00 | 1.31 | 0.11 | 0.53 | 1.02 | 1.89 | 0 | 0.43 | 0.19 |
| 5.05 | 0.05 | 0.94 | 1.61 | 0.16 | 0.51 | 1.19 | 1.61 | 0 | 0.45 | 0.51 |
| 5.15 | 0.13 | 0.89 | 1.71 | 0.21 | 0.56 | 1.25 | 1.41 | 0.01 | 0.46 | 0.72 |
| 5.25 | 0.07 | 0.77 | 1.89 | 0.16 | 0.58 | 1.33 | 1.20 | 0.01 | 0.54 | 1.01 |
| 5.35 | 0.14 | 0.79 | 1.33 | 0.29 | 0.64 | 1.20 | 1.09 | 0.02 | 0.51 | 1.16 |
| 5.45 | 0.12 | 0.80 | 1.10 | 0.30 | 0.73 | 1.24 | 1.10 | 0.06 | 0.54 | 1.01 |
| 5.55 | 0.35 | 0.81 | 0.88 | 0.51 | 0.77 | 1.07 | 1.06 | 0.16 | 0.54 | 0.68 |
| 5.65 | 0.36 | 0.83 | 0.60 | 0.64 | 0.81 | 1.00 | 1.16 | 0.29 | 0.56 | 0.63 |
| 5.75 | 0.49 | 0.85 | 0.65 | 0.72 | 0.81 | 0.93 | 1.14 | 0.51 | 0.46 | 0.88 |
| 5.85 | 0.62 | 0.96 | 0.74 | 0.88 | 0.84 | 0.91 | 1.04 | 0.84 | 0.43 | 1.33 |
| 5.95 | 0.88 | 1.00 | 0.99 | 0.99 | 0.89 | 0.92 | 1.01 | 0.99 | 0.42 | 2.10 |

At 600 K:

| r (Å) | Li–Li | Li–Cl | Li–Pd | Li–Sn | Cl–Cl | Cl–Pd | Cl–Sn | Pd–Pd | Pd–Sn | Sn–Sn |
| --- | --- | --- | --- | --- | --- | --- | --- | --- | --- | --- |
| 1.95 | 0 | 0.02 | 0 | 0 | 0 | 0 | 0 | 0 | 0 | 0 |
| 2.05 | 0 | 0.29 | 0 | 0 | 0 | 0.02 | 0 | 0 | 0 | 0 |
| 2.15 | 0 | 1.42 | 0 | 0 | 0 | 0.72 | 0.17 | 0 | 0 | 0 |
| 2.25 | 0 | 3.38 | 0 | 0 | 0 | 4.70 | 3.50 | 0 | 0.03 | 0 |
| 2.35 | 0 | 4.70 | 0 | 0 | 0 | 6.26 | 8.57 | 0 | 1.92 | 0 |
| 2.45 | 0 | 4.53 | 0 | 0 | 0 | 3.46 | 4.88 | 0 | 10.86 | 0 |
| 2.55 | 0 | 3.50 | 0 | 0 | 0 | 1.79 | 1.54 | 0 | 9.78 | 0 |
| 2.65 | 0 | 2.35 | 0 | 0 | 0 | 0.79 | 0.68 | 0 | 2.08 | 0 |
| 2.75 | 0 | 1.66 | 0 | 0 | 0 | 0.36 | 0.50 | 0 | 0.23 | 0 |
| 2.85 | 0 | 1.25 | 0.02 | 0 | 0.02 | 0.16 | 0.40 | 0.04 | 0.03 | 0 |
| 2.95 | 0 | 0.86 | 0.02 | 0.02 | 0.06 | 0.14 | 0.43 | 0.20 | 0.12 | 0 |
| 3.05 | 0 | 0.73 | 0.09 | 0.09 | 0.22 | 0.19 | 0.70 | 0.70 | 0.32 | 0 |
| 3.15 | 0 | 0.55 | 0.24 | 0.42 | 0.52 | 0.34 | 1.06 | 1.55 | 0.32 | 0 |
| 3.25 | 0 | 0.49 | 0.26 | 0.79 | 1.11 | 0.46 | 1.34 | 3.37 | 0.72 | 0 |
| 3.35 | 0 | 0.51 | 0.57 | 1.81 | 1.76 | 0.63 | 1.29 | 4.85 | 1.03 | 0 |
| 3.45 | 0 | 0.47 | 0.71 | 2.74 | 2.27 | 0.85 | 0.94 | 5.62 | 1.32 | 0 |
| 3.55 | 0 | 0.42 | 1.24 | 3.05 | 2.56 | 0.87 | 0.58 | 5.10 | 1.28 | 0 |
| 3.65 | 0 | 0.47 | 1.32 | 3.80 | 2.57 | 0.91 | 0.28 | 3.04 | 1.02 | 0 |
| 3.75 | 0 | 0.46 | 1.53 | 3.75 | 2.31 | 0.87 | 0.14 | 1.25 | 0.80 | 0 |
| 3.85 | 0 | 0.50 | 1.37 | 3.60 | 1.89 | 0.79 | 0.11 | 0.45 | 1.16 | 0 |
| 3.95 | 0 | 0.65 | 1.09 | 3.48 | 1.70 | 0.87 | 0.12 | 0.11 | 1.30 | 0 |
| 4.05 | 0 | 0.69 | 0.80 | 2.53 | 1.43 | 1.05 | 0.19 | 0.02 | 1.51 | 0 |
| 4.15 | 0.08 | 0.87 | 0.57 | 1.92 | 1.25 | 1.16 | 0.31 | 0.01 | 1.51 | 0 |
| 4.25 | 0.19 | 0.97 | 0.39 | 1.70 | 1.10 | 1.19 | 0.50 | 0 | 1.27 | 0 |
| 4.35 | 0.11 | 1.00 | 0.35 | 0.90 | 1.03 | 1.15 | 0.70 | 0 | 1.21 | 0 |
| 4.45 | 0.14 | 1.18 | 0.34 | 0.72 | 0.97 | 1.05 | 0.86 | 0 | 1.08 | 0 |
| 4.55 | 0.10 | 1.10 | 0.25 | 0.53 | 1.06 | 1.01 | 1.02 | 0 | 0.80 | 0.01 |
| 4.65 | 0.16 | 1.11 | 0.38 | 0.31 | 0.96 | 0.95 | 1.19 | 0 | 0.83 | 0 |
| 4.75 | 0.34 | 1.12 | 0.52 | 0.27 | 0.83 | 0.92 | 1.46 | 0 | 0.69 | 0.04 |
| 4.85 | 0.18 | 1.11 | 0.81 | 0.20 | 0.65 | 0.89 | 1.62 | 0 | 0.73 | 0.13 |
| 4.95 | 0.25 | 0.98 | 1.22 | 0.13 | 0.58 | 0.98 | 1.67 | 0 | 0.55 | 0.27 |
| 5.05 | 0.22 | 0.97 | 1.11 | 0.18 | 0.56 | 1.09 | 1.56 | 0.01 | 0.42 | 0.39 |
| 5.15 | 0.21 | 0.90 | 1.60 | 0.24 | 0.59 | 1.16 | 1.40 | 0 | 0.46 | 0.58 |
| 5.25 | 0.25 | 0.83 | 1.53 | 0.18 | 0.61 | 1.20 | 1.20 | 0.01 | 0.42 | 0.90 |
| 5.35 | 0.22 | 0.85 | 1.54 | 0.33 | 0.64 | 1.26 | 1.09 | 0.04 | 0.48 | 0.95 |
| 5.45 | 0.21 | 0.85 | 1.27 | 0.33 | 0.72 | 1.23 | 1.12 | 0.06 | 0.52 | 1.13 |
| 5.55 | 0.25 | 0.83 | 1.01 | 0.52 | 0.79 | 1.19 | 1.07 | 0.15 | 0.54 | 0.95 |
| 5.65 | 0.43 | 0.90 | 0.87 | 0.57 | 0.80 | 1.18 | 1.08 | 0.29 | 0.54 | 0.93 |
| 5.75 | 0.42 | 0.91 | 0.95 | 0.65 | 0.80 | 1.07 | 1.13 | 0.40 | 0.44 | 1.10 |
| 5.85 | 0.57 | 1.07 | 1.17 | 0.87 | 0.84 | 0.98 | 1.08 | 0.47 | 0.44 | 1.21 |
| 5.95 | 0.88 | 0.97 | 1.26 | 0.94 | 0.87 | 0.97 | 1.04 | 0.86 | 0.53 | 1.66 |

At 725 K:

| r (Å) | Li–Li | Li–Cl | Li–Pd | Li–Sn | Cl–Cl | Cl–Pd | Cl–Sn | Pd–Pd | Pd–Sn | Sn–Sn |
| --- | --- | --- | --- | --- | --- | --- | --- | --- | --- | --- |
| 1.95 | 0 | 0.03 | 0 | 0 | 0 | 0 | 0 | 0 | 0 | 0 |
| 2.05 | 0 | 0.42 | 0 | 0 | 0 | 0 | 0 | 0 | 0 | 0 |
| 2.15 | 0 | 1.74 | 0 | 0 | 0 | 0.85 | 0.21 | 0 | 0 | 0 |
| 2.25 | 0 | 3.34 | 0 | 0 | 0 | 4.91 | 3.86 | 0 | 0.05 | 0 |
| 2.35 | 0 | 4.17 | 0 | 0 | 0 | 6.33 | 8.32 | 0 | 2.25 | 0 |
| 2.45 | 0 | 4.03 | 0 | 0 | 0 | 3.30 | 4.74 | 0 | 10.55 | 0 |
| 2.55 | 0 | 3.24 | 0 | 0 | 0 | 1.66 | 1.68 | 0.03 | 9.29 | 0 |
| 2.65 | 0 | 2.37 | 0 | 0 | 0 | 0.76 | 0.66 | 0 | 2.72 | 0 |
| 2.75 | 0 | 1.59 | 0.05 | 0 | 0 | 0.45 | 0.51 | 0 | 0.38 | 0 |
| 2.85 | 0 | 1.46 | 0.06 | 0 | 0.02 | 0.20 | 0.43 | 0.02 | 0.03 | 0 |
| 2.95 | 0 | 0.96 | 0.12 | 0.02 | 0.08 | 0.23 | 0.50 | 0.16 | 0.14 | 0 |
| 3.05 | 0 | 0.86 | 0.15 | 0.17 | 0.26 | 0.26 | 0.75 | 0.53 | 0.20 | 0 |
| 3.15 | 0 | 0.63 | 0.20 | 0.44 | 0.64 | 0.32 | 1.10 | 1.52 | 0.30 | 0 |
| 3.25 | 0 | 0.50 | 0.35 | 0.72 | 1.19 | 0.44 | 1.22 | 2.51 | 0.74 | 0 |
| 3.35 | 0 | 0.58 | 0.53 | 1.57 | 1.80 | 0.62 | 1.15 | 3.76 | 0.92 | 0 |
| 3.45 | 0 | 0.57 | 0.81 | 2.14 | 2.28 | 0.74 | 0.94 | 5.16 | 1.05 | 0 |
| 3.55 | 0 | 0.51 | 0.91 | 3.00 | 2.44 | 0.87 | 0.65 | 4.34 | 1.10 | 0 |
| 3.65 | 0 | 0.57 | 1.23 | 3.10 | 2.36 | 0.89 | 0.40 | 3.72 | 1.12 | 0 |
| 3.75 | 0 | 0.49 | 1.29 | 3.67 | 2.16 | 0.88 | 0.22 | 2.55 | 0.99 | 0 |
| 3.85 | 0.05 | 0.57 | 1.37 | 3.41 | 1.84 | 0.81 | 0.14 | 1.10 | 0.91 | 0 |
| 3.95 | 0.09 | 0.69 | 1.16 | 2.94 | 1.59 | 0.96 | 0.16 | 0.42 | 1.21 | 0 |
| 4.05 | 0.09 | 0.79 | 0.94 | 2.90 | 1.39 | 1.10 | 0.21 | 0.09 | 1.48 | 0 |
| 4.15 | 0.08 | 0.76 | 0.66 | 2.26 | 1.23 | 1.13 | 0.33 | 0.03 | 1.41 | 0 |
| 4.25 | 0.08 | 0.93 | 0.57 | 1.76 | 1.12 | 1.23 | 0.49 | 0.01 | 1.19 | 0 |
| 4.35 | 0.26 | 0.92 | 0.36 | 1.32 | 1.01 | 1.09 | 0.61 | 0 | 1.21 | 0 |
| 4.45 | 0.11 | 1.00 | 0.36 | 1.07 | 1.00 | 1.06 | 0.76 | 0 | 1.12 | 0.02 |
| 4.55 | 0.30 | 1.12 | 0.35 | 0.61 | 1.11 | 0.92 | 0.96 | 0 | 0.96 | 0.02 |
| 4.65 | 0.13 | 1.15 | 0.45 | 0.44 | 1.03 | 0.90 | 1.08 | 0.01 | 0.81 | 0.02 |
| 4.75 | 0.28 | 1.13 | 0.62 | 0.50 | 0.85 | 0.90 | 1.31 | 0 | 0.89 | 0.03 |
| 4.85 | 0.21 | 0.97 | 0.66 | 0.32 | 0.68 | 0.90 | 1.54 | 0 | 0.79 | 0.14 |
| 4.95 | 0.20 | 1.01 | 1.07 | 0.24 | 0.63 | 1.02 | 1.63 | 0 | 0.69 | 0.21 |
| 5.05 | 0.33 | 0.95 | 1.24 | 0.28 | 0.63 | 1.02 | 1.61 | 0 | 0.56 | 0.44 |
| 5.15 | 0.19 | 0.90 | 1.32 | 0.27 | 0.63 | 1.08 | 1.46 | 0.01 | 0.53 | 0.49 |
| 5.25 | 0.26 | 0.93 | 1.54 | 0.27 | 0.67 | 1.19 | 1.28 | 0.02 | 0.48 | 0.81 |
| 5.35 | 0.47 | 0.88 | 1.42 | 0.37 | 0.70 | 1.26 | 1.20 | 0.05 | 0.46 | 0.90 |
| 5.45 | 0.43 | 0.90 | 1.31 | 0.39 | 0.75 | 1.27 | 1.13 | 0.11 | 0.52 | 0.97 |
| 5.55 | 0.44 | 0.93 | 1.18 | 0.50 | 0.78 | 1.24 | 1.11 | 0.21 | 0.47 | 0.95 |
| 5.65 | 0.62 | 0.89 | 0.99 | 0.56 | 0.76 | 1.16 | 1.08 | 0.40 | 0.50 | 1.03 |
| 5.75 | 0.43 | 0.92 | 1.11 | 0.75 | 0.82 | 1.09 | 1.10 | 0.51 | 0.44 | 1.24 |
| 5.85 | 0.55 | 0.98 | 1.15 | 0.89 | 0.84 | 0.97 | 1.07 | 0.62 | 0.50 | 1.45 |
| 5.95 | 0.76 | 0.97 | 1.25 | 0.86 | 0.87 | 1.02 | 1.01 | 0.89 | 0.47 | 1.59 |

At 875 K:

| r (Å) | Li–Li | Li–Cl | Li–Pd | Li–Sn | Cl–Cl | Cl–Pd | Cl–Sn | Pd–Pd | Pd–Sn | Sn–Sn |
| --- | --- | --- | --- | --- | --- | --- | --- | --- | --- | --- |
| 1.95 | 0 | 0.13 | 0 | 0 | 0 | 0 | 0 | 0 | 0 | 0 |
| 2.05 | 0 | 0.61 | 0 | 0 | 0 | 0.03 | 0 | 0 | 0 | 0 |
| 2.15 | 0 | 1.90 | 0 | 0 | 0 | 0.91 | 0.47 | 0 | 0 | 0 |
| 2.25 | 0 | 3.57 | 0 | 0 | 0 | 4.92 | 4.34 | 0 | 0.05 | 0 |
| 2.35 | 0 | 3.59 | 0 | 0 | 0 | 5.59 | 7.82 | 0 | 2.60 | 0 |
| 2.45 | 0 | 3.34 | 0.03 | 0 | 0 | 3.64 | 4.86 | 0 | 10.50 | 0 |
| 2.55 | 0 | 2.93 | 0 | 0 | 0 | 1.82 | 1.93 | 0 | 8.69 | 0 |
| 2.65 | 0.10 | 2.34 | 0 | 0 | 0 | 0.96 | 0.81 | 0 | 3.46 | 0 |
| 2.75 | 0.09 | 1.71 | 0.05 | 0.02 | 0.01 | 0.57 | 0.59 | 0.10 | 0.62 | 0 |
| 2.85 | 0 | 1.34 | 0.07 | 0.07 | 0.05 | 0.39 | 0.48 | 0.27 | 0.19 | 0 |
| 2.95 | 0 | 1.19 | 0.13 | 0.10 | 0.14 | 0.33 | 0.56 | 0.50 | 0.13 | 0 |
| 3.05 | 0.08 | 0.95 | 0.18 | 0.27 | 0.34 | 0.34 | 0.82 | 0.86 | 0.28 | 0 |
| 3.15 | 0 | 0.67 | 0.44 | 0.64 | 0.74 | 0.44 | 0.95 | 1.67 | 0.39 | 0 |
| 3.25 | 0 | 0.68 | 0.36 | 0.93 | 1.22 | 0.49 | 1.15 | 2.45 | 0.61 | 0 |
| 3.35 | 0.06 | 0.62 | 0.44 | 1.51 | 1.77 | 0.61 | 1.06 | 3.57 | 0.72 | 0 |
| 3.45 | 0.12 | 0.54 | 0.64 | 1.73 | 2.09 | 0.73 | 0.91 | 4.03 | 0.80 | 0 |
| 3.55 | 0.23 | 0.68 | 0.72 | 2.36 | 2.28 | 0.76 | 0.73 | 3.69 | 1.08 | 0 |
| 3.65 | 0.33 | 0.61 | 0.78 | 2.41 | 2.23 | 0.76 | 0.43 | 3.27 | 1.09 | 0 |
| 3.75 | 0.52 | 0.62 | 1.00 | 2.36 | 2.06 | 0.86 | 0.32 | 2.41 | 1.19 | 0 |
| 3.85 | 0.44 | 0.61 | 0.97 | 2.70 | 1.85 | 0.92 | 0.25 | 1.48 | 1.41 | 0 |
| 3.95 | 0.23 | 0.81 | 0.96 | 2.31 | 1.53 | 1.05 | 0.28 | 0.98 | 1.30 | 0 |
| 4.05 | 0.44 | 0.71 | 0.94 | 2.41 | 1.39 | 1.10 | 0.26 | 0.51 | 1.40 | 0 |
| 4.15 | 0.47 | 0.85 | 0.82 | 2.45 | 1.20 | 1.13 | 0.32 | 0.19 | 1.27 | 0 |
| 4.25 | 0.45 | 0.81 | 0.79 | 2.00 | 1.07 | 1.25 | 0.44 | 0.23 | 1.21 | 0 |
| 4.35 | 0.70 | 0.87 | 0.88 | 1.45 | 1.03 | 1.11 | 0.55 | 0.18 | 1.27 | 0.01 |
| 4.45 | 0.48 | 0.96 | 0.83 | 1.40 | 1.02 | 0.98 | 0.67 | 0.15 | 1.08 | 0.03 |
| 4.55 | 0.88 | 0.97 | 0.71 | 1.40 | 1.10 | 0.93 | 0.81 | 0.12 | 1.03 | 0.09 |
| 4.65 | 0.44 | 1.01 | 0.94 | 1.14 | 1.01 | 0.79 | 0.93 | 0.12 | 0.83 | 0.03 |
| 4.75 | 0.55 | 0.92 | 0.93 | 0.95 | 0.91 | 0.82 | 1.21 | 0.07 | 0.77 | 0.19 |
| 4.85 | 0.25 | 0.99 | 1.18 | 0.74 | 0.78 | 0.84 | 1.26 | 0.12 | 0.72 | 0.19 |
| 4.95 | 0.84 | 1.07 | 1.09 | 0.62 | 0.70 | 0.90 | 1.45 | 0.08 | 0.61 | 0.31 |
| 5.05 | 0.54 | 0.96 | 1.14 | 0.55 | 0.71 | 0.94 | 1.45 | 0.11 | 0.58 | 0.32 |
| 5.15 | 0.41 | 0.89 | 1.30 | 0.58 | 0.74 | 1.07 | 1.38 | 0.08 | 0.53 | 0.58 |
| 5.25 | 0.66 | 0.98 | 1.16 | 0.56 | 0.72 | 1.12 | 1.27 | 0.11 | 0.45 | 0.71 |
| 5.35 | 0.36 | 0.98 | 1.30 | 0.45 | 0.74 | 1.20 | 1.24 | 0.09 | 0.42 | 0.75 |
| 5.45 | 0.57 | 1.03 | 1.38 | 0.50 | 0.77 | 1.26 | 1.20 | 0.14 | 0.40 | 0.79 |
| 5.55 | 0.35 | 1.09 | 1.34 | 0.67 | 0.78 | 1.21 | 1.16 | 0.11 | 0.41 | 0.92 |
| 5.65 | 0.64 | 1.00 | 1.30 | 0.57 | 0.78 | 1.23 | 1.15 | 0.28 | 0.40 | 1.08 |
| 5.75 | 0.51 | 1.00 | 1.28 | 0.72 | 0.81 | 1.14 | 1.12 | 0.37 | 0.42 | 1.32 |
| 5.85 | 0.68 | 1.06 | 1.28 | 0.79 | 0.83 | 1.05 | 1.15 | 0.35 | 0.45 | 1.41 |
| 5.95 | 0.91 | 1.02 | 1.36 | 0.73 | 0.85 | 1.04 | 1.08 | 0.58 | 0.46 | 1.78 |

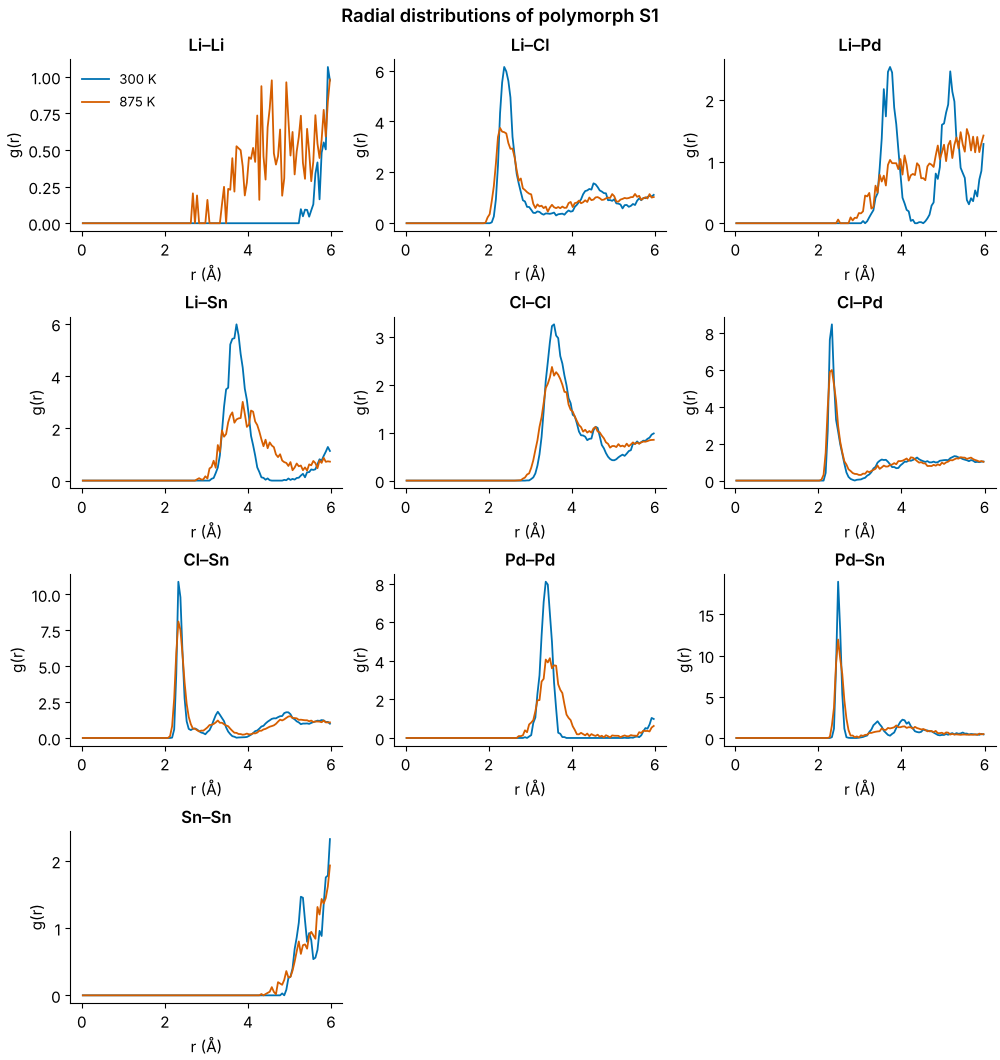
The radial distribution of each pair of elements in polymorph S1, at 300 and 875 K.

The number of neighbours is the integral of 4πr²ρ g(r) out to the minimum after the first peak, on the finer steps. A peak under 0.8 doesn't count, and a pair is left out unless g(r), smoothed, then falls to under 1 and under 0.6 of the peak within the range gathered.

| T (K) | Pair | Peak (Å) | Height | Minimum (Å) | Of the second round the first | Of the first round the second |
| --- | --- | --- | --- | --- | --- | --- |
| 300 | Li–Cl | 2.38 | 6.1 | 3.75 | 5.58 | 0.62 |
| 450 | Li–Cl | 2.38 | 5.9 | 3.40 | 5.02 | 0.56 |
| 600 | Li–Cl | 2.33 | 4.8 | 3.60 | 5.24 | 0.58 |
| 725 | Li–Cl | 2.38 | 4.3 | 3.60 | 5.20 | 0.58 |
| 875 | Li–Cl | 2.27 | 3.7 | 3.45 | 4.71 | 0.52 |
| 300 | Li–Pd | 3.73 | 2.5 | 4.45 | 1.00 | 0.50 |
| 450 | Li–Pd | 3.83 | 2.0 | 4.40 | 0.99 | 0.49 |
| 600 | Li–Pd | 3.73 | 1.6 | 4.55 | 1.02 | 0.51 |
| 725 | Li–Pd | 3.88 | 1.4 | 4.50 | 1.01 | 0.51 |
| 300 | Li–Sn | 3.73 | 6.0 | 4.70 | 3.00 | 1.50 |
| 450 | Li–Sn | 3.68 | 5.0 | 4.85 | 3.04 | 1.52 |
| 600 | Li–Sn | 3.68 | 4.2 | 5.00 | 3.10 | 1.55 |
| 725 | Li–Sn | 3.78 | 3.8 | 5.15 | 3.19 | 1.59 |
| 875 | Li–Sn | 3.88 | 3.0 | 5.40 | 3.46 | 1.73 |
| 300 | Cl–Cl | 3.58 | 3.3 | 5.05 | 12.45 | 12.45 |
| 450 | Cl–Cl | 3.58 | 2.9 | 5.05 | 12.31 | 12.31 |
| 600 | Cl–Cl | 3.62 | 2.6 | 5.05 | 12.14 | 12.14 |
| 725 | Cl–Cl | 3.58 | 2.5 | 5.10 | 12.19 | 12.19 |
| 875 | Cl–Cl | 3.53 | 2.4 | 5.00 | 11.28 | 11.28 |
| 300 | Cl–Pd | 2.33 | 8.5 | 2.90 | 0.67 | 3.00 |
| 450 | Cl–Pd | 2.33 | 7.6 | 2.90 | 0.67 | 3.00 |
| 600 | Cl–Pd | 2.33 | 7.0 | 2.95 | 0.67 | 3.01 |
| 725 | Cl–Pd | 2.33 | 6.8 | 2.95 | 0.67 | 3.00 |
| 875 | Cl–Pd | 2.33 | 6.0 | 3.00 | 0.68 | 3.04 |
| 300 | Cl–Sn | 2.33 | 10.9 | 2.95 | 0.77 | 3.46 |
| 450 | Cl–Sn | 2.33 | 9.6 | 2.90 | 0.75 | 3.37 |
| 600 | Cl–Sn | 2.33 | 8.6 | 2.90 | 0.75 | 3.37 |
| 725 | Cl–Sn | 2.33 | 8.4 | 2.85 | 0.73 | 3.28 |
| 875 | Cl–Sn | 2.33 | 8.1 | 3.90 | 1.24 | 5.56 |
| 300 | Pd–Pd | 3.38 | 8.1 | 4.00 | 2.00 | 2.00 |
| 450 | Pd–Pd | 3.48 | 6.7 | 4.05 | 2.00 | 2.00 |
| 600 | Pd–Pd | 3.48 | 6.1 | 4.30 | 2.00 | 2.00 |
| 725 | Pd–Pd | 3.48 | 5.5 | 4.40 | 2.00 | 2.00 |
| 875 | Pd–Pd | 3.48 | 4.1 | 4.80 | 2.05 | 2.05 |
| 300 | Pd–Sn | 2.48 | 19.0 | 2.85 | 1.00 | 1.00 |
| 450 | Pd–Sn | 2.48 | 14.8 | 2.85 | 1.00 | 1.00 |
| 600 | Pd–Sn | 2.48 | 13.3 | 2.90 | 1.00 | 1.00 |
| 725 | Pd–Sn | 2.48 | 12.5 | 2.90 | 1.00 | 1.00 |
| 875 | Pd–Sn | 2.48 | 11.9 | 2.95 | 1.01 | 1.01 |
| 300 | Sn–Sn | 5.28 | 1.5 | 5.65 | 1.07 | 1.07 |
| 450 | Sn–Sn | 5.38 | 1.2 | 5.65 | 1.05 | 1.05 |

### Vibrational spectra

Each element's spectrum is the power of the Fourier transform of its velocities, in overlapping windows of 4 ps, with the frequencies corrected for the time step. For comparison the 756 harmonic modes of the same box were found at 0 K by finite displacements, up to 11.6 THz, and none is imaginary beyond 0.3i THz. The difference between the two is from expansion and anharmonic motion.

The spectrum of Li in 1/THz, smoothed by a Gaussian of σ = 0.15 THz, up to 13.1 THz and without the empty rows:

| THz | Harmonic | 300 K | 450 K | 600 K | 725 K | 875 K |
| --- | --- | --- | --- | --- | --- | --- |
| 0.12 | 0.001 | 0.002 | 0.003 | 0.005 | 0.005 | 0.017 |
| 0.38 | 0.003 | 0.007 | 0.009 | 0.014 | 0.015 | 0.032 |
| 0.62 | 0.007 | 0.013 | 0.019 | 0.024 | 0.030 | 0.048 |
| 0.88 | 0.011 | 0.021 | 0.027 | 0.033 | 0.042 | 0.061 |
| 1.12 | 0.014 | 0.028 | 0.033 | 0.044 | 0.055 | 0.069 |
| 1.38 | 0.016 | 0.042 | 0.044 | 0.058 | 0.069 | 0.074 |
| 1.62 | 0.030 | 0.060 | 0.058 | 0.068 | 0.074 | 0.080 |
| 1.88 | 0.054 | 0.063 | 0.061 | 0.065 | 0.072 | 0.085 |
| 2.12 | 0.063 | 0.052 | 0.054 | 0.056 | 0.065 | 0.082 |
| 2.38 | 0.050 | 0.041 | 0.049 | 0.053 | 0.063 | 0.077 |
| 2.62 | 0.038 | 0.038 | 0.048 | 0.052 | 0.065 | 0.079 |
| 2.88 | 0.037 | 0.043 | 0.052 | 0.056 | 0.068 | 0.080 |
| 3.12 | 0.045 | 0.045 | 0.051 | 0.060 | 0.068 | 0.080 |
| 3.38 | 0.035 | 0.044 | 0.048 | 0.062 | 0.063 | 0.080 |
| 3.62 | 0.046 | 0.046 | 0.048 | 0.062 | 0.061 | 0.080 |
| 3.88 | 0.057 | 0.046 | 0.048 | 0.062 | 0.066 | 0.079 |
| 4.12 | 0.036 | 0.045 | 0.052 | 0.062 | 0.069 | 0.081 |
| 4.38 | 0.030 | 0.046 | 0.054 | 0.063 | 0.070 | 0.082 |
| 4.62 | 0.030 | 0.049 | 0.054 | 0.070 | 0.072 | 0.083 |
| 4.88 | 0.028 | 0.054 | 0.059 | 0.076 | 0.075 | 0.084 |
| 5.12 | 0.100 | 0.058 | 0.065 | 0.079 | 0.077 | 0.084 |
| 5.38 | 0.053 | 0.063 | 0.069 | 0.083 | 0.081 | 0.086 |
| 5.62 | 0.057 | 0.068 | 0.074 | 0.084 | 0.085 | 0.092 |
| 5.88 | 0.213 | 0.074 | 0.075 | 0.080 | 0.087 | 0.094 |
| 6.12 | 0.245 | 0.077 | 0.077 | 0.082 | 0.090 | 0.093 |
| 6.38 | 0.182 | 0.082 | 0.085 | 0.092 | 0.094 | 0.090 |
| 6.62 | 0.061 | 0.084 | 0.096 | 0.102 | 0.098 | 0.092 |
| 6.88 | 0.005 | 0.081 | 0.101 | 0.104 | 0.101 | 0.092 |
| 7.12 | 0.003 | 0.076 | 0.104 | 0.105 | 0.104 | 0.092 |
| 7.38 | 0.002 | 0.073 | 0.113 | 0.110 | 0.107 | 0.097 |
| 7.62 | 0.001 | 0.078 | 0.123 | 0.117 | 0.107 | 0.100 |
| 7.88 | 0.000 | 0.095 | 0.126 | 0.121 | 0.106 | 0.094 |
| 8.12 | 0.010 | 0.110 | 0.124 | 0.123 | 0.104 | 0.084 |
| 8.38 | 0.045 | 0.122 | 0.129 | 0.123 | 0.099 | 0.079 |
| 8.62 | 0.045 | 0.139 | 0.137 | 0.121 | 0.096 | 0.078 |
| 8.88 | 0.015 | 0.158 | 0.138 | 0.123 | 0.102 | 0.077 |
| 9.12 | 0.002 | 0.185 | 0.141 | 0.120 | 0.106 | 0.075 |
| 9.38 | 0.032 | 0.205 | 0.142 | 0.109 | 0.103 | 0.071 |
| 9.62 | 0.378 | 0.194 | 0.131 | 0.097 | 0.097 | 0.069 |
| 9.88 | 0.567 | 0.158 | 0.116 | 0.089 | 0.088 | 0.067 |
| 10.12 | 0.290 | 0.123 | 0.113 | 0.086 | 0.080 | 0.065 |
| 10.38 | 0.099 | 0.120 | 0.115 | 0.083 | 0.076 | 0.064 |
| 10.62 | 0.200 | 0.129 | 0.104 | 0.077 | 0.073 | 0.062 |
| 10.88 | 0.405 | 0.116 | 0.084 | 0.070 | 0.066 | 0.059 |
| 11.12 | 0.188 | 0.095 | 0.071 | 0.065 | 0.061 | 0.053 |
| 11.38 | 0.126 | 0.076 | 0.061 | 0.056 | 0.054 | 0.045 |
| 11.62 | 0.040 | 0.056 | 0.051 | 0.046 | 0.047 | 0.040 |
| 11.88 | 0.003 | 0.043 | 0.042 | 0.038 | 0.041 | 0.037 |
| 12.12 | 0.000 | 0.033 | 0.034 | 0.033 | 0.036 | 0.033 |
| 12.38 | 0.000 | 0.026 | 0.028 | 0.029 | 0.031 | 0.028 |
| 12.62 | 0.000 | 0.021 | 0.023 | 0.025 | 0.027 | 0.026 |
| 12.88 | 0.000 | 0.019 | 0.020 | 0.022 | 0.023 | 0.023 |
| 13.12 | 0.000 | 0.016 | 0.018 | 0.020 | 0.021 | 0.022 |

The spectrum of Cl in 1/THz, smoothed by a Gaussian of σ = 0.15 THz, up to 13.1 THz and without the empty rows:

| THz | Harmonic | 300 K | 450 K | 600 K | 725 K | 875 K |
| --- | --- | --- | --- | --- | --- | --- |
| 0.12 | 0.007 | 0.011 | 0.010 | 0.009 | 0.014 | 0.024 |
| 0.38 | 0.016 | 0.033 | 0.039 | 0.035 | 0.041 | 0.057 |
| 0.62 | 0.059 | 0.069 | 0.083 | 0.075 | 0.083 | 0.091 |
| 0.88 | 0.084 | 0.095 | 0.106 | 0.097 | 0.112 | 0.112 |
| 1.12 | 0.091 | 0.105 | 0.109 | 0.105 | 0.124 | 0.127 |
| 1.38 | 0.085 | 0.118 | 0.116 | 0.117 | 0.133 | 0.135 |
| 1.62 | 0.123 | 0.132 | 0.126 | 0.128 | 0.139 | 0.136 |
| 1.88 | 0.144 | 0.136 | 0.138 | 0.138 | 0.141 | 0.131 |
| 2.12 | 0.140 | 0.137 | 0.150 | 0.141 | 0.135 | 0.123 |
| 2.38 | 0.149 | 0.130 | 0.141 | 0.129 | 0.125 | 0.122 |
| 2.62 | 0.148 | 0.118 | 0.122 | 0.123 | 0.124 | 0.129 |
| 2.88 | 0.126 | 0.124 | 0.122 | 0.131 | 0.132 | 0.139 |
| 3.12 | 0.136 | 0.141 | 0.132 | 0.143 | 0.141 | 0.150 |
| 3.38 | 0.159 | 0.160 | 0.151 | 0.159 | 0.156 | 0.161 |
| 3.62 | 0.198 | 0.171 | 0.165 | 0.167 | 0.164 | 0.165 |
| 3.88 | 0.143 | 0.162 | 0.156 | 0.162 | 0.154 | 0.156 |
| 4.12 | 0.123 | 0.144 | 0.138 | 0.141 | 0.136 | 0.135 |
| 4.38 | 0.121 | 0.119 | 0.116 | 0.114 | 0.118 | 0.112 |
| 4.62 | 0.100 | 0.087 | 0.093 | 0.094 | 0.100 | 0.094 |
| 4.88 | 0.036 | 0.081 | 0.085 | 0.087 | 0.089 | 0.081 |
| 5.12 | 0.121 | 0.097 | 0.088 | 0.083 | 0.079 | 0.071 |
| 5.38 | 0.091 | 0.094 | 0.083 | 0.074 | 0.070 | 0.062 |
| 5.62 | 0.065 | 0.080 | 0.075 | 0.066 | 0.063 | 0.056 |
| 5.88 | 0.122 | 0.070 | 0.064 | 0.055 | 0.055 | 0.053 |
| 6.12 | 0.084 | 0.049 | 0.044 | 0.042 | 0.045 | 0.047 |
| 6.38 | 0.028 | 0.026 | 0.029 | 0.034 | 0.038 | 0.044 |
| 6.62 | 0.008 | 0.024 | 0.028 | 0.035 | 0.036 | 0.043 |
| 6.88 | 0.021 | 0.030 | 0.029 | 0.037 | 0.034 | 0.043 |
| 7.12 | 0.025 | 0.033 | 0.032 | 0.038 | 0.034 | 0.044 |
| 7.38 | 0.039 | 0.032 | 0.034 | 0.038 | 0.037 | 0.048 |
| 7.62 | 0.022 | 0.028 | 0.032 | 0.043 | 0.045 | 0.056 |
| 7.88 | 0.001 | 0.036 | 0.039 | 0.061 | 0.059 | 0.061 |
| 8.12 | 0.014 | 0.063 | 0.062 | 0.083 | 0.068 | 0.062 |
| 8.38 | 0.080 | 0.094 | 0.087 | 0.090 | 0.070 | 0.063 |
| 8.62 | 0.148 | 0.103 | 0.092 | 0.080 | 0.067 | 0.062 |
| 8.88 | 0.134 | 0.076 | 0.074 | 0.067 | 0.064 | 0.063 |
| 9.12 | 0.030 | 0.053 | 0.062 | 0.072 | 0.072 | 0.072 |
| 9.38 | 0.013 | 0.071 | 0.081 | 0.087 | 0.083 | 0.079 |
| 9.62 | 0.077 | 0.101 | 0.103 | 0.093 | 0.084 | 0.079 |
| 9.88 | 0.111 | 0.107 | 0.101 | 0.085 | 0.080 | 0.076 |
| 10.12 | 0.150 | 0.085 | 0.088 | 0.077 | 0.078 | 0.073 |
| 10.38 | 0.066 | 0.070 | 0.078 | 0.075 | 0.079 | 0.071 |
| 10.62 | 0.077 | 0.071 | 0.075 | 0.075 | 0.079 | 0.066 |
| 10.88 | 0.095 | 0.082 | 0.078 | 0.070 | 0.069 | 0.056 |
| 11.12 | 0.111 | 0.072 | 0.060 | 0.049 | 0.046 | 0.043 |
| 11.38 | 0.059 | 0.035 | 0.028 | 0.024 | 0.025 | 0.029 |
| 11.62 | 0.013 | 0.011 | 0.011 | 0.012 | 0.013 | 0.017 |
| 11.88 | 0.001 | 0.005 | 0.006 | 0.007 | 0.008 | 0.010 |
| 12.12 | 0.000 | 0.003 | 0.004 | 0.005 | 0.006 | 0.007 |
| 12.38 | 0.000 | 0.002 | 0.003 | 0.004 | 0.004 | 0.005 |
| 12.62 | 0.000 | 0.002 | 0.002 | 0.003 | 0.003 | 0.004 |
| 12.88 | 0.000 | 0.001 | 0.002 | 0.002 | 0.003 | 0.003 |
| 13.12 | 0.000 | 0.001 | 0.002 | 0.002 | 0.002 | 0.003 |

The spectrum of Pd in 1/THz, smoothed by a Gaussian of σ = 0.15 THz, up to 13.1 THz and without the empty rows:

| THz | Harmonic | 300 K | 450 K | 600 K | 725 K | 875 K |
| --- | --- | --- | --- | --- | --- | --- |
| 0.12 | 0.021 | 0.028 | 0.027 | 0.022 | 0.035 | 0.050 |
| 0.38 | 0.046 | 0.080 | 0.090 | 0.078 | 0.085 | 0.102 |
| 0.62 | 0.143 | 0.137 | 0.164 | 0.138 | 0.139 | 0.139 |
| 0.88 | 0.158 | 0.151 | 0.165 | 0.141 | 0.148 | 0.140 |
| 1.12 | 0.147 | 0.132 | 0.125 | 0.118 | 0.128 | 0.136 |
| 1.38 | 0.097 | 0.127 | 0.119 | 0.122 | 0.127 | 0.152 |
| 1.62 | 0.130 | 0.148 | 0.141 | 0.145 | 0.149 | 0.180 |
| 1.88 | 0.171 | 0.167 | 0.171 | 0.175 | 0.177 | 0.202 |
| 2.12 | 0.189 | 0.184 | 0.200 | 0.205 | 0.195 | 0.206 |
| 2.38 | 0.194 | 0.191 | 0.204 | 0.215 | 0.206 | 0.209 |
| 2.62 | 0.211 | 0.196 | 0.202 | 0.231 | 0.228 | 0.217 |
| 2.88 | 0.243 | 0.226 | 0.230 | 0.248 | 0.243 | 0.217 |
| 3.12 | 0.264 | 0.234 | 0.231 | 0.225 | 0.227 | 0.201 |
| 3.38 | 0.202 | 0.209 | 0.206 | 0.188 | 0.195 | 0.166 |
| 3.62 | 0.217 | 0.167 | 0.173 | 0.148 | 0.149 | 0.123 |
| 3.88 | 0.095 | 0.105 | 0.112 | 0.095 | 0.095 | 0.087 |
| 4.12 | 0.036 | 0.058 | 0.062 | 0.058 | 0.060 | 0.059 |
| 4.38 | 0.029 | 0.036 | 0.038 | 0.037 | 0.040 | 0.040 |
| 4.62 | 0.024 | 0.022 | 0.025 | 0.025 | 0.029 | 0.030 |
| 4.88 | 0.006 | 0.017 | 0.019 | 0.020 | 0.023 | 0.026 |
| 5.12 | 0.019 | 0.018 | 0.018 | 0.019 | 0.021 | 0.025 |
| 5.38 | 0.017 | 0.018 | 0.018 | 0.019 | 0.024 | 0.028 |
| 5.62 | 0.009 | 0.020 | 0.024 | 0.024 | 0.032 | 0.039 |
| 5.88 | 0.026 | 0.026 | 0.031 | 0.037 | 0.047 | 0.063 |
| 6.12 | 0.025 | 0.027 | 0.036 | 0.056 | 0.076 | 0.093 |
| 6.38 | 0.007 | 0.037 | 0.065 | 0.095 | 0.118 | 0.119 |
| 6.62 | 0.013 | 0.103 | 0.112 | 0.133 | 0.130 | 0.120 |
| 6.88 | 0.166 | 0.159 | 0.115 | 0.127 | 0.099 | 0.095 |
| 7.12 | 0.185 | 0.146 | 0.099 | 0.099 | 0.070 | 0.067 |
| 7.38 | 0.202 | 0.110 | 0.083 | 0.069 | 0.053 | 0.048 |
| 7.62 | 0.113 | 0.061 | 0.047 | 0.041 | 0.038 | 0.038 |
| 7.88 | 0.005 | 0.022 | 0.022 | 0.027 | 0.028 | 0.033 |
| 8.12 | 0.000 | 0.011 | 0.014 | 0.023 | 0.023 | 0.031 |
| 8.38 | 0.002 | 0.012 | 0.015 | 0.022 | 0.023 | 0.034 |
| 8.62 | 0.009 | 0.013 | 0.016 | 0.025 | 0.027 | 0.041 |
| 8.88 | 0.010 | 0.013 | 0.018 | 0.036 | 0.040 | 0.052 |
| 9.12 | 0.002 | 0.020 | 0.031 | 0.064 | 0.066 | 0.067 |
| 9.38 | 0.004 | 0.053 | 0.071 | 0.100 | 0.092 | 0.073 |
| 9.62 | 0.035 | 0.134 | 0.129 | 0.117 | 0.096 | 0.064 |
| 9.88 | 0.162 | 0.178 | 0.136 | 0.089 | 0.070 | 0.044 |
| 10.12 | 0.251 | 0.107 | 0.082 | 0.044 | 0.038 | 0.027 |
| 10.38 | 0.071 | 0.032 | 0.035 | 0.021 | 0.021 | 0.019 |
| 10.62 | 0.010 | 0.013 | 0.017 | 0.014 | 0.015 | 0.014 |
| 10.88 | 0.007 | 0.010 | 0.012 | 0.010 | 0.011 | 0.010 |
| 11.12 | 0.009 | 0.008 | 0.008 | 0.007 | 0.008 | 0.007 |
| 11.38 | 0.004 | 0.004 | 0.004 | 0.005 | 0.005 | 0.006 |
| 11.62 | 0.001 | 0.002 | 0.003 | 0.004 | 0.004 | 0.004 |
| 11.88 | 0.000 | 0.002 | 0.002 | 0.003 | 0.003 | 0.004 |
| 12.12 | 0.000 | 0.001 | 0.002 | 0.002 | 0.003 | 0.003 |
| 12.38 | 0.000 | 0.001 | 0.002 | 0.002 | 0.002 | 0.003 |
| 12.62 | 0.000 | 0.001 | 0.001 | 0.002 | 0.002 | 0.002 |
| 12.88 | 0.000 | 0.001 | 0.001 | 0.002 | 0.002 | 0.002 |
| 13.12 | 0.000 | 0.001 | 0.001 | 0.002 | 0.002 | 0.002 |

The spectrum of Sn in 1/THz, smoothed by a Gaussian of σ = 0.15 THz, up to 13.1 THz and without the empty rows:

| THz | Harmonic | 300 K | 450 K | 600 K | 725 K | 875 K |
| --- | --- | --- | --- | --- | --- | --- |
| 0.12 | 0.023 | 0.029 | 0.028 | 0.025 | 0.037 | 0.054 |
| 0.38 | 0.047 | 0.087 | 0.099 | 0.092 | 0.098 | 0.120 |
| 0.62 | 0.156 | 0.172 | 0.206 | 0.186 | 0.189 | 0.185 |
| 0.88 | 0.226 | 0.239 | 0.263 | 0.236 | 0.250 | 0.221 |
| 1.12 | 0.263 | 0.264 | 0.259 | 0.236 | 0.259 | 0.227 |
| 1.38 | 0.230 | 0.254 | 0.235 | 0.222 | 0.236 | 0.216 |
| 1.62 | 0.228 | 0.231 | 0.203 | 0.199 | 0.195 | 0.198 |
| 1.88 | 0.221 | 0.192 | 0.175 | 0.174 | 0.165 | 0.170 |
| 2.12 | 0.165 | 0.155 | 0.160 | 0.162 | 0.148 | 0.145 |
| 2.38 | 0.139 | 0.133 | 0.147 | 0.145 | 0.134 | 0.133 |
| 2.62 | 0.131 | 0.118 | 0.125 | 0.128 | 0.122 | 0.127 |
| 2.88 | 0.108 | 0.123 | 0.120 | 0.124 | 0.118 | 0.124 |
| 3.12 | 0.128 | 0.132 | 0.125 | 0.126 | 0.125 | 0.126 |
| 3.38 | 0.133 | 0.127 | 0.123 | 0.126 | 0.127 | 0.127 |
| 3.62 | 0.140 | 0.115 | 0.115 | 0.119 | 0.113 | 0.121 |
| 3.88 | 0.091 | 0.099 | 0.098 | 0.106 | 0.095 | 0.104 |
| 4.12 | 0.072 | 0.083 | 0.081 | 0.087 | 0.082 | 0.080 |
| 4.38 | 0.068 | 0.066 | 0.065 | 0.064 | 0.066 | 0.061 |
| 4.62 | 0.050 | 0.044 | 0.047 | 0.047 | 0.047 | 0.047 |
| 4.88 | 0.012 | 0.032 | 0.036 | 0.038 | 0.037 | 0.040 |
| 5.12 | 0.041 | 0.037 | 0.036 | 0.037 | 0.037 | 0.038 |
| 5.38 | 0.043 | 0.041 | 0.039 | 0.041 | 0.044 | 0.042 |
| 5.62 | 0.020 | 0.051 | 0.052 | 0.052 | 0.056 | 0.051 |
| 5.88 | 0.075 | 0.067 | 0.064 | 0.062 | 0.063 | 0.062 |
| 6.12 | 0.093 | 0.055 | 0.052 | 0.058 | 0.064 | 0.068 |
| 6.38 | 0.027 | 0.032 | 0.042 | 0.057 | 0.065 | 0.067 |
| 6.62 | 0.008 | 0.041 | 0.048 | 0.058 | 0.057 | 0.056 |
| 6.88 | 0.052 | 0.052 | 0.040 | 0.045 | 0.036 | 0.037 |
| 7.12 | 0.055 | 0.038 | 0.025 | 0.027 | 0.022 | 0.025 |
| 7.38 | 0.028 | 0.021 | 0.018 | 0.018 | 0.016 | 0.019 |
| 7.62 | 0.014 | 0.014 | 0.013 | 0.014 | 0.014 | 0.018 |
| 7.88 | 0.001 | 0.014 | 0.013 | 0.014 | 0.015 | 0.019 |
| 8.12 | 0.007 | 0.019 | 0.016 | 0.016 | 0.017 | 0.020 |
| 8.38 | 0.034 | 0.020 | 0.019 | 0.019 | 0.019 | 0.022 |
| 8.62 | 0.035 | 0.018 | 0.021 | 0.023 | 0.022 | 0.026 |
| 8.88 | 0.010 | 0.018 | 0.023 | 0.030 | 0.029 | 0.033 |
| 9.12 | 0.001 | 0.030 | 0.032 | 0.044 | 0.043 | 0.044 |
| 9.38 | 0.014 | 0.058 | 0.056 | 0.058 | 0.054 | 0.056 |
| 9.62 | 0.083 | 0.066 | 0.064 | 0.060 | 0.057 | 0.064 |
| 9.88 | 0.063 | 0.054 | 0.061 | 0.067 | 0.067 | 0.074 |
| 10.12 | 0.073 | 0.059 | 0.075 | 0.082 | 0.085 | 0.082 |
| 10.38 | 0.053 | 0.082 | 0.090 | 0.096 | 0.098 | 0.087 |
| 10.62 | 0.112 | 0.098 | 0.098 | 0.104 | 0.103 | 0.086 |
| 10.88 | 0.138 | 0.117 | 0.107 | 0.099 | 0.091 | 0.074 |
| 11.12 | 0.162 | 0.103 | 0.083 | 0.069 | 0.062 | 0.058 |
| 11.38 | 0.088 | 0.049 | 0.037 | 0.034 | 0.033 | 0.039 |
| 11.62 | 0.020 | 0.014 | 0.014 | 0.015 | 0.017 | 0.022 |
| 11.88 | 0.002 | 0.006 | 0.007 | 0.009 | 0.010 | 0.012 |
| 12.12 | 0.000 | 0.004 | 0.005 | 0.006 | 0.007 | 0.008 |
| 12.38 | 0.000 | 0.002 | 0.003 | 0.004 | 0.005 | 0.006 |
| 12.62 | 0.000 | 0.002 | 0.003 | 0.003 | 0.004 | 0.005 |
| 12.88 | 0.000 | 0.001 | 0.002 | 0.003 | 0.003 | 0.004 |
| 13.12 | 0.000 | 0.001 | 0.002 | 0.002 | 0.003 | 0.003 |

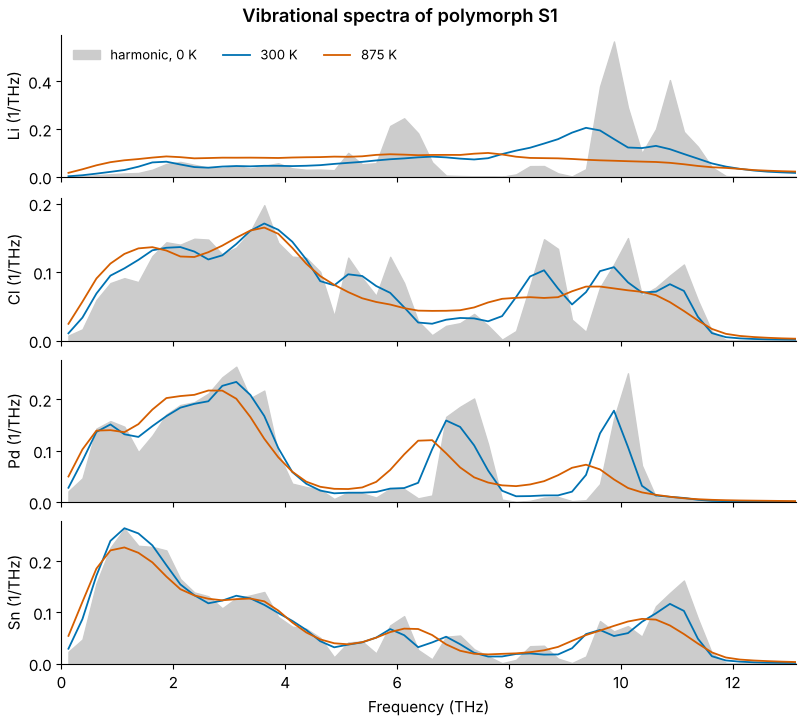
Each element's vibrational spectrum in polymorph S1, from its velocities at 300 and 875 K, over the harmonic spectrum of the same box at 0 K (grey). Each curve has an area of 1.

Each element's mean frequency is the first moment of its spectrum before smoothing, from 0.2 THz to a quarter above the highest harmonic mode. Broad tails count in it, so it can rise while the peaks fall. The table has it in THz, with the error from the scatter between parts of the run, and its change from the harmonic one.

| Element | Harmonic | 300 K | 450 K | 600 K | 725 K | 875 K |
| --- | --- | --- | --- | --- | --- | --- |
| Li | 8.11 | 7.76 ± 0.03 (−4.4%) | 7.45 ± 0.07 (−8.1%) | 7.06 ± 0.02 (−12.9%) | 6.86 ± 0.05 (−15.4%) | 6.35 ± 0.06 (−21.7%) |
| Cl | 5.36 | 5.22 ± 0.05 (−2.7%) | 5.18 ± 0.04 (−3.4%) | 5.18 ± 0.07 (−3.5%) | 5.06 ± 0.05 (−5.6%) | 4.99 ± 0.02 (−6.9%) |
| Pd | 4.40 | 4.37 ± 0.05 (−0.7%) | 4.22 ± 0.08 (−3.9%) | 4.27 ± 0.02 (−2.9%) | 4.16 ± 0.03 (−5.4%) | 4.04 ± 0.02 (−8.1%) |
| Sn | 4.46 | 4.29 ± 0.05 (−3.8%) | 4.25 ± 0.03 (−4.7%) | 4.37 ± 0.07 (−1.9%) | 4.33 ± 0.03 (−2.9%) | 4.35 ± 0.07 (−2.4%) |

Further known sources of error: the dynamics' short sampling or drift.

## NMR shieldings of LiSn2Pd2Cl9, polymorph S1

A magnetic field drives currents in the electrons, whose own field at a nucleus is −σB. The shielding tensor σ has principal values σ₁₁ ≤ σ₂₂ ≤ σ₃₃. Their mean is the isotropic shielding, which places a line under fast spinning. The span σ₃₃ − σ₁₁ and the skew, 3(mean − σ₂₂)/span, give the shape of a powder's line at rest. A spectrum shows shifts and not shieldings, δ = σ(reference) − σ, so each reference here is calculated too.

VASP finds the currents by linear response with gauge-including projectors (GIPAW), at a cutoff of 600 eV and with scalar relativity. It has that response neither for hybrids nor with the kinetic-energy density, so the functional is r²SCAN-L, the form of r²SCAN that takes the density's Laplacian in its place, on the structures as r²SCAN+rVV10 relaxed them. Its gaps are too narrow, which tends to stretch the differences between sites. The k-meshes are moved off Γ, which makes them converge faster, and each crystal is run on two. Their difference is the error bar, which leaves out the functional's error, vibrations and spin–orbit coupling. That last omission matters at and beside Sn.

VASP lists each atom's tensor without and with the field of the sample's own magnetisation. The first is used here, and that field is added for a sphere from the valence electrons' susceptibility, since spherical cores add nothing to another nucleus's isotropic shielding. VASP has two approximations to that susceptibility, and this is the one called vGv, whereas its own second column takes pGv. The tensors are then averaged over the crystal's symmetry, of which VASP may use only a part.

Polymorph S1 has the space group P1 and 14 atoms in its cell. Taken as metals: SnPd3.

For reference, SnCl4, Li2SnCl6, PdCl2 and SnPd3 are relaxed in the same way and put through the same calculation. They made up the lowest mixture of competing phases at 0 K in the learned potential of the structure search. DFT may favour another mixture, so a sample that split could hold other phases, with other spectra.

### LiSn2Pd2Cl9, polymorph S1

Within 0.02 Å its space group is P1, and its cell of 14 atoms has these vectors in Å, which fix x, y and z: a₁ = (6.2991, 0.0000, 0.0000); a₂ = (1.9150, 6.3251, 0.0000); a₃ = (3.0204, 0.9604, 9.2431). Each atom's number in VASP's tables for this cell (a supercell has its own), its site and its fractional coordinates are:

```
  1 Li1   0.24155 0.30367 0.75130
  2 Cl1   0.88930 0.19128 0.82647
  3 Cl2   0.60420 0.32391 0.56696
  4 Cl3   0.58521 0.86765 0.40919
  5 Cl4   0.03914 0.69197 0.69622
  6 Cl5   0.65109 0.63417 0.09280
  7 Cl6   0.17763 0.39231 0.37894
  8 Cl7   0.25830 0.39969 0.97281
  9 Cl8   0.11117 0.97760 0.20387
 10 Cl9   0.44446 0.88981 0.80200
 11 Pd1   0.85865 0.81833 0.15841
 12 Pd2   0.90113 0.31435 0.14123
 13 Sn1   0.07738 0.81991 0.89621
 14 Sn2   0.57269 0.24233 0.34818
```

| Site | Atoms in the cell | Neighbours (within 1.2 times either atom's nearest, as they are or scaled by covalent radii, with no atom but hydrogen between; a cation among anions lists only those) |
| --- | --- | --- |
| Li1 | 1 | 5 Cl at 2.40–2.69 Å |
| Cl1 | 1 | 1 Li at 2.40 Å; 1 Sn at 2.47 Å |
| Cl2 | 1 | 1 Sn at 2.38 Å; 1 Li at 2.45 Å |
| Cl3 | 1 | 1 Sn at 2.42 Å; 1 Pd at 2.54 Å |
| Cl4 | 1 | 1 Sn at 2.37 Å; 1 Li at 2.55 Å |
| Cl5 | 1 | 2 Pd at 2.31 Å |
| Cl6 | 1 | 1 Sn at 2.34 Å |
| Cl7 | 1 | 1 Li at 2.40 Å; 1 Pd at 2.49 Å; 1 Sn at 2.74 Å |
| Cl8 | 1 | 2 Pd at 2.32–2.33 Å |
| Cl9 | 1 | 1 Sn at 2.36 Å; 1 Li at 2.69 Å |
| Pd1 | 1 | 3 Cl at 2.31–2.54 Å |
| Pd2 | 1 | 3 Cl at 2.31–2.49 Å |
| Sn1 | 1 | 4 Cl at 2.36–2.74 Å |
| Sn2 | 1 | 3 Cl at 2.34–2.42 Å |

The main mesh makes the crystal repeat after at least 26.4 Å, with 60 k-points. On it r²SCAN-L's least direct gap is 1.35 eV. VASP's susceptibility, in 10⁻⁶ cm³ per mole of cells, and its tensors, in ppm, are:

```
Approximate magnetic susceptibility, vGv (10^-6 cm^3/mole)
     1       -208.420367          3.289830         -5.637474
     2          3.299287       -223.617365          1.189506
     3         -7.689752          1.151879       -209.249576

CSA tensor (J. Mason, Solid State Nucl. Magn. Reson. 2, 285 (1993))
  for chemical shielding  (including the isotropic core contribution)
  BDIR labels direction of applied magnetic field (i.e. B0)
  For BDIR==1, B0 along x-axis, etc.
  Induced field listed along cartesian directions for each BDIR
 ------------------------------------------------------------------------------------------
                 EXCLUDING G=0 CONTRIBUTION              INCLUDING G=0 CONTRIBUTION
 ------------------------------------------------------------------------------------------
  ion  BDIR            X           Y           Z                X           Y           Z
          (   iso_shield        span        skew ) (   iso_shield        span        skew )
 ------------------------------------------------------------------------------------------
    1     1      79.5760      1.3872     -3.1810          89.5217      1.2790     -3.0251
          2       2.0578     79.7188      1.0266           1.9497     90.1306      0.9926
          3      -3.0735      0.8536     82.6336          -2.8454      0.8164     92.5613
          (      80.6428      8.1393     -0.0912 ) (      90.7379      7.6178     -0.1565 )
    2     1     352.0274    -74.9966     81.5901         361.9731    -75.1048     81.7460
          2     -54.0409    768.6538   -180.8194         -54.1490    779.0656   -180.8534
          3      63.2877   -131.4820    529.9914          63.5158   -131.5192    539.9191
          (     550.2242    535.7743      0.4895 ) (     560.3193    536.3412      0.4891 )
    3     1     565.3331     13.3346    133.4940         575.2788     13.2265    133.6499
          2      10.7937    582.1729     76.4530          10.6855    592.5847     76.4190
          3     101.8207     71.2448    836.5174         102.0488     71.2076    846.4451
          (     661.3411    380.3700      0.7262 ) (     671.4362    380.6077      0.7230 )
    4     1     655.5771     86.8176     96.1906         665.5227     86.7094     96.3465
          2      85.5447    903.0570    -91.2249          85.4366    913.4687    -91.2589
          3     -27.4570    -49.0441    703.2187         -27.2289    -49.0813    713.1465
          (     753.9509    345.7741      0.2970 ) (     764.0460    346.1799      0.2967 )
    5     1     484.7925      7.6789    192.6944         494.7381      7.5708    192.8504
          2      15.4398    632.3143    137.3081          15.3317    642.7261    137.2741
          3     174.4142     94.9225    783.2404         174.6422     94.8853    793.1681
          (     633.4491    523.5886      0.2135 ) (     643.5441    523.8789      0.2114 )
    6     1    1209.1744      5.0025     68.8380        1219.1201      4.8943     68.9939
          2     -68.7701   1311.1760    -99.0168         -68.8783   1321.5878    -99.0508
          3     137.4856    -55.5653   1071.4427         137.7136    -55.6025   1081.3704
          (    1197.2644    355.5249     -0.2196 ) (    1207.3594    356.1372     -0.2189 )
    7     1     840.4498    -87.1974    -21.2694         850.3955    -87.3055    -21.1135
          2     -97.6243    594.0740     77.6566         -97.7325    604.4858     77.6226
          3     -15.5529     62.1728    557.0679         -15.3248     62.1357    566.9957
          (     663.8639    379.0048      0.3639 ) (     673.9590    378.9061      0.3635 )
    8     1     518.5632    -45.4024     87.3159         528.5089    -45.5106     87.4718
          2     -74.0237    798.3889     14.9039         -74.1319    808.8007     14.8699
          3     -66.2981    -63.7862    580.6315         -66.0700    -63.8234    590.5592
          (     632.5279    307.5627      0.5307 ) (     642.6229    308.1136      0.5312 )
    9     1    1072.7410    -51.2354    233.9575        1082.6867    -51.3435    234.1134
          2      23.9998   1276.8076     26.2605          23.8916   1287.2194     26.2265
          3     172.6109    158.3828   1246.7891         172.8389    158.3456   1256.7169
          (    1198.7793    490.1904     -0.3239 ) (    1208.8743    490.5293     -0.3258 )
   10     1     809.2784      3.8266   -151.5018         819.2240      3.7184   -151.3459
          2      24.2431    573.9414    -63.7045          24.1349    584.3532    -63.7385
          3    -167.0948    -65.9094    555.0003        -166.8668    -65.9466    564.9281
          (     646.0734    436.6703      0.3695 ) (     656.1684    436.3770      0.3674 )
   11     1     107.5755   1828.5101   -246.9045         117.5212   1828.4020   -246.7486
          2    1882.3755  -2188.4689    996.1042        1882.2673  -2178.0571    996.0702
          3     180.6879    844.3461  -1003.6221         180.9159    844.3089   -993.6943
          (   -1028.1718   4722.1369     -0.1359 ) (   -1018.0768   4721.7407     -0.1358 )
   12     1   -1065.3788  -1652.8316  -1305.3731       -1055.4331  -1652.9397  -1305.2171
          2   -1655.5235    680.2165  -1400.6621       -1655.6317    690.6283  -1400.6961
          3   -1134.7113  -1552.6396  -2594.1961       -1134.4833  -1552.6768  -2584.2684
          (    -993.1195   5986.3772     -0.2090 ) (    -983.0244   5986.7157     -0.2089 )
   13     1    2717.9456    161.8518   -157.3406        2727.8913    161.7436   -157.1847
          2     151.2141   2223.4780    106.8544         151.1059   2233.8898    106.8204
          3    -169.9056    118.0153   3115.2778        -169.6776    117.9781   3125.2055
          (    2685.5671   1024.2347     -0.1203 ) (    2695.6622   1023.6035     -0.1202 )
   14     1    2665.5877    -46.1802   -354.2072        2675.5333    -46.2883   -354.0512
          2     -20.9086   2289.1581    -65.5789         -21.0168   2299.5699    -65.6129
          3    -324.2782   -111.6068   2746.4090        -324.0502   -111.6440   2756.3368
          (    2567.0516    817.0816      0.5480 ) (    2577.1467    816.5862      0.5475 )
```

The susceptibility's mean is -213.8. For a cell of 368.3 Å³ that is -0.964×10⁻⁶ by volume, so the sample's own field adds −(8π/3) × (-0.964) = 8.07 ppm. Atom 1's tensor without that term has the diagonal 79.58, 79.72, 82.63, whose mean is 80.64. With the term, and averaged over like atoms, Li1 has 88.72 ppm. Like atoms differ by at most 0.00 ppm before they are averaged.

| Site | σ₁₁ | σ₂₂ | σ₃₃ | Isotropic |
| --- | --- | --- | --- | --- |
| Li1 | 84.7 | 89.1 | 92.3 | 88.7 |
| Cl1 | 333.8 | 470.9 | 870.3 | 558.3 |
| Cl2 | 524.9 | 577.7 | 905.6 | 669.4 |
| Cl3 | 606.0 | 727.8 | 952.3 | 762.0 |
| Cl4 | 397.9 | 604.7 | 921.9 | 641.5 |
| Cl5 | 1014.2 | 1231.3 | 1370.5 | 1205.3 |
| Cl6 | 505.5 | 626.1 | 884.3 | 671.9 |
| Cl7 | 513.8 | 586.0 | 822.0 | 640.6 |
| Cl8 | 934.9 | 1260.2 | 1425.5 | 1206.9 |
| Cl9 | 462.7 | 600.8 | 899.0 | 654.1 |
| Pd1 | -3487.8 | -806.4 | 1233.9 | -1020.1 |
| Pd2 | -4186.8 | -568.4 | 1800.0 | -985.0 |
| Sn1 | 2161.4 | 2734.6 | 3184.9 | 2693.6 |
| Sn2 | 2241.4 | 2426.1 | 3057.9 | 2575.1 |

The coarser mesh makes the crystal repeat after at least 18.9 Å, with 18 k-points. On it r²SCAN-L's least direct gap is 1.37 eV. VASP's susceptibility, in 10⁻⁶ cm³ per mole of cells, and its tensors, in ppm, are:

```
Approximate magnetic susceptibility, vGv (10^-6 cm^3/mole)
     1       -212.047281          4.109717         -6.591393
     2          2.430981       -224.365432          1.440210
     3        -11.224800          0.313982       -210.025403

CSA tensor (J. Mason, Solid State Nucl. Magn. Reson. 2, 285 (1993))
  for chemical shielding  (including the isotropic core contribution)
  BDIR labels direction of applied magnetic field (i.e. B0)
  For BDIR==1, B0 along x-axis, etc.
  Induced field listed along cartesian directions for each BDIR
 ------------------------------------------------------------------------------------------
                 EXCLUDING G=0 CONTRIBUTION              INCLUDING G=0 CONTRIBUTION
 ------------------------------------------------------------------------------------------
  ion  BDIR            X           Y           Z                X           Y           Z
          (   iso_shield        span        skew ) (   iso_shield        span        skew )
 ------------------------------------------------------------------------------------------
    1     1      79.5779      1.3859     -3.1772          89.6652      1.2469     -2.9871
          2       2.0667     79.6984      1.0231           2.0011     90.1541      0.9686
          3      -3.0743      0.8531     82.6403          -2.7244      0.8394     92.6255
          (      80.6389      8.1475     -0.0881 ) (      90.8149      7.4870     -0.1564 )
    2     1     353.7570    -74.6498     80.7931         363.8442    -74.7889     80.9832
          2     -56.0883    767.8554   -182.3771         -56.1540    778.3110   -182.4315
          3      62.6784   -132.7168    527.0515          63.0283   -132.7305    537.0367
          (     549.5546    534.2108      0.5083 ) (     559.7307    534.7526      0.5078 )
    3     1     559.3010     14.7908    134.9631         569.3883     14.6518    135.1532
          2      15.3732    583.7479     75.2556          15.3075    594.2036     75.2012
          3     101.4436     69.5861    835.4035         101.7935     69.5724    845.3887
          (     659.4841    382.7874      0.7110 ) (     669.6602    383.0711      0.7079 )
    4     1     652.5448     85.0395     94.2662         662.6321     84.9005     94.4563
          2      85.6030    898.7057    -90.5138          85.5373    909.1614    -90.5682
          3     -28.3083    -49.8807    699.3246         -27.9584    -49.8944    709.3098
          (     750.1917    343.1726      0.3099 ) (     760.3678    343.5752      0.3089 )
    5     1     482.8971      9.4678    193.1733         492.9844      9.3287    193.3634
          2      14.8316    630.3046    136.7691          14.7660    640.7603    136.7147
          3     174.8549     93.8986    783.1355         175.2048     93.8849    793.1207
          (     632.1124    524.5285      0.2157 ) (     642.2885    524.8781      0.2136 )
    6     1    1209.9135      3.9503     69.6368        1220.0008      3.8112     69.8269
          2     -69.4203   1310.4343    -99.8696         -69.4860   1320.8900    -99.9241
          3     134.1136    -53.6509   1072.4821         134.4635    -53.6646   1082.4673
          (    1197.6100    352.9694     -0.2115 ) (    1207.7860    353.6508     -0.2113 )
    7     1     838.4844    -87.6486    -20.2447         848.5717    -87.7876    -20.0545
          2     -96.8941    593.8716     77.9296         -96.9597    604.3273     77.8751
          3     -14.9878     61.7477    555.7389         -14.6379     61.7340    565.7241
          (     662.6983    377.8787      0.3601 ) (     672.8743    377.8545      0.3595 )
    8     1     517.5894    -44.2435     85.4324         527.6767    -44.3826     85.6225
          2     -75.7045    797.2704     17.9161         -75.7702    807.7260     17.8617
          3     -65.8731    -60.9261    575.3410         -65.5232    -60.9398    585.3262
          (     630.0669    306.9628      0.5529 ) (     640.2430    307.4349      0.5536 )
    9     1    1074.1800    -50.8250    235.1782        1084.2672    -50.9641    235.3683
          2      24.0845   1276.9624     27.9932          24.0189   1287.4181     27.9387
          3     169.0778    158.3993   1250.6986         169.4277    158.3855   1260.6838
          (    1200.6136    489.6502     -0.3118 ) (    1210.7897    490.0719     -0.3136 )
   10     1     805.2964      3.5986   -153.6553         815.3836      3.4596   -153.4652
          2      22.6502    565.1697    -63.3942          22.5846    575.6254    -63.4486
          3    -167.8515    -63.2508    551.4262        -167.5015    -63.2646    561.4114
          (     640.6308    438.1111      0.3891 ) (     650.8068    437.7628      0.3872 )
   11     1     108.6105   1826.1159   -257.5283         118.6977   1825.9769   -257.3382
          2    1879.1979  -2187.6089   1000.7354        1879.1322  -2177.1532   1000.6809
          3     176.9369    844.7549   -998.9069         177.2868    844.7412   -988.9217
          (   -1025.9684   4719.0363     -0.1408 ) (   -1015.7924   4718.7033     -0.1406 )
   12     1   -1066.6216  -1652.6273  -1304.2092       -1056.5343  -1652.7663  -1304.0191
          2   -1658.0224    675.4893  -1397.0152       -1658.0881    685.9450  -1397.0696
          3   -1133.9106  -1551.1183  -2593.3939       -1133.5607  -1551.1320  -2583.4087
          (    -994.8420   5981.4718     -0.2087 ) (    -984.6660   5981.7391     -0.2085 )
   13     1    2717.9185    161.9724   -157.3482        2728.0058    161.8334   -157.1581
          2     150.7074   2221.9595    106.0483         150.6417   2232.4152    105.9939
          3    -170.0624    118.1545   3115.1045        -169.7124    118.1408   3125.0897
          (    2684.9942   1025.2304     -0.1206 ) (    2695.1702   1024.5607     -0.1207 )
   14     1    2666.8352    -47.9071   -354.0190        2676.9225    -48.0461   -353.8289
          2     -21.6602   2291.1790    -66.3238         -21.7259   2301.6347    -66.3782
          3    -324.3755   -112.6536   2746.6889        -324.0256   -112.6673   2756.6740
          (    2568.2344    817.4380      0.5425 ) (    2578.4104    816.8741      0.5418 )
```

The susceptibility's mean is -215.5. For a cell of 368.3 Å³ that is -0.972×10⁻⁶ by volume, so the sample's own field adds −(8π/3) × (-0.972) = 8.14 ppm. Atom 1's tensor without that term has the diagonal 79.58, 79.70, 82.64, whose mean is 80.64. With the term, and averaged over like atoms, Li1 has 88.78 ppm. Like atoms differ by at most 0.00 ppm before they are averaged.

| Site | σ₁₁ | σ₂₂ | σ₃₃ | Isotropic |
| --- | --- | --- | --- | --- |
| Li1 | 84.9 | 89.2 | 92.2 | 88.8 |
| Cl1 | 335.5 | 467.2 | 870.4 | 557.7 |
| Cl2 | 521.2 | 577.3 | 904.4 | 667.6 |
| Cl3 | 604.2 | 723.0 | 947.8 | 758.3 |
| Cl4 | 396.4 | 602.9 | 921.4 | 640.3 |
| Cl5 | 1016.4 | 1230.7 | 1370.2 | 1205.7 |
| Cl6 | 504.5 | 625.6 | 882.4 | 670.8 |
| Cl7 | 512.8 | 581.5 | 820.4 | 638.2 |
| Cl8 | 938.0 | 1260.0 | 1428.2 | 1208.8 |
| Cl9 | 458.2 | 592.3 | 895.8 | 648.8 |
| Pd1 | -3487.7 | -796.7 | 1230.9 | -1017.8 |
| Pd2 | -4185.4 | -571.1 | 1796.4 | -986.7 |
| Sn1 | 2160.3 | 2734.4 | 3184.7 | 2693.1 |
| Sn2 | 2241.7 | 2428.9 | 3058.5 | 2576.4 |

| Site | Atoms | Isotropic shielding (ppm) | Span (ppm) | Skew |
| --- | --- | --- | --- | --- |
| Li1 | 1 | 88.7 ± 0.1 | 7.5 ± 0.2 | -0.17 |
| Cl1 | 1 | 558.3 ± 0.6 | 536.5 ± 1.6 | +0.49 |
| Cl2 | 1 | 669.4 ± 1.8 | 380.7 ± 2.5 | +0.72 |
| Cl3 | 1 | 762.0 ± 3.7 | 346.3 ± 2.6 | +0.30 |
| Cl4 | 1 | 641.5 ± 1.3 | 524.0 ± 1.0 | +0.21 |
| Cl5 | 1 | 1205.3 ± 0.4 | 356.3 ± 2.5 | -0.22 |
| Cl6 | 1 | 671.9 ± 1.1 | 378.8 ± 1.0 | +0.36 |
| Cl7 | 1 | 640.6 ± 2.4 | 308.2 ± 0.7 | +0.53 |
| Cl8 | 1 | 1206.9 ± 1.9 | 490.6 ± 0.4 | -0.33 |
| Cl9 | 1 | 654.1 ± 5.4 | 436.3 ± 1.4 | +0.37 |
| Pd1 | 1 | -1020.1 ± 2.3 | 4721.7 ± 3.0 | -0.14 |
| Pd2 | 1 | -985.0 ± 1.7 | 5986.7 ± 5.0 | -0.21 |
| Sn1 | 1 | 2693.6 ± 0.5 | 1023.5 ± 0.9 | -0.12 |
| Sn2 | 1 | 2575.1 ± 1.2 | 816.5 ± 0.3 | +0.55 |

### SnCl4, a competing phase

Within 0.02 Å its space group is C2/c, and its cell of 10 atoms has these vectors in Å, which fix x, y and z: a₁ = (0.0000, -5.2928, 0.0000); a₂ = (-5.9191, 2.6464, 0.0000); a₃ = (-1.2258, 2.6464, -9.3839). Each atom's number in VASP's tables for this cell (a supercell has its own), its site and its fractional coordinates are:

```
  1 Cl1   0.13553 0.56622 0.68866
  2 Cl1   0.86447 0.43378 0.31134
  3 Cl2   0.62205 0.81395 0.44031
  4 Cl2   0.36778 0.68605 0.05969
  5 Cl1   0.88065 0.93378 0.81134
  6 Cl1   0.11935 0.06622 0.18866
  7 Cl2   0.37795 0.18605 0.55969
  8 Cl2   0.63222 0.31395 0.94031
  9 Sn1   0.25682 0.25000 0.75000
 10 Sn1   0.74318 0.75000 0.25000
```

| Site | Atoms in the cell | Neighbours (within 1.2 times either atom's nearest, as they are or scaled by covalent radii, with no atom but hydrogen between; a cation among anions lists only those) |
| --- | --- | --- |
| Cl1 | 4 | 1 Sn at 2.30 Å |
| Cl2 | 4 | 1 Sn at 2.30 Å |
| Sn1 | 2 | 4 Cl at 2.30 Å |

The main mesh makes the crystal repeat after at least 31.5 Å, with 108 k-points. On it r²SCAN-L's least direct gap is 3.50 eV. VASP's susceptibility, in 10⁻⁶ cm³ per mole of cells, and its tensors, in ppm, are:

```
Approximate magnetic susceptibility, vGv (10^-6 cm^3/mole)
     1       -167.188291          0.000000          0.174093
     2          0.000000       -165.654774          0.000000
     3         -0.012667          0.000000       -167.482106

CSA tensor (J. Mason, Solid State Nucl. Magn. Reson. 2, 285 (1993))
  for chemical shielding  (including the isotropic core contribution)
  BDIR labels direction of applied magnetic field (i.e. B0)
  For BDIR==1, B0 along x-axis, etc.
  Induced field listed along cartesian directions for each BDIR
 ------------------------------------------------------------------------------------------
                 EXCLUDING G=0 CONTRIBUTION              INCLUDING G=0 CONTRIBUTION
 ------------------------------------------------------------------------------------------
  ion  BDIR            X           Y           Z                X           Y           Z
          (   iso_shield        span        skew ) (   iso_shield        span        skew )
 ------------------------------------------------------------------------------------------
    1     1     788.2441   -145.1399    -61.3822         798.1059   -145.1399    -61.3956
          2    -145.9124    695.4922     51.7579        -145.9124    705.3077     51.7579
          3     -59.0988     48.7044    613.6564         -59.1027     48.7044    623.5362
          (     699.1309    329.0043      0.9358 ) (     708.9833    329.0113      0.9357 )
    2     1     788.2441   -145.1399    -61.3822         798.1059   -145.1399    -61.3956
          2    -145.9124    695.4922     51.7579        -145.9124    705.3077     51.7579
          3     -59.0988     48.7044    613.6564         -59.1027     48.7044    623.5362
          (     699.1309    329.0043      0.9358 ) (     708.9833    329.0113      0.9357 )
    3     1     617.8209    -46.1054     66.4379         627.6827    -46.1054     66.4245
          2     -48.0301    694.3627   -147.3622         -48.0301    704.1781   -147.3622
          3      66.1995   -149.8398    785.4373          66.1957   -149.8398    795.3171
          (     699.2070    333.1168      0.9299 ) (     709.0593    333.1288      0.9297 )
    4     1     617.8209     46.1054     66.4379         627.6827     46.1054     66.4245
          2      48.0301    694.3627    147.3622          48.0301    704.1781    147.3622
          3      66.1995    149.8398    785.4373          66.1957    149.8398    795.3171
          (     699.2070    333.1168      0.9299 ) (     709.0593    333.1288      0.9297 )
    5     1     788.2441    145.1399    -61.3822         798.1059    145.1399    -61.3956
          2     145.9124    695.4922    -51.7579         145.9124    705.3077    -51.7579
          3     -59.0988    -48.7044    613.6564         -59.1027    -48.7044    623.5362
          (     699.1309    329.0043      0.9358 ) (     708.9833    329.0113      0.9357 )
    6     1     788.2441    145.1399    -61.3822         798.1059    145.1399    -61.3956
          2     145.9124    695.4922    -51.7579         145.9124    705.3077    -51.7579
          3     -59.0988    -48.7044    613.6564         -59.1027    -48.7044    623.5362
          (     699.1309    329.0043      0.9358 ) (     708.9833    329.0113      0.9357 )
    7     1     617.8209    -46.1054     66.4379         627.6827    -46.1054     66.4245
          2     -48.0301    694.3627   -147.3622         -48.0301    704.1781   -147.3622
          3      66.1995   -149.8398    785.4373          66.1957   -149.8398    795.3171
          (     699.2070    333.1168      0.9299 ) (     709.0593    333.1288      0.9297 )
    8     1     617.8209     46.1054     66.4379         627.6827     46.1054     66.4245
          2      48.0301    694.3627    147.3622          48.0301    704.1781    147.3622
          3      66.1995    149.8398    785.4373          66.1957    149.8398    795.3171
          (     699.2070    333.1168      0.9299 ) (     709.0593    333.1288      0.9297 )
    9     1    2698.4668      0.0000      1.2201        2708.3286      0.0000      1.2067
          2       0.0000   2696.2982     -0.0000           0.0000   2706.1136     -0.0000
          3      -0.0283     -0.0000   2697.8889          -0.0322     -0.0000   2707.7688
          (    2697.5513      2.5419      0.0421 ) (    2707.4037      2.5856      0.0064 )
   10     1    2698.4668      0.0000      1.2201        2708.3286      0.0000      1.2067
          2       0.0000   2696.2982     -0.0000           0.0000   2706.1136     -0.0000
          3      -0.0283     -0.0000   2697.8889          -0.0322     -0.0000   2707.7688
          (    2697.5513      2.5419      0.0421 ) (    2707.4037      2.5856      0.0064 )
```

The susceptibility's mean is -166.8. For a cell of 294.0 Å³ that is -0.942×10⁻⁶ by volume, so the sample's own field adds −(8π/3) × (-0.942) = 7.89 ppm. Atom 1's tensor without that term has the diagonal 788.24, 695.49, 613.66, whose mean is 699.13. With the term, and averaged over like atoms, Cl1 has 707.02 ppm. Like atoms differ by at most 0.00 ppm before they are averaged.

| Site | σ₁₁ | σ₂₂ | σ₃₃ | Isotropic |
| --- | --- | --- | --- | --- |
| Cl1 | 593.8 | 604.4 | 922.8 | 707.0 |
| Cl2 | 592.1 | 603.9 | 925.3 | 707.1 |
| Sn1 | 2704.1 | 2705.4 | 2706.8 | 2705.4 |

The coarser mesh makes the crystal repeat after at least 21 Å, with 40 k-points. On it r²SCAN-L's least direct gap is 3.57 eV. VASP's susceptibility, in 10⁻⁶ cm³ per mole of cells, and its tensors, in ppm, are:

```
Approximate magnetic susceptibility, vGv (10^-6 cm^3/mole)
     1       -166.782268          0.000000          0.271591
     2          0.000000       -165.540253          0.000000
     3          0.140696          0.000000       -169.564047

CSA tensor (J. Mason, Solid State Nucl. Magn. Reson. 2, 285 (1993))
  for chemical shielding  (including the isotropic core contribution)
  BDIR labels direction of applied magnetic field (i.e. B0)
  For BDIR==1, B0 along x-axis, etc.
  Induced field listed along cartesian directions for each BDIR
 ------------------------------------------------------------------------------------------
                 EXCLUDING G=0 CONTRIBUTION              INCLUDING G=0 CONTRIBUTION
 ------------------------------------------------------------------------------------------
  ion  BDIR            X           Y           Z                X           Y           Z
          (   iso_shield        span        skew ) (   iso_shield        span        skew )
 ------------------------------------------------------------------------------------------
    1     1     788.9980   -145.0162    -61.3623         798.8100   -145.0162    -61.3807
          2    -145.8791    696.1170     51.7675        -145.8791    705.9071     51.7675
          3     -59.0278     48.6938    613.6891         -59.0393     48.6938    623.7031
          (     699.6014    329.0882      0.9367 ) (     709.4734    329.0438      0.9364 )
    2     1     788.9980   -145.0162    -61.3623         798.8100   -145.0162    -61.3807
          2    -145.8791    696.1170     51.7675        -145.8791    705.9071     51.7675
          3     -59.0278     48.6938    613.6891         -59.0393     48.6938    623.7031
          (     699.6014    329.0882      0.9367 ) (     709.4734    329.0438      0.9364 )
    3     1     618.5027    -45.9185     66.4702         628.3146    -45.9185     66.4517
          2     -48.0032    694.9260   -147.3378         -48.0032    704.7161   -147.3378
          3      66.3539   -149.7935    785.3235          66.3424   -149.7935    795.3375
          (     699.5841    332.9513      0.9275 ) (     709.4561    332.9930      0.9279 )
    4     1     618.5027     45.9185     66.4702         628.3146     45.9185     66.4517
          2      48.0032    694.9260    147.3378          48.0032    704.7161    147.3378
          3      66.3539    149.7935    785.3235          66.3424    149.7935    795.3375
          (     699.5841    332.9513      0.9275 ) (     709.4561    332.9930      0.9279 )
    5     1     788.9980    145.0162    -61.3623         798.8100    145.0162    -61.3807
          2     145.8791    696.1170    -51.7675         145.8791    705.9071    -51.7675
          3     -59.0278    -48.6938    613.6891         -59.0393    -48.6938    623.7031
          (     699.6014    329.0882      0.9367 ) (     709.4734    329.0438      0.9364 )
    6     1     788.9980    145.0162    -61.3623         798.8100    145.0162    -61.3807
          2     145.8791    696.1170    -51.7675         145.8791    705.9071    -51.7675
          3     -59.0278    -48.6938    613.6891         -59.0393    -48.6938    623.7031
          (     699.6014    329.0882      0.9367 ) (     709.4734    329.0438      0.9364 )
    7     1     618.5027    -45.9185     66.4702         628.3146    -45.9185     66.4517
          2     -48.0032    694.9260   -147.3378         -48.0032    704.7161   -147.3378
          3      66.3539   -149.7935    785.3235          66.3424   -149.7935    795.3375
          (     699.5841    332.9513      0.9275 ) (     709.4561    332.9930      0.9279 )
    8     1     618.5027     45.9185     66.4702         628.3146     45.9185     66.4517
          2      48.0032    694.9260    147.3378          48.0032    704.7161    147.3378
          3      66.3539    149.7935    785.3235          66.3424    149.7935    795.3375
          (     699.5841    332.9513      0.9275 ) (     709.4561    332.9930      0.9279 )
    9     1    2698.4019      0.0000      1.3064        2708.2138      0.0000      1.2880
          2       0.0000   2696.1412     -0.0000           0.0000   2705.9313     -0.0000
          3      -0.1204     -0.0000   2697.8362          -0.1319     -0.0000   2707.8502
          (    2697.4597      2.6349     -0.0026 ) (    2707.3318      2.7067     -0.1045 )
   10     1    2698.4019      0.0000      1.3064        2708.2138      0.0000      1.2880
          2       0.0000   2696.1412     -0.0000           0.0000   2705.9313     -0.0000
          3      -0.1204     -0.0000   2697.8362          -0.1319     -0.0000   2707.8502
          (    2697.4597      2.6349     -0.0026 ) (    2707.3318      2.7067     -0.1045 )
```

The susceptibility's mean is -167.3. For a cell of 294.0 Å³ that is -0.945×10⁻⁶ by volume, so the sample's own field adds −(8π/3) × (-0.945) = 7.92 ppm. Atom 1's tensor without that term has the diagonal 789.00, 696.12, 613.69, whose mean is 699.60. With the term, and averaged over like atoms, Cl1 has 707.52 ppm. Like atoms differ by at most 0.00 ppm before they are averaged.

| Site | σ₁₁ | σ₂₂ | σ₃₃ | Isotropic |
| --- | --- | --- | --- | --- |
| Cl1 | 594.3 | 604.8 | 923.4 | 707.5 |
| Cl2 | 592.5 | 604.5 | 925.5 | 707.5 |
| Sn1 | 2704.0 | 2705.5 | 2706.7 | 2705.4 |

| Site | Atoms | Isotropic shielding (ppm) | Span (ppm) | Skew |
| --- | --- | --- | --- | --- |
| Cl1 | 4 | 707.0 ± 0.5 | 329.0 ± 0.1 | +0.94 |
| Cl2 | 4 | 707.1 ± 0.4 | 333.1 ± 0.1 | +0.93 |
| Sn1 | 2 | 2705.4 ± 0.1 | 2.6 ± 0.1 | +0.00 |

### Li2SnCl6, a competing phase

Within 0.02 Å its space group is Pnnm, and its cell of 18 atoms has these vectors in Å, which fix x, y and z: a₁ = (5.8793, 0.0000, 0.0000); a₂ = (0.0000, 6.3002, 0.0000); a₃ = (0.0000, 0.0000, 10.6816). Each atom's number in VASP's tables for this cell (a supercell has its own), its site and its fractional coordinates are:

```
  1 Li1   0.50000 0.50000 0.32111
  2 Li1   0.00000 0.00000 0.17889
  3 Li1   0.00000 0.00000 0.82111
  4 Li1   0.50000 0.50000 0.67889
  5 Cl1   0.76490 0.67016 0.83818
  6 Cl1   0.76490 0.67016 0.16182
  7 Cl2   0.73409 0.68210 0.50000
  8 Cl2   0.23409 0.81790 0.00000
  9 Cl1   0.26490 0.82984 0.33818
 10 Cl1   0.26490 0.82984 0.66182
 11 Cl1   0.23510 0.32984 0.16182
 12 Cl1   0.23510 0.32984 0.83818
 13 Cl2   0.26591 0.31790 0.50000
 14 Cl2   0.76591 0.18210 0.00000
 15 Cl1   0.73510 0.17016 0.66182
 16 Cl1   0.73510 0.17016 0.33818
 17 Sn1   0.50000 0.00000 0.50000
 18 Sn1   0.00000 0.50000 0.00000
```

| Site | Atoms in the cell | Neighbours (within 1.2 times either atom's nearest, as they are or scaled by covalent radii, with no atom but hydrogen between; a cation among anions lists only those) |
| --- | --- | --- |
| Li1 | 4 | 6 Cl at 2.50–2.62 Å |
| Cl1 | 8 | 1 Sn at 2.46 Å; 2 Li at 2.50–2.54 Å |
| Cl2 | 4 | 1 Sn at 2.43 Å; 2 Li at 2.62 Å |
| Sn1 | 2 | 6 Cl at 2.43–2.46 Å |

The main mesh makes the crystal repeat after at least 32 Å, with 108 k-points. On it r²SCAN-L's least direct gap is 3.16 eV. VASP's susceptibility, in 10⁻⁶ cm³ per mole of cells, and its tensors, in ppm, are:

```
Approximate magnetic susceptibility, vGv (10^-6 cm^3/mole)
     1       -224.448923         -0.000000          0.000000
     2         -0.000000       -227.413276          0.000000
     3          0.000000          0.000000       -226.512753

CSA tensor (J. Mason, Solid State Nucl. Magn. Reson. 2, 285 (1993))
  for chemical shielding  (including the isotropic core contribution)
  BDIR labels direction of applied magnetic field (i.e. B0)
  For BDIR==1, B0 along x-axis, etc.
  Induced field listed along cartesian directions for each BDIR
 ------------------------------------------------------------------------------------------
                 EXCLUDING G=0 CONTRIBUTION              INCLUDING G=0 CONTRIBUTION
 ------------------------------------------------------------------------------------------
  ion  BDIR            X           Y           Z                X           Y           Z
          (   iso_shield        span        skew ) (   iso_shield        span        skew )
 ------------------------------------------------------------------------------------------
    1     1      80.2075      0.1528      0.0000          90.2492      0.1528      0.0000
          2      -0.4855     82.8971     -0.0000          -0.4855     93.0380     -0.0000
          3       0.0000     -0.0000     81.6784           0.0000     -0.0000     91.7886
          (      81.5943      2.7101     -0.0931 ) (      91.6919      2.8086     -0.1032 )
    2     1      80.2075     -0.1528      0.0000          90.2492     -0.1528      0.0000
          2       0.4855     82.8971      0.0000           0.4855     93.0380      0.0000
          3       0.0000      0.0000     81.6784           0.0000      0.0000     91.7886
          (      81.5943      2.7101     -0.0931 ) (      91.6919      2.8086     -0.1032 )
    3     1      80.2075     -0.1528      0.0000          90.2492     -0.1528      0.0000
          2       0.4855     82.8971      0.0000           0.4855     93.0380      0.0000
          3       0.0000      0.0000     81.6784           0.0000      0.0000     91.7886
          (      81.5943      2.7101     -0.0931 ) (      91.6919      2.8086     -0.1032 )
    4     1      80.2075      0.1528      0.0000          90.2492      0.1528      0.0000
          2      -0.4855     82.8971     -0.0000          -0.4855     93.0380     -0.0000
          3       0.0000     -0.0000     81.6784           0.0000     -0.0000     91.7886
          (      81.5943      2.7101     -0.0931 ) (      91.6919      2.8086     -0.1032 )
    5     1     557.5267   -135.8525    194.3019         567.5684   -135.8525    194.3019
          2    -144.5600    518.4021   -174.3800        -144.5600    528.5431   -174.3800
          3     200.5549   -162.1192    666.3086         200.5549   -162.1192    676.4187
          (     580.7458    536.2097      0.9348 ) (     590.8434    536.2157      0.9347 )
    6     1     557.5267   -135.8525   -194.3019         567.5684   -135.8525   -194.3019
          2    -144.5600    518.4021    174.3800        -144.5600    528.5431    174.3800
          3    -200.5549    162.1192    666.3086        -200.5549    162.1192    676.4187
          (     580.7458    536.2097      0.9348 ) (     590.8434    536.2157      0.9347 )
    7     1     539.6439   -248.1650      0.0000         549.6856   -248.1650      0.0000
          2    -267.3981    740.3847      0.0000        -267.3981    750.5256      0.0000
          3       0.0000     -0.0000    358.4460           0.0000     -0.0000    368.5562
          (     546.1582    558.2008      0.9823 ) (     556.2558    558.2000      0.9824 )
    8     1     539.6439    248.1650      0.0000         549.6856    248.1650      0.0000
          2     267.3981    740.3847      0.0000         267.3981    750.5256      0.0000
          3       0.0000      0.0000    358.4460           0.0000      0.0000    368.5562
          (     546.1582    558.2008      0.9823 ) (     556.2558    558.2000      0.9824 )
    9     1     557.5267    135.8525    194.3019         567.5684    135.8525    194.3019
          2     144.5600    518.4021    174.3800         144.5600    528.5431    174.3800
          3     200.5549    162.1192    666.3086         200.5549    162.1192    676.4187
          (     580.7458    536.2097      0.9348 ) (     590.8434    536.2157      0.9347 )
   10     1     557.5267    135.8525   -194.3019         567.5684    135.8525   -194.3019
          2     144.5600    518.4021   -174.3800         144.5600    528.5431   -174.3800
          3    -200.5549   -162.1192    666.3086        -200.5549   -162.1192    676.4187
          (     580.7458    536.2097      0.9348 ) (     590.8434    536.2157      0.9347 )
   11     1     557.5267   -135.8525    194.3019         567.5684   -135.8525    194.3019
          2    -144.5600    518.4021   -174.3800        -144.5600    528.5431   -174.3800
          3     200.5549   -162.1192    666.3086         200.5549   -162.1192    676.4187
          (     580.7458    536.2097      0.9348 ) (     590.8434    536.2157      0.9347 )
   12     1     557.5267   -135.8525   -194.3019         567.5684   -135.8525   -194.3019
          2    -144.5600    518.4021    174.3800        -144.5600    528.5431    174.3800
          3    -200.5549    162.1192    666.3086        -200.5549    162.1192    676.4187
          (     580.7458    536.2097      0.9348 ) (     590.8434    536.2157      0.9347 )
   13     1     539.6439   -248.1650      0.0000         549.6856   -248.1650      0.0000
          2    -267.3981    740.3847      0.0000        -267.3981    750.5256      0.0000
          3       0.0000     -0.0000    358.4460           0.0000     -0.0000    368.5562
          (     546.1582    558.2008      0.9823 ) (     556.2558    558.2000      0.9824 )
   14     1     539.6439    248.1650      0.0000         549.6856    248.1650      0.0000
          2     267.3981    740.3847      0.0000         267.3981    750.5256      0.0000
          3       0.0000      0.0000    358.4460           0.0000      0.0000    368.5562
          (     546.1582    558.2008      0.9823 ) (     556.2558    558.2000      0.9824 )
   15     1     557.5267    135.8525    194.3019         567.5684    135.8525    194.3019
          2     144.5600    518.4021    174.3800         144.5600    528.5431    174.3800
          3     200.5549    162.1192    666.3086         200.5549    162.1192    676.4187
          (     580.7458    536.2097      0.9348 ) (     590.8434    536.2157      0.9347 )
   16     1     557.5267    135.8525   -194.3019         567.5684    135.8525   -194.3019
          2     144.5600    518.4021   -174.3800         144.5600    528.5431   -174.3800
          3    -200.5549   -162.1192    666.3086        -200.5549   -162.1192    676.4187
          (     580.7458    536.2097      0.9348 ) (     590.8434    536.2157      0.9347 )
   17     1    3105.9936      9.3309      0.0000        3116.0353      9.3309      0.0000
          2      -8.9826   3133.4959      0.0000          -8.9826   3143.6368      0.0000
          3       0.0000      0.0000   3107.0968           0.0000      0.0000   3117.2070
          (    3115.5288     27.5045      0.9197 ) (    3125.6264     27.6037      0.9150 )
   18     1    3105.9936     -9.3309      0.0000        3116.0353     -9.3309      0.0000
          2       8.9826   3133.4959      0.0000           8.9826   3143.6368      0.0000
          3       0.0000      0.0000   3107.0968           0.0000      0.0000   3117.2070
          (    3115.5288     27.5045      0.9197 ) (    3125.6264     27.6037      0.9150 )
```

The susceptibility's mean is -226.1. For a cell of 395.7 Å³ that is -0.949×10⁻⁶ by volume, so the sample's own field adds −(8π/3) × (-0.949) = 7.95 ppm. Atom 1's tensor without that term has the diagonal 80.21, 82.90, 81.68, whose mean is 81.59. With the term, and averaged over like atoms, Li1 has 89.54 ppm. Like atoms differ by at most 0.00 ppm before they are averaged.

| Site | σ₁₁ | σ₂₂ | σ₃₃ | Isotropic |
| --- | --- | --- | --- | --- |
| Li1 | 88.1 | 89.6 | 90.9 | 89.5 |
| Cl1 | 404.1 | 421.6 | 940.3 | 588.7 |
| Cl2 | 366.4 | 371.3 | 924.6 | 554.1 |
| Sn1 | 3113.9 | 3115.1 | 3141.5 | 3123.5 |

The coarser mesh makes the crystal repeat after at least 23.5 Å, with 48 k-points. On it r²SCAN-L's least direct gap is 3.18 eV. VASP's susceptibility, in 10⁻⁶ cm³ per mole of cells, and its tensors, in ppm, are:

```
Approximate magnetic susceptibility, vGv (10^-6 cm^3/mole)
     1       -223.746264          0.000000          0.000000
     2          0.000000       -226.512170          0.000000
     3          0.000000          0.000000       -225.453898

CSA tensor (J. Mason, Solid State Nucl. Magn. Reson. 2, 285 (1993))
  for chemical shielding  (including the isotropic core contribution)
  BDIR labels direction of applied magnetic field (i.e. B0)
  For BDIR==1, B0 along x-axis, etc.
  Induced field listed along cartesian directions for each BDIR
 ------------------------------------------------------------------------------------------
                 EXCLUDING G=0 CONTRIBUTION              INCLUDING G=0 CONTRIBUTION
 ------------------------------------------------------------------------------------------
  ion  BDIR            X           Y           Z                X           Y           Z
          (   iso_shield        span        skew ) (   iso_shield        span        skew )
 ------------------------------------------------------------------------------------------
    1     1      80.2080      0.1536      0.0000          90.2279      0.1536      0.0000
          2      -0.4851     82.8971     -0.0000          -0.4851     92.9981     -0.0000
          3      -0.0000      0.0000     81.6786          -0.0000      0.0000     91.7412
          (      81.5946      2.7095     -0.0930 ) (      91.6557      2.7900     -0.0918 )
    2     1      80.2080     -0.1536      0.0000          90.2279     -0.1536      0.0000
          2       0.4851     82.8971      0.0000           0.4851     92.9981      0.0000
          3      -0.0000      0.0000     81.6786          -0.0000      0.0000     91.7412
          (      81.5946      2.7095     -0.0930 ) (      91.6557      2.7900     -0.0918 )
    3     1      80.2080     -0.1536      0.0000          90.2279     -0.1536      0.0000
          2       0.4851     82.8971      0.0000           0.4851     92.9981      0.0000
          3      -0.0000      0.0000     81.6786          -0.0000      0.0000     91.7412
          (      81.5946      2.7095     -0.0930 ) (      91.6557      2.7900     -0.0918 )
    4     1      80.2080      0.1536      0.0000          90.2279      0.1536      0.0000
          2      -0.4851     82.8971     -0.0000          -0.4851     92.9981     -0.0000
          3      -0.0000      0.0000     81.6786          -0.0000      0.0000     91.7412
          (      81.5946      2.7095     -0.0930 ) (      91.6557      2.7900     -0.0918 )
    5     1     557.8525   -135.7627    194.3128         567.8724   -135.7627    194.3128
          2    -144.5436    518.6041   -174.3920        -144.5436    528.7051   -174.3920
          3     200.5428   -162.1485    666.6171         200.5428   -162.1485    676.6797
          (     581.0246    536.1663      0.9351 ) (     591.0857    536.1646      0.9351 )
    6     1     557.8525   -135.7627   -194.3128         567.8724   -135.7627   -194.3128
          2    -144.5436    518.6041    174.3920        -144.5436    528.7051    174.3920
          3    -200.5428    162.1485    666.6171        -200.5428    162.1485    676.6797
          (     581.0246    536.1663      0.9351 ) (     591.0857    536.1646      0.9351 )
    7     1     539.8022   -248.1813      0.0000         549.8221   -248.1813      0.0000
          2    -267.3709    740.6607     -0.0000        -267.3709    750.7617     -0.0000
          3      -0.0000      0.0000    358.7491          -0.0000      0.0000    368.8117
          (     546.4040    558.1312      0.9827 ) (     556.4652    558.1438      0.9827 )
    8     1     539.8022    248.1813      0.0000         549.8221    248.1813      0.0000
          2     267.3709    740.6607      0.0000         267.3709    750.7617      0.0000
          3      -0.0000      0.0000    358.7491          -0.0000      0.0000    368.8117
          (     546.4040    558.1312      0.9827 ) (     556.4652    558.1438      0.9827 )
    9     1     557.8525    135.7627    194.3128         567.8724    135.7627    194.3128
          2     144.5436    518.6041    174.3920         144.5436    528.7051    174.3920
          3     200.5428    162.1485    666.6171         200.5428    162.1485    676.6797
          (     581.0246    536.1663      0.9351 ) (     591.0857    536.1646      0.9351 )
   10     1     557.8525    135.7627   -194.3128         567.8724    135.7627   -194.3128
          2     144.5436    518.6041   -174.3920         144.5436    528.7051   -174.3920
          3    -200.5428   -162.1485    666.6171        -200.5428   -162.1485    676.6797
          (     581.0246    536.1663      0.9351 ) (     591.0857    536.1646      0.9351 )
   11     1     557.8525   -135.7627    194.3128         567.8724   -135.7627    194.3128
          2    -144.5436    518.6041   -174.3920        -144.5436    528.7051   -174.3920
          3     200.5428   -162.1485    666.6171         200.5428   -162.1485    676.6797
          (     581.0246    536.1663      0.9351 ) (     591.0857    536.1646      0.9351 )
   12     1     557.8525   -135.7627   -194.3128         567.8724   -135.7627   -194.3128
          2    -144.5436    518.6041    174.3920        -144.5436    528.7051    174.3920
          3    -200.5428    162.1485    666.6171        -200.5428    162.1485    676.6797
          (     581.0246    536.1663      0.9351 ) (     591.0857    536.1646      0.9351 )
   13     1     539.8022   -248.1813      0.0000         549.8221   -248.1813      0.0000
          2    -267.3709    740.6607     -0.0000        -267.3709    750.7617     -0.0000
          3      -0.0000      0.0000    358.7491          -0.0000      0.0000    368.8117
          (     546.4040    558.1312      0.9827 ) (     556.4652    558.1438      0.9827 )
   14     1     539.8022    248.1813      0.0000         549.8221    248.1813      0.0000
          2     267.3709    740.6607      0.0000         267.3709    750.7617      0.0000
          3      -0.0000      0.0000    358.7491          -0.0000      0.0000    368.8117
          (     546.4040    558.1312      0.9827 ) (     556.4652    558.1438      0.9827 )
   15     1     557.8525    135.7627    194.3128         567.8724    135.7627    194.3128
          2     144.5436    518.6041    174.3920         144.5436    528.7051    174.3920
          3     200.5428    162.1485    666.6171         200.5428    162.1485    676.6797
          (     581.0246    536.1663      0.9351 ) (     591.0857    536.1646      0.9351 )
   16     1     557.8525    135.7627   -194.3128         567.8724    135.7627   -194.3128
          2     144.5436    518.6041   -174.3920         144.5436    528.7051   -174.3920
          3    -200.5428   -162.1485    666.6171        -200.5428   -162.1485    676.6797
          (     581.0246    536.1663      0.9351 ) (     591.0857    536.1646      0.9351 )
   17     1    3106.2853      9.2413      0.0000        3116.3053      9.2413      0.0000
          2      -9.0391   3133.4648      0.0000          -9.0391   3143.5658      0.0000
          3       0.0000      0.0000   3106.9755           0.0000      0.0000   3117.0380
          (    3115.5752     27.1803      0.9492 ) (    3125.6364     27.2613      0.9462 )
   18     1    3106.2853     -9.2413      0.0000        3116.3053     -9.2413      0.0000
          2       9.0391   3133.4648      0.0000           9.0391   3143.5658      0.0000
          3       0.0000      0.0000   3106.9755           0.0000      0.0000   3117.0380
          (    3115.5752     27.1803      0.9492 ) (    3125.6364     27.2613      0.9462 )
```

The susceptibility's mean is -225.2. For a cell of 395.7 Å³ that is -0.945×10⁻⁶ by volume, so the sample's own field adds −(8π/3) × (-0.945) = 7.92 ppm. Atom 1's tensor without that term has the diagonal 80.21, 82.90, 81.68, whose mean is 81.59. With the term, and averaged over like atoms, Li1 has 89.51 ppm. Like atoms differ by at most 0.00 ppm before they are averaged.

| Site | σ₁₁ | σ₂₂ | σ₃₃ | Isotropic |
| --- | --- | --- | --- | --- |
| Li1 | 88.1 | 89.6 | 90.9 | 89.5 |
| Cl1 | 404.4 | 421.8 | 940.6 | 588.9 |
| Cl2 | 366.7 | 371.5 | 924.8 | 554.3 |
| Sn1 | 3114.2 | 3114.9 | 3141.4 | 3123.5 |

| Site | Atoms | Isotropic shielding (ppm) | Span (ppm) | Skew |
| --- | --- | --- | --- | --- |
| Li1 | 4 | 89.5 ± <0.1 | 2.8 ± <0.1 | -0.10 |
| Cl1 | 8 | 588.7 ± 0.2 | 536.2 ± <0.1 | +0.93 |
| Cl2 | 4 | 554.1 ± 0.2 | 558.2 ± 0.1 | +0.98 |
| Sn1 | 2 | 3123.5 ± <0.1 | 27.6 ± 0.3 | +0.91 |

### PdCl2, a competing phase

Within 0.02 Å its space group is P21/c, and its cell of 6 atoms has these vectors in Å, which fix x, y and z: a₁ = (0.0000, -3.8364, 0.0000); a₂ = (-5.5136, 0.0000, 0.0000); a₃ = (1.9768, 0.0000, -6.1424). Each atom's number in VASP's tables for this cell (a supercell has its own), its site and its fractional coordinates are:

```
  1 Cl1   0.75811 0.24234 0.18519
  2 Cl1   0.25811 0.75766 0.31481
  3 Cl1   0.24189 0.75766 0.81481
  4 Cl1   0.74189 0.24234 0.68519
  5 Pd1   0.00000 0.50000 0.00000
  6 Pd1   0.50000 0.50000 0.50000
```

| Site | Atoms in the cell | Neighbours (within 1.2 times either atom's nearest, as they are or scaled by covalent radii, with no atom but hydrogen between; a cation among anions lists only those) |
| --- | --- | --- |
| Cl1 | 4 | 2 Pd at 2.31 Å |
| Pd1 | 2 | 4 Cl at 2.31 Å |

The main mesh makes the crystal repeat after at least 44.1 Å, with 672 k-points. On it r²SCAN-L's least direct gap is 1.07 eV. VASP's susceptibility, in 10⁻⁶ cm³ per mole of cells, and its tensors, in ppm, are:

```
Approximate magnetic susceptibility, vGv (10^-6 cm^3/mole)
     1        -94.678953          0.000000         -0.643608
     2          0.000000        -89.594617          0.000000
     3         -0.670631          0.000000        -91.828661

CSA tensor (J. Mason, Solid State Nucl. Magn. Reson. 2, 285 (1993))
  for chemical shielding  (including the isotropic core contribution)
  BDIR labels direction of applied magnetic field (i.e. B0)
  For BDIR==1, B0 along x-axis, etc.
  Induced field listed along cartesian directions for each BDIR
 ------------------------------------------------------------------------------------------
                 EXCLUDING G=0 CONTRIBUTION              INCLUDING G=0 CONTRIBUTION
 ------------------------------------------------------------------------------------------
  ion  BDIR            X           Y           Z                X           Y           Z
          (   iso_shield        span        skew ) (   iso_shield        span        skew )
 ------------------------------------------------------------------------------------------
    1     1    1005.5391    -23.3922    115.2184        1018.0507    -23.3922    115.2745
          2      71.4296    960.5485   -159.7135          71.4296    972.4018   -159.7135
          3     119.8431     87.4090    673.8706         119.9150     87.4090    686.3820
          (     879.9861    413.5897     -0.6099 ) (     892.2781    413.6576     -0.6068 )
    2     1    1005.5391     23.3922    115.2184        1018.0507     23.3922    115.2745
          2     -71.4296    960.5485    159.7135         -71.4296    972.4018    159.7135
          3     119.8431    -87.4090    673.8706         119.9150    -87.4090    686.3820
          (     879.9861    413.5897     -0.6099 ) (     892.2781    413.6576     -0.6068 )
    3     1    1005.5391    -23.3922    115.2184        1018.0507    -23.3922    115.2745
          2      71.4296    960.5485   -159.7135          71.4296    972.4018   -159.7135
          3     119.8431     87.4090    673.8706         119.9150     87.4090    686.3820
          (     879.9861    413.5897     -0.6099 ) (     892.2781    413.6576     -0.6068 )
    4     1    1005.5391     23.3922    115.2184        1018.0507     23.3922    115.2745
          2     -71.4296    960.5485    159.7135         -71.4296    972.4018    159.7135
          3     119.8431    -87.4090    673.8706         119.9150    -87.4090    686.3820
          (     879.9861    413.5897     -0.6099 ) (     892.2781    413.6576     -0.6068 )
    5     1   -1758.4628   2932.3145   -684.9433       -1745.9513   2932.3145   -684.8872
          2    2815.5517  -3486.2361    892.7527        2815.5517  -3474.3828    892.7527
          3    -690.9360    977.1153   -162.8509        -690.8641    977.1153   -150.3395
          (   -1802.5166   6238.5376     -0.9022 ) (   -1790.2245   6238.6951     -0.9022 )
    6     1   -1758.4628  -2932.3145   -684.9433       -1745.9513  -2932.3145   -684.8872
          2   -2815.5517  -3486.2361   -892.7527       -2815.5517  -3474.3828   -892.7527
          3    -690.9360   -977.1153   -162.8509        -690.8641   -977.1153   -150.3395
          (   -1802.5166   6238.5376     -0.9022 ) (   -1790.2245   6238.6951     -0.9022 )
```

The susceptibility's mean is -92.0. For a cell of 129.9 Å³ that is -1.176×10⁻⁶ by volume, so the sample's own field adds −(8π/3) × (-1.176) = 9.85 ppm. Atom 1's tensor without that term has the diagonal 1005.54, 960.55, 673.87, whose mean is 879.99. With the term, and averaged over like atoms, Cl1 has 889.84 ppm. Like atoms differ by at most 0.00 ppm before they are averaged.

| Site | σ₁₁ | σ₂₂ | σ₃₃ | Isotropic |
| --- | --- | --- | --- | --- |
| Cl1 | 641.0 | 973.7 | 1054.9 | 889.8 |
| Pd1 | -5850.0 | 83.4 | 388.7 | -1792.7 |

The coarser mesh makes the crystal repeat after at least 32.3 Å, with 270 k-points. On it r²SCAN-L's least direct gap is 1.07 eV. VASP's susceptibility, in 10⁻⁶ cm³ per mole of cells, and its tensors, in ppm, are:

```
Approximate magnetic susceptibility, vGv (10^-6 cm^3/mole)
     1        -94.783790          0.000000         -0.555882
     2          0.000000        -89.678056          0.000000
     3         -0.530916          0.000000        -92.015076

CSA tensor (J. Mason, Solid State Nucl. Magn. Reson. 2, 285 (1993))
  for chemical shielding  (including the isotropic core contribution)
  BDIR labels direction of applied magnetic field (i.e. B0)
  For BDIR==1, B0 along x-axis, etc.
  Induced field listed along cartesian directions for each BDIR
 ------------------------------------------------------------------------------------------
                 EXCLUDING G=0 CONTRIBUTION              INCLUDING G=0 CONTRIBUTION
 ------------------------------------------------------------------------------------------
  ion  BDIR            X           Y           Z                X           Y           Z
          (   iso_shield        span        skew ) (   iso_shield        span        skew )
 ------------------------------------------------------------------------------------------
    1     1    1005.0379    -23.3205    115.2406        1017.5593    -23.3205    115.2859
          2      71.2878    960.7889   -159.2150          71.2878    972.6352   -159.2150
          3     119.7300     87.3450    673.6895         119.7870     87.3450    686.2102
          (     879.8388    413.2388     -0.6126 ) (     892.1349    413.2922     -0.6095 )
    2     1    1005.0379     23.3205    115.2406        1017.5593     23.3205    115.2859
          2     -71.2878    960.7889    159.2150         -71.2878    972.6352    159.2150
          3     119.7300    -87.3450    673.6895         119.7870    -87.3450    686.2102
          (     879.8388    413.2388     -0.6126 ) (     892.1349    413.2922     -0.6095 )
    3     1    1005.0379    -23.3205    115.2406        1017.5593    -23.3205    115.2859
          2      71.2878    960.7889   -159.2150          71.2878    972.6352   -159.2150
          3     119.7300     87.3450    673.6895         119.7870     87.3450    686.2102
          (     879.8388    413.2388     -0.6126 ) (     892.1349    413.2922     -0.6095 )
    4     1    1005.0379     23.3205    115.2406        1017.5593     23.3205    115.2859
          2     -71.2878    960.7889    159.2150         -71.2878    972.6352    159.2150
          3     119.7300    -87.3450    673.6895         119.7870    -87.3450    686.2102
          (     879.8388    413.2388     -0.6126 ) (     892.1349    413.2922     -0.6095 )
    5     1   -1760.1983   2930.9388   -685.8242       -1747.6769   2930.9388   -685.7789
          2    2815.5042  -3487.6590    892.6992        2815.5042  -3475.8127    892.6992
          3    -691.3790    976.8220   -163.2078        -691.3220    976.8220   -150.6871
          (   -1803.6884   6237.1431     -0.9028 ) (   -1791.3922   6237.3077     -0.9029 )
    6     1   -1760.1983  -2930.9388   -685.8242       -1747.6769  -2930.9388   -685.7789
          2   -2815.5042  -3487.6590   -892.6992       -2815.5042  -3475.8127   -892.6992
          3    -691.3790   -976.8220   -163.2078        -691.3220   -976.8220   -150.6871
          (   -1803.6884   6237.1431     -0.9028 ) (   -1791.3922   6237.3077     -0.9029 )
```

The susceptibility's mean is -92.2. For a cell of 129.9 Å³ that is -1.178×10⁻⁶ by volume, so the sample's own field adds −(8π/3) × (-1.178) = 9.87 ppm. Atom 1's tensor without that term has the diagonal 1005.04, 960.79, 673.69, whose mean is 879.84. With the term, and averaged over like atoms, Cl1 has 889.71 ppm. Like atoms differ by at most 0.00 ppm before they are averaged.

| Site | σ₁₁ | σ₂₂ | σ₃₃ | Isotropic |
| --- | --- | --- | --- | --- |
| Cl1 | 640.9 | 973.8 | 1054.4 | 889.7 |
| Pd1 | -5850.9 | 83.1 | 386.3 | -1793.8 |

| Site | Atoms | Isotropic shielding (ppm) | Span (ppm) | Skew |
| --- | --- | --- | --- | --- |
| Cl1 | 4 | 889.8 ± 0.1 | 413.9 ± 0.4 | -0.61 |
| Pd1 | 2 | -1792.7 ± 1.2 | 6238.7 ± 1.4 | -0.90 |

### SnPd3, a competing phase

It has no shieldings, since it has next to no gap in r²SCAN.

### Shifts

Li's mean shielding in Li2SnCl6 is 89.5 ppm, so Li1 has a shift of 89.5 − (88.7) = +0.8 ppm. The others follow in the same way.

| Element | Reference | Its mean shielding (ppm) |
| --- | --- | --- |
| Li | Li2SnCl6 | 89.5 |
| Cl | SnCl4 | 707.1 |
| Pd | PdCl2 | -1792.7 |
| Sn | SnCl4 | 2705.4 |

| Phase | Site | Reference | Shift (ppm) |
| --- | --- | --- | --- |
| S1 | Li1 | Li2SnCl6 | +0.8 ± 0.1 |
| S1 | Cl1 | SnCl4 | +148.8 ± 1.1 |
| S1 | Cl2 | SnCl4 | +37.6 ± 2.2 |
| S1 | Cl3 | SnCl4 | -55.0 ± 4.1 |
| S1 | Cl4 | SnCl4 | +65.5 ± 1.7 |
| S1 | Cl5 | SnCl4 | -498.3 ± <0.1 |
| S1 | Cl6 | SnCl4 | +35.1 ± 1.5 |
| S1 | Cl7 | SnCl4 | +66.5 ± 2.8 |
| S1 | Cl8 | SnCl4 | -499.8 ± 1.5 |
| S1 | Cl9 | SnCl4 | +52.9 ± 5.8 |
| SnCl4 | Cl1 | SnCl4 | +0.0 ± <0.1 |
| SnCl4 | Cl2 | SnCl4 | +0.0 ± <0.1 |
| Li2SnCl6 | Cl1 | SnCl4 | +118.4 ± 0.2 |
| Li2SnCl6 | Cl2 | SnCl4 | +153.0 ± 0.2 |
| PdCl2 | Cl1 | SnCl4 | -182.8 ± 0.6 |
| S1 | Pd1 | PdCl2 | -772.6 ± 3.4 |
| S1 | Pd2 | PdCl2 | -807.6 ± 0.5 |
| S1 | Sn1 | SnCl4 | +11.8 ± 0.4 |
| S1 | Sn2 | SnCl4 | +130.3 ± 1.3 |
| Li2SnCl6 | Sn1 | SnCl4 | -418.0 ± 0.1 |

### Pictures

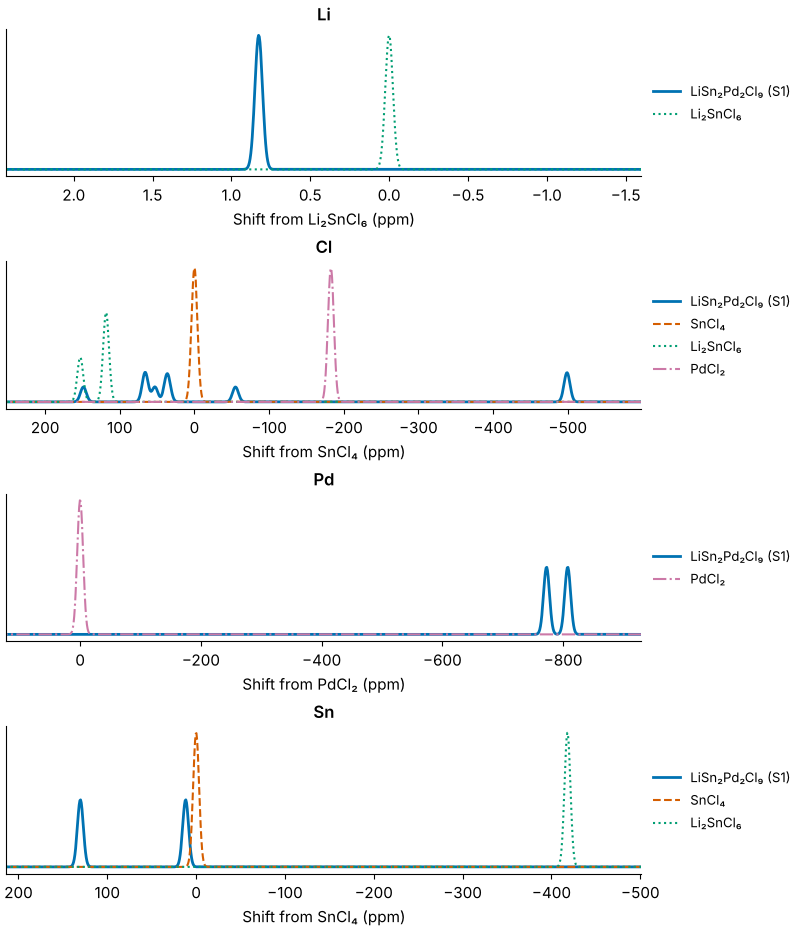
The isotropic NMR lines of LiSn2Pd2Cl9 (S1) and of its competing phases, as fast spinning would leave them, in r²SCAN-L. Areas follow the numbers of atoms. The widths are only for drawing, and quadrupolar shifts and broadening are left out.

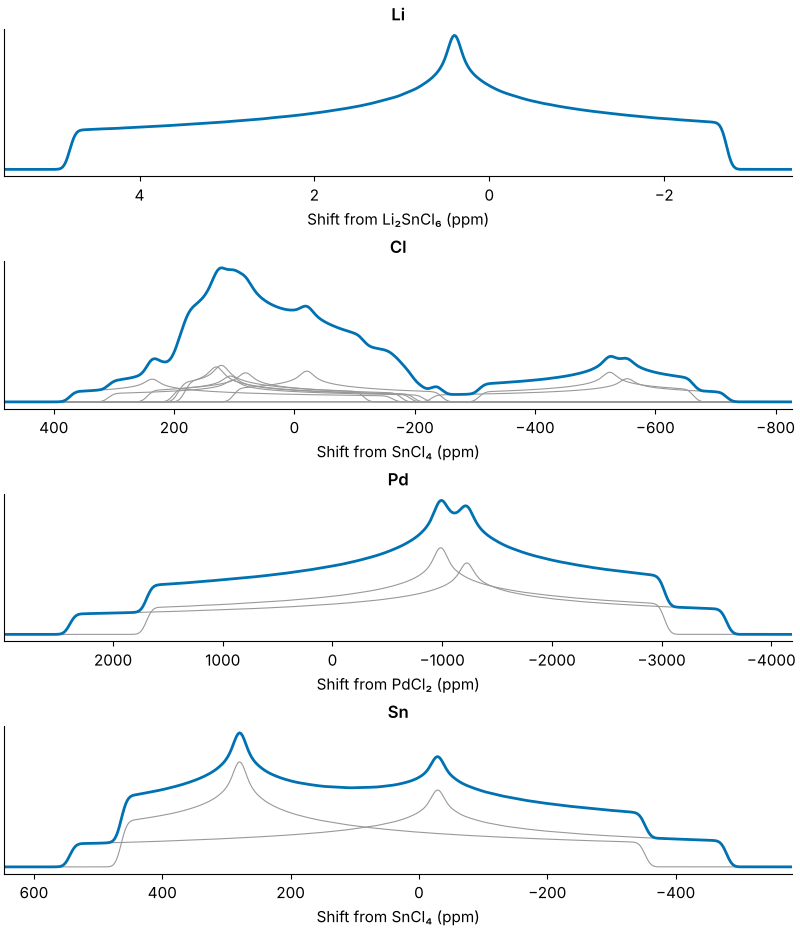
The lines of a powder of LiSn2Pd2Cl9 (S1) at rest, from the shieldings' anisotropy alone. Thick lines are the sums, and thin ones single sites. Quadrupolar and dipolar broadening are left out.

Each is the whole time from the start to the converged result. Like runs can differ several times over from one machine to another.

```
```

## Core-level photoemission of LiSn2Pd2Cl9, polymorph S1

A core electron's binding energy is the cost of taking it out, and has two parts. The first is the depth of its level in the ground state, which follows the electrostatic potential at the atom. The second is the energy that the other electrons gain as they screen the hole. The second's change between crystals can outweigh the first's, so both are calculated. What the hole adds to the depth is E(hole) − E(ground) + the level in that supercell + the images' correction, or in a metal less the Fermi level in place of that correction. Softer PAW files move the zero of all levels, so a supercell's level differs from that in the crystal's own cell.

The depths come from the crystal's own cell, in r²SCAN at a cutoff of 500 eV, on the structure that r²SCAN+rVV10 relaxed. They are repeated in LAK, a meta-GGA of another design, for an error bar. A level includes exchange and correlation, and feels the potential over its own shell, so its shifts differ from shell to shell, and from those of the electrostatic potential at the core. The holes are made one at a time in supercells, in the same functional at 450 eV with the atoms held, and with softer PAW files for the atoms that only screen. They are made on sites that are picked to differ in depth and in neighbours, and each other site takes the screening of the one that is most like it in both.

Every energy with a hole holds a constant of that atom's PAW file, so the sums below aren't binding energies, and only their differences between crystals or sites have meaning. Each crystal's energies are counted from its own valence top, or from its Fermi level if it has no gap. A spectrometer counts from the Fermi level, whose place in a gap depends on the sample, so a measurement would shift all of one insulator's lines together, and their spacings are the safer test. Spin–orbit partners, multiplets and satellites aren't calculated.

Polymorph S1 has the space group P1 and 14 atoms in its cell. Taken as metals: SnPd3.

For reference, SnCl4, Li2SnCl6, PdCl2 and SnPd3 are relaxed in the same way and put through the same calculation. They made up the lowest mixture of competing phases at 0 K in the learned potential of the structure search. DFT may favour another mixture, so a sample that split could hold other phases, with other spectra.

### LiSn2Pd2Cl9, polymorph S1

Within 0.02 Å its space group is P1, and its cell of 14 atoms has these vectors in Å, which fix x, y and z: a₁ = (6.2989, 0.0224, -0.0455); a₂ = (1.8925, 6.3318, -0.0072); a₃ = (3.0837, 0.9617, 9.2220). Each atom's number in VASP's tables for this cell (a supercell has its own), its site and its fractional coordinates are:

```
  1 Li1   0.24155 0.30367 0.75130
  2 Cl1   0.88930 0.19129 0.82647
  3 Cl2   0.60420 0.32391 0.56696
  4 Cl3   0.58521 0.86765 0.40919
  5 Cl4   0.03914 0.69197 0.69622
  6 Cl5   0.65109 0.63416 0.09280
  7 Cl6   0.17763 0.39231 0.37894
  8 Cl7   0.25830 0.39969 0.97281
  9 Cl8   0.11117 0.97760 0.20387
 10 Cl9   0.44446 0.88981 0.80200
 11 Pd1   0.85865 0.81833 0.15841
 12 Pd2   0.90113 0.31435 0.14123
 13 Sn1   0.07738 0.81991 0.89621
 14 Sn2   0.57269 0.24233 0.34818
```

(This table is printed above, under “NMR shieldings of LiSn2Pd2Cl9, polymorph S1”.)

The ground state in r²SCAN, on a 4×4×3 mesh, where the highest filled level is at 0.7462 and the lowest empty one at 2.1373 eV. Its core levels, by atom, are:

```
       N       E                     dE             d eps       ncg     rms          rms(c)
DAV:  11    -0.163990770283E+03    0.19548E-06   -0.17485E-06  3088   0.291E-02
   1 F= -.16399077E+03 E0= -.16399077E+03  d E =-.268666E-11

the core state eigenenergies are
   1-  1s    -47.8326
   2-  1s  -2776.4535  2s   -254.4913  2p   -193.3806
   3-  1s  -2776.9240  2s   -254.9564  2p   -193.8461
   4-  1s  -2777.3286  2s   -255.3245  2p   -194.2175
   5-  1s  -2776.7708  2s   -254.7963  2p   -193.6866
   6-  1s  -2777.8387  2s   -255.7741  2p   -194.6723
   7-  1s  -2776.9208  2s   -254.9322  2p   -193.8238
   8-  1s  -2776.7772  2s   -254.7925  2p   -193.6837
   9-  1s  -2777.5969  2s   -255.5381  2p   -194.4357
  10-  1s  -2776.7550  2s   -254.7833  2p   -193.6734
  11-  1s -24266.5048  2s  -3564.2226  2p  -3201.1269  3s   -651.0999  3p   -530.4885
       3d   -338.8346
  12-  1s -24266.7069  2s  -3564.4369  2p  -3201.3407  3s   -651.3105  3p   -530.6992
       3d   -339.0463
  13-  1s -29120.2704  2s  -4416.9295  2p  -3970.7403  3s   -859.1443  3p   -712.1200
       3d   -485.8488  4s   -136.4047  4p    -91.4877
  14-  1s -29120.4073  2s  -4417.0802  2p  -3970.8905  3s   -859.2937  3p   -712.2694
       3d   -485.9989  4s   -136.5504  4p    -91.6339
```

The ground state in LAK, on a 4×4×3 mesh, where the highest filled level is at 0.7690 and the lowest empty one at 2.2880 eV. Its core levels, by atom, are:

```
       N       E                     dE             d eps       ncg     rms          rms(c)
DAV:  10     0.953983825993E+02   -0.23535E-05   -0.34198E-06  3144   0.276E-02
   1 F= 0.95398383E+02 E0= 0.95398383E+02  d E =-.563084E-19

the core state eigenenergies are
   1-  1s    -47.6414
   2-  1s  -2781.2954  2s   -257.1737  2p   -195.9131
   3-  1s  -2781.7725  2s   -257.6431  2p   -196.3830
   4-  1s  -2782.1319  2s   -257.9789  2p   -196.7206
   5-  1s  -2781.6165  2s   -257.4813  2p   -196.2216
   6-  1s  -2782.5454  2s   -258.3542  2p   -197.0988
   7-  1s  -2781.7785  2s   -257.6329  2p   -196.3740
   8-  1s  -2781.5566  2s   -257.4234  2p   -196.1637
   9-  1s  -2782.3127  2s   -258.1243  2p   -196.8687
  10-  1s  -2781.6006  2s   -257.4693  2p   -196.2093
  11-  1s -24287.1918  2s  -3575.5861  2p  -3213.5017  3s   -655.7079  3p   -535.0739
       3d   -343.5880
  12-  1s -24287.3997  2s  -3575.8055  2p  -3213.7209  3s   -655.9254  3p   -535.2915
       3d   -343.8061
  13-  1s -29142.2865  2s  -4429.0867  2p  -3983.9299  3s   -863.8207  3p   -716.8823
       3d   -491.0979  4s   -138.4706  4p    -93.4448
  14-  1s -29142.4026  2s  -4429.2184  2p  -3984.0611  3s   -863.9532  3p   -717.0149
       3d   -491.2306  4s   -138.6001  4p    -93.5753
```

A level's depth is the highest filled level less its own energy:

| Site | Shell | Depth in r²SCAN (eV) | Depth in LAK (eV) |
| --- | --- | --- | --- |
| Li1 | 1s | 48.579 | 48.410 |
| Cl1 | 2p | 194.127 | 196.682 |
| Cl2 | 2p | 194.592 | 197.152 |
| Cl3 | 2p | 194.964 | 197.490 |
| Cl4 | 2p | 194.433 | 196.991 |
| Cl5 | 2p | 195.418 | 197.868 |
| Cl6 | 2p | 194.570 | 197.143 |
| Cl7 | 2p | 194.430 | 196.933 |
| Cl8 | 2p | 195.182 | 197.638 |
| Cl9 | 2p | 194.420 | 196.978 |
| Pd1 | 3d | 339.581 | 344.357 |
| Pd2 | 3d | 339.792 | 344.575 |
| Sn1 | 3d | 486.595 | 491.867 |
| Sn2 | 3d | 486.745 | 492.000 |

Its holes are made in a supercell of 42 atoms, in which a hole's images lie at least 10.4 Å away. The electron leaves the cell, whose charge a uniform background cancels.

The charge's images are screened by the electrons' permittivity, which r²SCAN gives, for independent particles and at zero frequency, as:

```
  frequency dependent      REAL DIELECTRIC FUNCTION (independent particle, no local field effects) density-density
     E(ev)        X           Y           Z
  ------------------------------------------------
    0.000000    4.252237    4.494946    4.761678
```

Only the diagonal is shown and used.

With it, Ewald's sum for a point charge in this supercell gives 0.445 eV, which the images have taken off the hole's energy and is added back.

A hole in Li1's 1s shell, on a 3×3×2 mesh. The settings with the hole are below, and then the last cycles without it and with it.

```
ENCUT = 450
LREAL = Auto
NBANDS = 146
ISMEAR = 0
SIGMA = 0.03
METAGGA = R2SCAN
ICORELEVEL = 2
CLNT = 1
CLN = 1
CLL = 0
CLZ = 1
NELECT = 276.0

       N       E                     dE             d eps       ncg     rms          rms(c)
DAV:   7    -0.501250308261E+03   -0.54441E-04   -0.85726E-04  3128   0.105E-01    0.712E-02
DAV:   8    -0.501250315331E+03   -0.70695E-05   -0.15213E-04  2152   0.492E-02
   1 F= -.50125032E+03 E0= -.50125032E+03  d E =-.129647E-19
the core state eigenenergies are
   1-  1s    -47.5202

       N       E                     dE             d eps       ncg     rms          rms(c)
DAV:  13    -0.494177960002E+03   -0.42462E-04   -0.57635E-04  2968   0.598E-02    0.164E-01
DAV:  14    -0.494177992187E+03   -0.32185E-04   -0.35365E-04  2528   0.463E-02
   1 F= -.49417799E+03 E0= -.49417799E+03  d E =-.969146E-11
```

VASP's list of core levels for the supercell without the hole has it at -47.5202 eV. So the hole adds (-494.178) − (-501.250) + (-47.520) + 0.445 = -40.003 eV to the level's depth.

A hole in Cl1's 2p shell, on a 3×3×2 mesh. The settings with the hole are below, and then the last cycles without it and with it.

```
ENCUT = 450
LREAL = Auto
NBANDS = 146
ISMEAR = 0
SIGMA = 0.03
METAGGA = R2SCAN
ICORELEVEL = 2
CLNT = 2
CLN = 2
CLL = 1
CLZ = 1
NELECT = 276.0

       N       E                     dE             d eps       ncg     rms          rms(c)
DAV:   7    -0.501254490545E+03   -0.53283E-04   -0.80586E-04  3088   0.102E-01    0.687E-02
DAV:   8    -0.501254497405E+03   -0.68605E-05   -0.14118E-04  2048   0.478E-02
   1 F= -.50125450E+03 E0= -.50125450E+03  d E =-.147841E-19
the core state eigenenergies are
   4-  1s  -2776.1114  2s   -254.1481  2p   -193.0374

       N       E                     dE             d eps       ncg     rms          rms(c)
DAV:  14    -0.589051085434E+03   -0.75615E-04   -0.67209E-05  1680   0.339E-02    0.340E-02
DAV:  15    -0.589051112988E+03   -0.27554E-04   -0.87133E-05  1816   0.349E-02
   1 F= -.58905111E+03 E0= -.58905111E+03  d E =-.577039E-15
```

VASP's list of core levels for the supercell without the hole has it at -193.0374 eV. So the hole adds (-589.051) − (-501.254) + (-193.037) + 0.445 = -280.389 eV to the level's depth.

A hole in Cl2's 2p shell, on a 3×3×2 mesh. The settings with the hole are below, and then the last cycles without it and with it.

```
ENCUT = 450
LREAL = Auto
NBANDS = 146
ISMEAR = 0
SIGMA = 0.03
METAGGA = R2SCAN
ICORELEVEL = 2
CLNT = 2
CLN = 2
CLL = 1
CLZ = 1
NELECT = 276.0

       N       E                     dE             d eps       ncg     rms          rms(c)
DAV:   7    -0.501252903545E+03   -0.54087E-04   -0.80030E-04  3088   0.102E-01    0.687E-02
DAV:   8    -0.501252910027E+03   -0.64825E-05   -0.14058E-04  2048   0.477E-02
   1 F= -.50125291E+03 E0= -.50125291E+03  d E =-.175304E-19
the core state eigenenergies are
   4-  1s  -2776.5915  2s   -254.6232  2p   -193.5130

       N       E                     dE             d eps       ncg     rms          rms(c)
DAV:  13    -0.588513054840E+03   -0.57515E-03   -0.73105E-04  3384   0.747E-02    0.621E-02
DAV:  14    -0.588513074278E+03   -0.19439E-04   -0.64388E-05  1720   0.351E-02
   1 F= -.58851307E+03 E0= -.58851307E+03  d E =-.986656E-14
```

VASP's list of core levels for the supercell without the hole has it at -193.5130 eV. So the hole adds (-588.513) − (-501.253) + (-193.513) + 0.445 = -280.328 eV to the level's depth.

A hole in Cl3's 2p shell, on a 3×3×2 mesh. The settings with the hole are below, and then the last cycles without it and with it.

```
ENCUT = 450
LREAL = Auto
NBANDS = 146
ISMEAR = 0
SIGMA = 0.03
METAGGA = R2SCAN
ICORELEVEL = 2
CLNT = 2
CLN = 2
CLL = 1
CLZ = 1
NELECT = 276.0

       N       E                     dE             d eps       ncg     rms          rms(c)
DAV:   7    -0.501251284706E+03   -0.55290E-04   -0.82984E-04  3096   0.103E-01    0.683E-02
DAV:   8    -0.501251291119E+03   -0.64133E-05   -0.14690E-04  2096   0.491E-02
   1 F= -.50125129E+03 E0= -.50125129E+03  d E =-.182536E-19
the core state eigenenergies are
   4-  1s  -2776.9922  2s   -254.9888  2p   -193.8817

       N       E                     dE             d eps       ncg     rms          rms(c)
DAV:  14    -0.588406344614E+03   -0.73328E-04   -0.61927E-05  1680   0.322E-02    0.461E-02
DAV:  15    -0.588406369789E+03   -0.25175E-04   -0.16422E-04  2448   0.372E-02
   1 F= -.58840637E+03 E0= -.58840637E+03  d E =-.228690E-20
```

VASP's list of core levels for the supercell without the hole has it at -193.8817 eV. So the hole adds (-588.406) − (-501.251) + (-193.882) + 0.445 = -280.592 eV to the level's depth.

A hole in Cl5's 2p shell, on a 3×3×2 mesh. The settings with the hole are below, and then the last cycles without it and with it.

```
ENCUT = 450
LREAL = Auto
NBANDS = 146
ISMEAR = 0
SIGMA = 0.03
METAGGA = R2SCAN
ICORELEVEL = 2
CLNT = 2
CLN = 2
CLL = 1
CLZ = 1
NELECT = 276.0

       N       E                     dE             d eps       ncg     rms          rms(c)
DAV:   7    -0.501246387799E+03   -0.53829E-04   -0.83200E-04  3120   0.104E-01    0.689E-02
DAV:   8    -0.501246395232E+03   -0.74325E-05   -0.15109E-04  2136   0.501E-02
   1 F= -.50124640E+03 E0= -.50124640E+03  d E =-.146004E-19
the core state eigenenergies are
   4-  1s  -2777.5033  2s   -255.4378  2p   -194.3360

       N       E                     dE             d eps       ncg     rms          rms(c)
DAV:  14    -0.588115490178E+03   -0.46886E-04   -0.38785E-05  1520   0.231E-02    0.236E-02
DAV:  15    -0.588115509210E+03   -0.19032E-04   -0.42033E-05  1672   0.241E-02
   1 F= -.58811551E+03 E0= -.58811551E+03  d E =-.259599E-22
```

VASP's list of core levels for the supercell without the hole has it at -194.3360 eV. So the hole adds (-588.116) − (-501.246) + (-194.336) + 0.445 = -280.760 eV to the level's depth.

A hole in Cl6's 2p shell, on a 3×3×2 mesh. The settings with the hole are below, and then the last cycles without it and with it.

```
ENCUT = 450
LREAL = Auto
NBANDS = 146
ISMEAR = 0
SIGMA = 0.03
METAGGA = R2SCAN
ICORELEVEL = 2
CLNT = 2
CLN = 2
CLL = 1
CLZ = 1
NELECT = 276.0

       N       E                     dE             d eps       ncg     rms          rms(c)
DAV:   7    -0.501252114473E+03   -0.55311E-04   -0.82635E-04  3088   0.104E-01    0.688E-02
DAV:   8    -0.501252120795E+03   -0.63213E-05   -0.14243E-04  2064   0.485E-02
   1 F= -.50125212E+03 E0= -.50125212E+03  d E =-.190436E-19
the core state eigenenergies are
   4-  1s  -2776.5837  2s   -254.5957  2p   -193.4873

       N       E                     dE             d eps       ncg     rms          rms(c)
DAV:  14    -0.588614071303E+03   -0.73558E-04   -0.56058E-05  1712   0.265E-02    0.223E-02
DAV:  15    -0.588614094228E+03   -0.22925E-04   -0.51030E-05  1680   0.247E-02
   1 F= -.58861409E+03 E0= -.58861409E+03  d E =-.750367E-17
```

VASP's list of core levels for the supercell without the hole has it at -193.4873 eV. So the hole adds (-588.614) − (-501.252) + (-193.487) + 0.445 = -280.404 eV to the level's depth.

A hole in Cl7's 2p shell, on a 3×3×2 mesh. The settings with the hole are below, and then the last cycles without it and with it.

```
ENCUT = 450
LREAL = Auto
NBANDS = 146
ISMEAR = 0
SIGMA = 0.03
METAGGA = R2SCAN
ICORELEVEL = 2
CLNT = 2
CLN = 2
CLL = 1
CLZ = 1
NELECT = 276.0

       N       E                     dE             d eps       ncg     rms          rms(c)
DAV:   7    -0.501255133375E+03   -0.54133E-04   -0.82438E-04  3096   0.104E-01    0.689E-02
DAV:   8    -0.501255140457E+03   -0.70822E-05   -0.13664E-04  2016   0.471E-02
   1 F= -.50125514E+03 E0= -.50125514E+03  d E =-.141567E-19
the core state eigenenergies are
   4-  1s  -2776.4289  2s   -254.4441  2p   -193.3354

       N       E                     dE             d eps       ncg     rms          rms(c)
DAV:  13    -0.588969640506E+03   -0.34409E-03   -0.48700E-04  3040   0.627E-02    0.424E-02
DAV:  14    -0.588969653083E+03   -0.12577E-04   -0.38948E-05  1600   0.267E-02
   1 F= -.58896965E+03 E0= -.58896965E+03  d E =-.626836E-15
```

VASP's list of core levels for the supercell without the hole has it at -193.3354 eV. So the hole adds (-588.970) − (-501.255) + (-193.335) + 0.445 = -280.605 eV to the level's depth.

A hole in Pd1's 3d shell, on a 3×3×2 mesh. The settings with the hole are below, and then the last cycles without it and with it.

```
ENCUT = 450
LREAL = Auto
NBANDS = 150
ISMEAR = 0
SIGMA = 0.03
NELECT = 284.0
METAGGA = R2SCAN
ICORELEVEL = 2
CLNT = 3
CLN = 3
CLL = 2
CLZ = 1

       N       E                     dE             d eps       ncg     rms          rms(c)
DAV:   8    -0.499778305060E+03    0.17401E-04   -0.71536E-04  4228   0.177E-01    0.743E-02
DAV:   9    -0.499778279648E+03    0.25412E-04   -0.77286E-05  2016   0.570E-02
   1 F= -.49977828E+03 E0= -.49977828E+03  d E =-.166241E-43
the core state eigenenergies are
  31-  1s -24266.0696  2s  -3563.8026  2p  -3200.7044  3s   -650.7120  3p   -530.1006
       3d   -338.4442

       N       E                     dE             d eps       ncg     rms          rms(c)
DAV:  13    -0.884605189180E+03   -0.85516E-04   -0.14038E-03  4256   0.133E-01    0.750E-02
DAV:  14    -0.884605197210E+03   -0.80295E-05   -0.39844E-04  3744   0.794E-02
   1 F= -.88460520E+03 E0= -.88460520E+03  d E =-.436029E-09
```

VASP's list of core levels for the supercell without the hole has it at -338.4442 eV. So the hole adds (-884.605) − (-499.778) + (-338.444) + 0.445 = -722.826 eV to the level's depth.

A hole in Pd2's 3d shell, on a 3×3×2 mesh. The settings with the hole are below, and then the last cycles without it and with it.

```
ENCUT = 450
LREAL = Auto
NBANDS = 150
ISMEAR = 0
SIGMA = 0.03
NELECT = 284.0
METAGGA = R2SCAN
ICORELEVEL = 2
CLNT = 3
CLN = 3
CLL = 2
CLZ = 1

       N       E                     dE             d eps       ncg     rms          rms(c)
DAV:   8    -0.499776371658E+03   -0.21666E-04   -0.48225E-04  3832   0.107E-01    0.503E-02
DAV:   9    -0.499776381398E+03   -0.97408E-05   -0.43206E-05  1704   0.630E-02
   1 F= -.49977638E+03 E0= -.49977638E+03  d E =-.104141E-40
the core state eigenenergies are
  31-  1s -24266.2740  2s  -3564.0188  2p  -3200.9202  3s   -650.9236  3p   -530.3123
       3d   -338.6570

       N       E                     dE             d eps       ncg     rms          rms(c)
DAV:  16    -0.884396561273E+03    0.72114E-04   -0.10578E-04  2048   0.857E-02    0.717E-02
DAV:  17    -0.884396553628E+03    0.76452E-05   -0.22211E-04  3104   0.723E-02
   1 F= -.88439655E+03 E0= -.88439653E+03  d E =-.381350E-04
```

VASP's list of core levels for the supercell without the hole has it at -338.6570 eV. So the hole adds (-884.397) − (-499.776) + (-338.657) + 0.445 = -722.832 eV to the level's depth.

A hole in Sn1's 3d shell, on a 3×3×2 mesh. The settings with the hole are below, and then the last cycles without it and with it.

```
ENCUT = 450
LREAL = Auto
NBANDS = 151
ISMEAR = 0
SIGMA = 0.03
NELECT = 286.0
METAGGA = R2SCAN
ICORELEVEL = 2
CLNT = 4
CLN = 3
CLL = 2
CLZ = 1

       N       E                     dE             d eps       ncg     rms          rms(c)
DAV:   8    -0.501202896597E+03    0.50085E-04   -0.11834E-04  2024   0.537E-02    0.317E-02
DAV:   9    -0.501202903288E+03   -0.66914E-05   -0.26668E-05  1760   0.105E-01
   1 F= -.50120290E+03 E0= -.50120290E+03  d E =-.234633E-14
the core state eigenenergies are
  37-  1s -29119.9021  2s  -4416.5616  2p  -3970.3723  3s   -858.7767  3p   -711.7524
       3d   -485.4812  4s   -136.0374  4p    -91.1204

       N       E                     dE             d eps       ncg     rms          rms(c)
DAV:  13    -0.749834646930E+03   -0.75810E-04   -0.18607E-04  2656   0.585E-02    0.442E-02
DAV:  14    -0.749834685707E+03   -0.38777E-04   -0.37477E-05  1768   0.455E-02
   1 F= -.74983469E+03 E0= -.74983469E+03  d E =-.553435E-19
```

VASP's list of core levels for the supercell without the hole has it at -485.4812 eV. So the hole adds (-749.835) − (-501.203) + (-485.481) + 0.445 = -733.668 eV to the level's depth.

A hole in Sn2's 3d shell, on a 3×3×2 mesh. The settings with the hole are below, and then the last cycles without it and with it.

```
ENCUT = 450
LREAL = Auto
NBANDS = 151
ISMEAR = 0
SIGMA = 0.03
NELECT = 286.0
METAGGA = R2SCAN
ICORELEVEL = 2
CLNT = 4
CLN = 3
CLL = 2
CLZ = 1

       N       E                     dE             d eps       ncg     rms          rms(c)
DAV:   7    -0.501212973157E+03   -0.20149E-04   -0.66843E-04  4488   0.102E-01    0.848E-02
DAV:   8    -0.501212934720E+03    0.38438E-04   -0.11922E-04  2056   0.495E-02
   1 F= -.50121293E+03 E0= -.50121293E+03  d E =-.358503E-12
the core state eigenenergies are
  37-  1s -29120.0410  2s  -4416.7141  2p  -3970.5244  3s   -858.9277  3p   -711.9034
       3d   -485.6329  4s   -136.1842  4p    -91.2677

       N       E                     dE             d eps       ncg     rms          rms(c)
DAV:  13    -0.749687256904E+03   -0.75443E-04   -0.12004E-04  1856   0.574E-02    0.313E-02
DAV:  14    -0.749687290184E+03   -0.33280E-04   -0.81915E-05  1872   0.656E-02
   1 F= -.74968729E+03 E0= -.74968729E+03  d E =-.306393E-13
```

VASP's list of core levels for the supercell without the hole has it at -485.6329 eV. So the hole adds (-749.687) − (-501.213) + (-485.633) + 0.445 = -733.662 eV to the level's depth.

| Site | Depth (eV) | Hole taken from | What it adds (eV) | Sum (eV) |
| --- | --- | --- | --- | --- |
| Li1 | 48.579 | Li1 | -40.003 | 8.576 |
| Cl1 | 194.127 | Cl1 | -280.389 | -86.262 |
| Cl2 | 194.592 | Cl2 | -280.328 | -85.736 |
| Cl3 | 194.964 | Cl3 | -280.592 | -85.628 |
| Cl4 | 194.433 | Cl2 | -280.328 | -85.895 |
| Cl5 | 195.418 | Cl5 | -280.760 | -85.342 |
| Cl6 | 194.570 | Cl6 | -280.404 | -85.834 |
| Cl7 | 194.430 | Cl7 | -280.605 | -86.175 |
| Cl8 | 195.182 | Cl5 | -280.760 | -85.578 |
| Cl9 | 194.420 | Cl2 | -280.328 | -85.909 |
| Pd1 | 339.581 | Pd1 | -722.826 | -383.245 |
| Pd2 | 339.792 | Pd2 | -722.832 | -383.040 |
| Sn1 | 486.595 | Sn1 | -733.668 | -247.073 |
| Sn2 | 486.745 | Sn2 | -733.662 | -246.917 |

### SnCl4, a competing phase

Within 0.02 Å its space group is C2/c, and its cell of 10 atoms has these vectors in Å, which fix x, y and z: a₁ = (0.0000, -5.2928, 0.0000); a₂ = (-5.9191, 2.6464, -0.0182); a₃ = (-1.1969, 2.6464, -9.3876). Each atom's number in VASP's tables for this cell (a supercell has its own), its site and its fractional coordinates are:

(This output is printed above, under “NMR shieldings of LiSn2Pd2Cl9, polymorph S1”.)

(This table is printed above, under “NMR shieldings of LiSn2Pd2Cl9, polymorph S1”.)

The ground state in r²SCAN, on a 5×4×3 mesh, where the highest filled level is at -1.3429 and the lowest empty one at 2.3970 eV. Its core levels, by atom, are:

```
       N       E                     dE             d eps       ncg     rms          rms(c)
DAV:  10    -0.108830846039E+03    0.33744E-06   -0.71514E-07  1884   0.350E-02
   1 F= -.10883085E+03 E0= -.10883085E+03  d E =-.937843E-25

the core state eigenenergies are
   1-  1s  -2777.4438  2s   -255.4556  2p   -194.3471
   2-  1s  -2777.4438  2s   -255.4556  2p   -194.3471
   3-  1s  -2777.4437  2s   -255.4555  2p   -194.3471
   4-  1s  -2777.4437  2s   -255.4555  2p   -194.3471
   5-  1s  -2777.4438  2s   -255.4556  2p   -194.3471
   6-  1s  -2777.4438  2s   -255.4556  2p   -194.3471
   7-  1s  -2777.4437  2s   -255.4555  2p   -194.3471
   8-  1s  -2777.4437  2s   -255.4555  2p   -194.3471
   9-  1s -29121.2199  2s  -4417.8692  2p  -3971.6787  3s   -860.1072  3p   -713.0827
       3d   -486.8088  4s   -137.4067  4p    -92.4922
  10-  1s -29121.2199  2s  -4417.8692  2p  -3971.6787  3s   -860.1072  3p   -713.0827
       3d   -486.8088  4s   -137.4067  4p    -92.4922
```

The ground state in LAK, on a 5×4×3 mesh, where the highest filled level is at -1.4032 and the lowest empty one at 2.5229 eV. Its core levels, by atom, are:

```
       N       E                     dE             d eps       ncg     rms          rms(c)
DAV:  10     0.494697854796E+02    0.63024E-06   -0.53841E-07  2036   0.175E-02
   1 F= 0.49469785E+02 E0= 0.49469785E+02  d E =-.354955E-16

the core state eigenenergies are
   1-  1s  -2782.3472  2s   -258.1981  2p   -196.9394
   2-  1s  -2782.3472  2s   -258.1981  2p   -196.9394
   3-  1s  -2782.3484  2s   -258.1993  2p   -196.9405
   4-  1s  -2782.3484  2s   -258.1994  2p   -196.9406
   5-  1s  -2782.3473  2s   -258.1982  2p   -196.9395
   6-  1s  -2782.3473  2s   -258.1982  2p   -196.9395
   7-  1s  -2782.3484  2s   -258.1993  2p   -196.9405
   8-  1s  -2782.3484  2s   -258.1994  2p   -196.9406
   9-  1s -29143.2597  2s  -4430.0438  2p  -3984.8859  3s   -864.7983  3p   -717.8599
       3d   -492.0734  4s   -139.4914  4p    -94.4651
  10-  1s -29143.2597  2s  -4430.0438  2p  -3984.8859  3s   -864.7983  3p   -717.8599
       3d   -492.0734  4s   -139.4914  4p    -94.4651
```

A level's depth is the highest filled level less its own energy:

| Site | Shell | Depth in r²SCAN (eV) | Depth in LAK (eV) |
| --- | --- | --- | --- |
| Cl1 | 2p | 193.004 | 195.536 |
| Cl2 | 2p | 193.004 | 195.537 |
| Sn1 | 3d | 485.466 | 490.670 |

Its holes are made in a supercell of 30 atoms, in which a hole's images lie at least 9.9 Å away. The electron leaves the cell, whose charge a uniform background cancels.

The charge's images are screened by the electrons' permittivity, which r²SCAN gives, for independent particles and at zero frequency, as:

```
  frequency dependent      REAL DIELECTRIC FUNCTION (independent particle, no local field effects) density-density
     E(ev)        X           Y           Z          XY          YZ          ZX
  --------------------------------------------------------------------------------------------------------------
    0.000000    3.281089    3.246916    3.269936   -0.000000   -0.000000    0.010576
```

With it, Ewald's sum for a point charge in this supercell gives 0.661 eV, which the images have taken off the hole's energy and is added back.

A hole in Cl1's 2p shell, on a 2×2×2 mesh. The settings with the hole are below, and then the last cycles without it and with it.

```
ENCUT = 450
LREAL = Auto
NBANDS = 104
ISMEAR = 0
SIGMA = 0.03
METAGGA = R2SCAN
ICORELEVEL = 2
CLNT = 1
CLN = 2
CLL = 1
CLZ = 1
NELECT = 192.0

       N       E                     dE             d eps       ncg     rms          rms(c)
DAV:   5    -0.326868006261E+03   -0.42833E-04   -0.20322E-04  1592   0.450E-02    0.339E-02
DAV:   6    -0.326868032308E+03   -0.26047E-04   -0.48924E-05  1024   0.234E-02
   1 F= -.32686803E+03 E0= -.32686803E+03  d E =-.117175E-15
the core state eigenenergies are
   1-  1s  -2777.2994  2s   -255.3124  2p   -194.2039

       N       E                     dE             d eps       ncg     rms          rms(c)
DAV:  13    -0.413315064984E+03   -0.23547E-03   -0.47632E-04  1752   0.830E-02    0.453E-02
DAV:  14    -0.413315064776E+03    0.20801E-06   -0.93014E-05  1264   0.326E-02
   1 F= -.41331506E+03 E0= -.41331506E+03  d E =-.304682E-12
```

VASP's list of core levels for the supercell without the hole has it at -194.2039 eV. So the hole adds (-413.315) − (-326.868) + (-194.204) + 0.661 = -279.990 eV to the level's depth.

A hole in Sn1's 3d shell, on a 2×2×2 mesh. The settings with the hole are below, and then the last cycles without it and with it.

```
ENCUT = 450
LREAL = Auto
NBANDS = 109
ISMEAR = 0
SIGMA = 0.03
NELECT = 202.0
METAGGA = R2SCAN
ICORELEVEL = 2
CLNT = 2
CLN = 3
CLL = 2
CLZ = 1

       N       E                     dE             d eps       ncg     rms          rms(c)
DAV:   5    -0.326842285694E+03    0.14642E-03   -0.64524E-04  1825   0.107E-01    0.120E-01
DAV:   6    -0.326842276456E+03    0.92386E-05   -0.20762E-04  1411   0.442E-02
   1 F= -.32684228E+03 E0= -.32684228E+03  d E =-.793352E-16
the core state eigenenergies are
  25-  1s -29121.0546  2s  -4417.7035  2p  -3971.5130  3s   -859.9407  3p   -712.9162
       3d   -486.6424  4s   -137.2382  4p    -92.3234

       N       E                     dE             d eps       ncg     rms          rms(c)
DAV:  11    -0.573957976511E+03   -0.16315E-04   -0.14558E-03  1716   0.129E-01    0.109E-01
DAV:  12    -0.573957961026E+03    0.15485E-04   -0.88122E-05  1168   0.670E-02
   1 F= -.57395796E+03 E0= -.57395796E+03  d E =-.510447E-27
```

VASP's list of core levels for the supercell without the hole has it at -486.6424 eV. So the hole adds (-573.958) − (-326.842) + (-486.642) + 0.661 = -733.097 eV to the level's depth.

| Site | Depth (eV) | Hole taken from | What it adds (eV) | Sum (eV) |
| --- | --- | --- | --- | --- |
| Cl1 | 193.004 | Cl1 | -279.990 | -86.985 |
| Cl2 | 193.004 | Cl1 | -279.990 | -86.985 |
| Sn1 | 485.466 | Sn1 | -733.097 | -247.631 |

### Li2SnCl6, a competing phase

Within 0.02 Å its space group is Pnnm, and its cell of 18 atoms has these vectors in Å, which fix x, y and z: a₁ = (5.8793, 0.0000, 0.0000); a₂ = (0.0000, 6.3002, 0.0000); a₃ = (0.0000, 0.0000, 10.6816). Each atom's number in VASP's tables for this cell (a supercell has its own), its site and its fractional coordinates are:

(This output is printed above, under “NMR shieldings of LiSn2Pd2Cl9, polymorph S1”.)

(This table is printed above, under “NMR shieldings of LiSn2Pd2Cl9, polymorph S1”.)

The ground state in r²SCAN, on a 4×4×2 mesh, where the highest filled level is at -0.5585 and the lowest empty one at 2.8137 eV. Its core levels, by atom, are:

```
       N       E                     dE             d eps       ncg     rms          rms(c)
DAV:   9    -0.159322930264E+03   -0.56687E-06   -0.16270E-06  2056   0.163E-02
   1 F= -.15932293E+03 E0= -.15932293E+03  d E =-.163219E-14

the core state eigenenergies are
   1-  1s    -47.9286
   2-  1s    -47.9286
   3-  1s    -47.9286
   4-  1s    -47.9286
   5-  1s  -2776.6723  2s   -254.7262  2p   -193.6139
   6-  1s  -2776.6723  2s   -254.7262  2p   -193.6139
   7-  1s  -2776.7272  2s   -254.7685  2p   -193.6574
   8-  1s  -2776.7272  2s   -254.7685  2p   -193.6574
   9-  1s  -2776.6723  2s   -254.7262  2p   -193.6139
  10-  1s  -2776.6723  2s   -254.7262  2p   -193.6139
  11-  1s  -2776.6723  2s   -254.7262  2p   -193.6139
  12-  1s  -2776.6723  2s   -254.7262  2p   -193.6139
  13-  1s  -2776.7272  2s   -254.7685  2p   -193.6574
  14-  1s  -2776.7272  2s   -254.7685  2p   -193.6574
  15-  1s  -2776.6723  2s   -254.7262  2p   -193.6139
  16-  1s  -2776.6723  2s   -254.7262  2p   -193.6139
  17-  1s -29120.7955  2s  -4417.4039  2p  -3971.2160  3s   -859.6296  3p   -712.6050
       3d   -486.3307  4s   -136.9122  4p    -91.9936
  18-  1s -29120.7955  2s  -4417.4039  2p  -3971.2160  3s   -859.6296  3p   -712.6050
       3d   -486.3307  4s   -136.9122  4p    -91.9936
```

The ground state in LAK, on a 4×4×2 mesh, where the highest filled level is at -0.6064 and the lowest empty one at 3.0151 eV. Its core levels, by atom, are:

```
       N       E                     dE             d eps       ncg     rms          rms(c)
DAV:  10     0.256541033476E+02   -0.25556E-06   -0.12913E-06  2064   0.244E-02
   1 F= 0.25654103E+02 E0= 0.25654103E+02  d E =-.235411E-15

the core state eigenenergies are
   1-  1s    -47.7600
   2-  1s    -47.7600
   3-  1s    -47.7600
   4-  1s    -47.7600
   5-  1s  -2781.5282  2s   -257.4204  2p   -196.1587
   6-  1s  -2781.5282  2s   -257.4204  2p   -196.1587
   7-  1s  -2781.5736  2s   -257.4554  2p   -196.1945
   8-  1s  -2781.5736  2s   -257.4554  2p   -196.1945
   9-  1s  -2781.5282  2s   -257.4204  2p   -196.1587
  10-  1s  -2781.5282  2s   -257.4204  2p   -196.1587
  11-  1s  -2781.5282  2s   -257.4204  2p   -196.1587
  12-  1s  -2781.5282  2s   -257.4204  2p   -196.1587
  13-  1s  -2781.5736  2s   -257.4554  2p   -196.1945
  14-  1s  -2781.5736  2s   -257.4554  2p   -196.1945
  15-  1s  -2781.5282  2s   -257.4204  2p   -196.1587
  16-  1s  -2781.5282  2s   -257.4204  2p   -196.1587
  17-  1s -29142.8790  2s  -4429.6191  2p  -3984.4637  3s   -864.3556  3p   -717.4172
       3d   -491.6313  4s   -139.0270  4p    -93.9975
  18-  1s -29142.8790  2s  -4429.6191  2p  -3984.4637  3s   -864.3556  3p   -717.4172
       3d   -491.6313  4s   -139.0270  4p    -93.9975
```

A level's depth is the highest filled level less its own energy:

| Site | Shell | Depth in r²SCAN (eV) | Depth in LAK (eV) |
| --- | --- | --- | --- |
| Li1 | 1s | 47.370 | 47.154 |
| Cl1 | 2p | 193.055 | 195.552 |
| Cl2 | 2p | 193.099 | 195.588 |
| Sn1 | 3d | 485.772 | 491.025 |

Its holes are made in a supercell of 72 atoms, in which a hole's images lie at least 12.4 Å away. The electron leaves the cell, whose charge a uniform background cancels.

The charge's images are screened by the electrons' permittivity, which r²SCAN gives, for independent particles and at zero frequency, as:

```
  frequency dependent      REAL DIELECTRIC FUNCTION (independent particle, no local field effects) density-density
     E(ev)        X           Y           Z          XY          YZ          ZX
  --------------------------------------------------------------------------------------------------------------
    0.000000    3.393403    3.511410    3.465499    0.000000    0.000000    0.000000
```

With it, Ewald's sum for a point charge in this supercell gives 0.514 eV, which the images have taken off the hole's energy and is added back.

A hole in Li1's 1s shell, on a 2×2×2 mesh. The settings with the hole are below, and then the last cycles without it and with it.

```
ENCUT = 450
LREAL = Auto
NBANDS = 203
ISMEAR = 0
SIGMA = 0.03
METAGGA = R2SCAN
ICORELEVEL = 2
CLNT = 1
CLN = 1
CLL = 0
CLZ = 1
NELECT = 384.0

       N       E                     dE             d eps       ncg     rms          rms(c)
DAV:   5    -0.638010405085E+03    0.18426E-03   -0.69537E-04  2595   0.514E-02    0.102E-01
DAV:   6    -0.638010420059E+03   -0.14974E-04   -0.32826E-04  2190   0.374E-02
   1 F= -.63801042E+03 E0= -.63801042E+03  d E =-.933873E-11
the core state eigenenergies are
   1-  1s    -47.3712

       N       E                     dE             d eps       ncg     rms          rms(c)
DAV:  14    -0.630936982116E+03    0.13226E-03   -0.17701E-04  1965   0.496E-02    0.107E-01
DAV:  15    -0.630936989815E+03   -0.76991E-05   -0.16567E-04  1905   0.253E-02
   1 F= -.63093699E+03 E0= -.63093699E+03  d E =-.109973E-17
```

VASP's list of core levels for the supercell without the hole has it at -47.3712 eV. So the hole adds (-630.937) − (-638.010) + (-47.371) + 0.514 = -39.784 eV to the level's depth.

A hole in Cl1's 2p shell, on a 2×2×2 mesh. The settings with the hole are below, and then the last cycles without it and with it.

```
ENCUT = 450
LREAL = Auto
NBANDS = 203
ISMEAR = 0
SIGMA = 0.03
METAGGA = R2SCAN
ICORELEVEL = 2
CLNT = 2
CLN = 2
CLL = 1
CLZ = 1
NELECT = 384.0

       N       E                     dE             d eps       ncg     rms          rms(c)
DAV:   5    -0.638015892136E+03    0.20114E-03   -0.75731E-04  3020   0.532E-02    0.109E-01
DAV:   6    -0.638015900903E+03   -0.87666E-05   -0.39060E-04  2576   0.415E-02
   1 F= -.63801590E+03 E0= -.63801590E+03  d E =-.143465E-13
the core state eigenenergies are
  17-  1s  -2776.0961  2s   -254.1497  2p   -193.0374

       N       E                     dE             d eps       ncg     rms          rms(c)
DAV:  15    -0.725526517457E+03   -0.24960E-03   -0.16419E-03  3384   0.802E-02    0.140E-01
DAV:  16    -0.725526451158E+03    0.66300E-04   -0.32966E-04  2888   0.686E-02
   1 F= -.72552645E+03 E0= -.72552645E+03  d E =-.203802E-21
```

VASP's list of core levels for the supercell without the hole has it at -193.0374 eV. So the hole adds (-725.526) − (-638.016) + (-193.037) + 0.514 = -280.034 eV to the level's depth.

A hole in Sn1's 3d shell, on a 2×2×2 mesh. The settings with the hole are below, and then the last cycles without it and with it.

```
ENCUT = 450
LREAL = Auto
NBANDS = 208
ISMEAR = 0
SIGMA = 0.03
NELECT = 394.0
METAGGA = R2SCAN
ICORELEVEL = 2
CLNT = 3
CLN = 3
CLL = 2
CLZ = 1

       N       E                     dE             d eps       ncg     rms          rms(c)
DAV:   5    -0.637958054800E+03    0.13684E-03   -0.13801E-03  3480   0.135E-01    0.153E-01
DAV:   6    -0.637957998875E+03    0.55925E-04   -0.21915E-04  1768   0.635E-02
   1 F= -.63795800E+03 E0= -.63795800E+03  d E =-.550699E-16
the core state eigenenergies are
  65-  1s -29120.2027  2s  -4416.8110  2p  -3970.6231  3s   -859.0363  3p   -712.0117
       3d   -485.7374  4s   -136.3179  4p    -91.3991

       N       E                     dE             d eps       ncg     rms          rms(c)
DAV:  12    -0.886046370381E+03   -0.76555E-04   -0.64918E-04  2856   0.805E-02    0.142E-01
DAV:  13    -0.886046338739E+03    0.31642E-04   -0.58754E-04  2784   0.100E-01
   1 F= -.88604634E+03 E0= -.88604634E+03  d E =-.911948E-13
```

VASP's list of core levels for the supercell without the hole has it at -485.7374 eV. So the hole adds (-886.046) − (-637.958) + (-485.737) + 0.514 = -733.312 eV to the level's depth.

| Site | Depth (eV) | Hole taken from | What it adds (eV) | Sum (eV) |
| --- | --- | --- | --- | --- |
| Li1 | 47.370 | Li1 | -39.784 | 7.586 |
| Cl1 | 193.055 | Cl1 | -280.034 | -86.979 |
| Cl2 | 193.099 | Cl1 | -280.034 | -86.935 |
| Sn1 | 485.772 | Sn1 | -733.312 | -247.540 |

### PdCl2, a competing phase

Within 0.02 Å its space group is P21/c, and its cell of 6 atoms has these vectors in Å, which fix x, y and z: a₁ = (0.0000, -3.8364, 0.0000); a₂ = (-5.5136, 0.0000, 0.0069); a₃ = (1.9690, 0.0000, -6.1449). Each atom's number in VASP's tables for this cell (a supercell has its own), its site and its fractional coordinates are:

```
  1 Cl1   0.75811 0.24234 0.18519
  2 Cl1   0.25811 0.75766 0.31481
  3 Cl1   0.24189 0.75766 0.81481
  4 Cl1   0.74189 0.24234 0.68519
  5 Pd1   0.00000 0.50000 0.00000
  6 Pd1   0.50000 0.50000 0.50000
```

| Site | Atoms in the cell | Neighbours (within 1.2 times either atom's nearest, as they are or scaled by covalent radii, with no atom but hydrogen between; a cation among anions lists only those) |
| --- | --- | --- |
| Cl1 | 4 | 2 Pd at 2.31 Å |
| Pd1 | 2 | 4 Cl at 2.31 Å |

The ground state in r²SCAN, on a 6×5×4 mesh, where the highest filled level is at 2.3024 and the lowest empty one at 3.2274 eV. Its core levels, by atom, are:

```
       N       E                     dE             d eps       ncg     rms          rms(c)
DAV:   8    -0.710205957376E+02   -0.10431E-05   -0.10176E-06  2816   0.275E-02
   1 F= -.71020596E+02 E0= -.71020596E+02  d E =-.211350E-30

the core state eigenenergies are
   1-  1s  -2775.9051  2s   -253.8623  2p   -192.7585
   2-  1s  -2775.9051  2s   -253.8623  2p   -192.7585
   3-  1s  -2775.9051  2s   -253.8623  2p   -192.7585
   4-  1s  -2775.9051  2s   -253.8623  2p   -192.7585
   5-  1s -24265.3203  2s  -3563.0669  2p  -3199.9696  3s   -649.9424  3p   -529.3311
       3d   -337.6789
   6-  1s -24265.3203  2s  -3563.0669  2p  -3199.9696  3s   -649.9424  3p   -529.3311
       3d   -337.6789
```

The ground state in LAK, on a 6×5×4 mesh, where the highest filled level is at 2.3042 and the lowest empty one at 3.4339 eV. Its core levels, by atom, are:

```
       N       E                     dE             d eps       ncg     rms          rms(c)
DAV:   9     0.497298849142E+02    0.16174E-06   -0.56199E-06  3832   0.177E-02
   1 F= 0.49729885E+02 E0= 0.49729885E+02  d E =-.760464E-18

the core state eigenenergies are
   1-  1s  -2780.5803  2s   -256.4108  2p   -195.1537
   2-  1s  -2780.5803  2s   -256.4108  2p   -195.1537
   3-  1s  -2780.5803  2s   -256.4108  2p   -195.1537
   4-  1s  -2780.5803  2s   -256.4108  2p   -195.1537
   5-  1s -24286.0200  2s  -3574.4417  2p  -3212.3564  3s   -654.5660  3p   -533.9321
       3d   -342.4466
   6-  1s -24286.0200  2s  -3574.4417  2p  -3212.3564  3s   -654.5660  3p   -533.9321
       3d   -342.4466
```

A level's depth is the highest filled level less its own energy:

| Site | Shell | Depth in r²SCAN (eV) | Depth in LAK (eV) |
| --- | --- | --- | --- |
| Cl1 | 2p | 195.061 | 197.458 |
| Pd1 | 3d | 339.981 | 344.751 |

Its holes are made in a supercell of 36 atoms, in which a hole's images lie at least 9.4 Å away. The electron leaves the cell, whose charge a uniform background cancels.

The charge's images are screened by the electrons' permittivity, which r²SCAN gives, for independent particles and at zero frequency, as:

```
  frequency dependent      REAL DIELECTRIC FUNCTION (independent particle, no local field effects) density-density
     E(ev)        X           Y           Z          XY          YZ          ZX
  --------------------------------------------------------------------------------------------------------------
    0.000000    5.934503    5.493635    8.489771    0.000000    0.000000   -1.001331
```

With it, Ewald's sum for a point charge in this supercell gives 0.346 eV, which the images have taken off the hole's energy and is added back.

A hole in Cl1's 2p shell, on a 3×3×2 mesh. The settings with the hole are below, and then the last cycles without it and with it.

```
ENCUT = 450
LREAL = Auto
NBANDS = 152
ISMEAR = 0
SIGMA = 0.03
METAGGA = R2SCAN
ICORELEVEL = 2
CLNT = 1
CLN = 2
CLL = 1
CLZ = 1
NELECT = 288.0

       N       E                     dE             d eps       ncg     rms          rms(c)
DAV:   6    -0.443947601746E+03    0.12159E-03   -0.96797E-04  3528   0.153E-01    0.771E-02
DAV:   7    -0.443947605488E+03   -0.37423E-05   -0.18020E-04  2704   0.496E-02
   1 F= -.44394761E+03 E0= -.44394761E+03  d E =-.195155E-17
the core state eigenenergies are
   1-  1s  -2775.3961  2s   -253.3535  2p   -192.2498

       N       E                     dE             d eps       ncg     rms          rms(c)
DAV:  12    -0.533027424774E+03   -0.42864E-04   -0.26788E-04  3240   0.491E-02    0.437E-02
DAV:  13    -0.533027448024E+03   -0.23250E-04   -0.56966E-05  1896   0.207E-02
   1 F= -.53302745E+03 E0= -.53302745E+03  d E =-.307562E-14
```

VASP's list of core levels for the supercell without the hole has it at -192.2498 eV. So the hole adds (-533.027) − (-443.948) + (-192.250) + 0.346 = -280.984 eV to the level's depth.

A hole in Pd1's 3d shell, on a 3×3×2 mesh. The hole pulls an empty level down to the valence top or below it, and the gap, which is negative if an empty level of one spin lies under a filled one of the other, goes from 0.83 to 0.08 eV. Electrons flow into that level, and the charge may spread. The settings with the hole are below, and then the last cycles without it and with it.

```
ENCUT = 450
LREAL = Auto
NBANDS = 156
ISMEAR = 0
SIGMA = 0.03
NELECT = 296.0
METAGGA = R2SCAN
ICORELEVEL = 2
CLNT = 2
CLN = 3
CLL = 2
CLZ = 1

       N       E                     dE             d eps       ncg     rms          rms(c)
DAV:   8    -0.442481538808E+03   -0.71348E-04   -0.13728E-03  4440   0.132E-01    0.749E-02
DAV:   9    -0.442481527245E+03    0.11562E-04   -0.76587E-05  2040   0.800E-02
   1 F= -.44248153E+03 E0= -.44248153E+03  d E =-.604171E-11
the core state eigenenergies are
  25-  1s -24264.7197  2s  -3562.4829  2p  -3199.3829  3s   -649.3921  3p   -528.7809
       3d   -337.1261

       N       E                     dE             d eps       ncg     rms          rms(c)
DAV:  20    -0.828743756358E+03    0.86584E-04   -0.77710E-04  3648   0.900E-02    0.526E-02
DAV:  21    -0.828743758660E+03   -0.23020E-05   -0.21922E-04  3168   0.460E-02
   1 F= -.82874376E+03 E0= -.82874159E+03  d E =-.433538E-02
```

VASP's list of core levels for the supercell without the hole has it at -337.1261 eV. So the hole adds (-828.742) − (-442.482) + (-337.126) + 0.346 = -723.040 eV to the level's depth.

| Site | Depth (eV) | Hole taken from | What it adds (eV) | Sum (eV) |
| --- | --- | --- | --- | --- |
| Cl1 | 195.061 | Cl1 | -280.984 | -85.923 |
| Pd1 | 339.981 | Pd1 | -723.040 | -383.059 |

### SnPd3, a competing phase

Within 0.02 Å its space group is Pm-3m, and its cell of 4 atoms has these vectors in Å, which fix x, y and z: a₁ = (3.9880, 0.0000, 0.0000); a₂ = (0.0000, 3.9880, 0.0000); a₃ = (0.0000, 0.0000, 3.9880). Each atom's number in VASP's tables for this cell (a supercell has its own), its site and its fractional coordinates are:

```
  1 Pd1   0.50000 0.00000 0.00000
  2 Pd1   0.00000 0.00000 0.50000
  3 Pd1   0.00000 0.50000 0.00000
  4 Sn1   0.50000 0.50000 0.50000
```

| Site | Atoms in the cell | Neighbours (within 1.2 times either atom's nearest, as they are or scaled by covalent radii, with no atom but hydrogen between; a cation among anions lists only those) |
| --- | --- | --- |
| Pd1 | 3 | 8 Pd at 2.82 Å; 4 Sn at 2.82 Å |
| Sn1 | 1 | 12 Pd at 2.82 Å |

The ground state in r²SCAN, on a 8×8×8 mesh, where the Fermi level is at 8.6601 eV. Its core levels, by atom, are:

```
       N       E                     dE             d eps       ncg     rms          rms(c)
DAV:   9    -0.911702346004E+02   -0.16987E-06   -0.27667E-07  2216   0.136E-02
   1 F= -.91170235E+02 E0= -.91168421E+02  d E =-.362654E-02

the core state eigenenergies are
   1-  1s -24259.2481  2s  -3556.9853  2p  -3193.8893  3s   -643.8498  3p   -523.2386
       3d   -331.5870
   2-  1s -24259.2481  2s  -3556.9853  2p  -3193.8893  3s   -643.8498  3p   -523.2386
       3d   -331.5870
   3-  1s -24259.2481  2s  -3556.9853  2p  -3193.8893  3s   -643.8498  3p   -523.2386
       3d   -331.5870
   4-  1s -29112.6062  2s  -4409.2924  2p  -3963.1028  3s   -851.4874  3p   -704.4633
       3d   -478.1958  4s   -128.6984  4p    -83.7744
```

The ground state in LAK, on a 8×8×8 mesh, where the Fermi level is at 9.0553 eV. Its core levels, by atom, are:

```
       N       E                     dE             d eps       ncg     rms          rms(c)
DAV:  12     0.104078721086E+03   -0.73303E-06   -0.13126E-07  1980   0.102E-02
   1 F= 0.10407872E+03 E0= 0.10408087E+03  d E =-.429002E-02

the core state eigenenergies are
   1-  1s -24279.5267  2s  -3567.9308  2p  -3205.8459  3s   -648.0517  3p   -527.4181
       3d   -335.9331
   2-  1s -24279.5267  2s  -3567.9308  2p  -3205.8459  3s   -648.0517  3p   -527.4181
       3d   -335.9331
   3-  1s -24279.5267  2s  -3567.9308  2p  -3205.8459  3s   -648.0517  3p   -527.4181
       3d   -335.9331
   4-  1s -29134.1962  2s  -4421.0400  2p  -3975.8806  3s   -855.7924  3p   -708.8541
       3d   -483.0693  4s   -130.4624  4p    -85.4377
```

A level's depth is the Fermi level less its own energy:

| Site | Shell | Depth in r²SCAN (eV) | Depth in LAK (eV) |
| --- | --- | --- | --- |
| Pd1 | 3d | 340.247 | 344.988 |
| Sn1 | 3d | 486.856 | 492.125 |

Its holes are made in a supercell of 36 atoms, in which a hole's images lie at least 8.9 Å away. It has no gap, so the electron stays in the cell, at the Fermi level.

A hole in Pd1's 3d shell, on a 4×4×4 mesh. The settings with the hole are below, and then the last cycles without it and with it.

```
ENCUT = 450
LREAL = Auto
NBANDS = 174
ISMEAR = 0
SIGMA = 0.1
NELECT = 315.0
METAGGA = R2SCAN
ICORELEVEL = 2
CLNT = 1
CLN = 3
CLL = 2
CLZ = 1

       N       E                     dE             d eps       ncg     rms          rms(c)
DAV:  15    -0.859501602314E+03    0.32208E-03   -0.67971E-04 21756   0.179E-01    0.124E-01
DAV:  16    -0.859501601886E+03    0.42840E-06   -0.47751E-05  6970   0.234E-02
   1 F= -.85950160E+03 E0= -.85948178E+03  d E =-.396436E-01
the core state eigenenergies are
   1-  1s -24258.4264  2s  -3556.1814  2p  -3193.0828  3s   -643.0767  3p   -522.4655
       3d   -330.8118

       N       E                     dE             d eps       ncg     rms          rms(c)
DAV:  23    -0.124308166757E+04   -0.73951E-05   -0.70747E-04 12766   0.703E-02    0.468E-01
DAV:  24    -0.124308165147E+04    0.16102E-04   -0.15868E-05  7000   0.128E-02
   1 F= -.12430817E+04 E0= -.12430720E+04  d E =-.192780E-01
```

VASP's list of core levels for the supercell without the hole has it at -330.8118 eV, and that run has its Fermi level at 9.3723 eV. So the hole adds (-1243.072) − (-859.482) + (-330.812) − (9.372) = -723.774 eV to the level's depth.

A hole in Sn1's 3d shell, on a 4×4×4 mesh. The settings with the hole are below, and then the last cycles without it and with it.

```
ENCUT = 450
LREAL = Auto
NBANDS = 175
ISMEAR = 0
SIGMA = 0.1
NELECT = 317.0
METAGGA = R2SCAN
ICORELEVEL = 2
CLNT = 2
CLN = 3
CLL = 2
CLZ = 1

       N       E                     dE             d eps       ncg     rms          rms(c)
DAV:   7    -0.860940252894E+03    0.18921E-04   -0.53224E-04  7642   0.134E-01    0.525E-02
DAV:   8    -0.860940250176E+03    0.27183E-05   -0.72609E-05  3184   0.710E-02
   1 F= -.86094025E+03 E0= -.86092037E+03  d E =-.397655E-01
the core state eigenenergies are
  28-  1s -29111.7911  2s  -4408.4772  2p  -3962.2877  3s   -850.6726  3p   -703.6484
       3d   -477.3809  4s   -127.8840  4p    -82.9602

       N       E                     dE             d eps       ncg     rms          rms(c)
DAV:  10    -0.110869086813E+04    0.76941E-04   -0.23866E-04  4664   0.594E-02    0.410E-02
DAV:  11    -0.110869088824E+04   -0.20114E-04   -0.19564E-04  4947   0.122E-01
   1 F= -.11086909E+04 E0= -.11086805E+04  d E =-.208484E-01
```

VASP's list of core levels for the supercell without the hole has it at -477.3809 eV, and that run has its Fermi level at 9.4220 eV. So the hole adds (-1108.680) − (-860.920) + (-477.381) − (9.422) = -734.563 eV to the level's depth.

| Site | Depth (eV) | Hole taken from | What it adds (eV) | Sum (eV) |
| --- | --- | --- | --- | --- |
| Pd1 | 340.247 | Pd1 | -723.774 | -383.527 |
| Sn1 | 486.856 | Sn1 | -734.563 | -247.707 |

### Shifts

The mean of Cl's sums in SnCl4, weighted by atoms, is -86.985 eV. So Cl1's line lies at -86.262 − (-86.985) = +0.72 eV from it. The column without the hole is the same difference of the depths alone, and the error bar is how much that changes in LAK.

| Element | Reference | Mean of its sums (eV) |
| --- | --- | --- |
| Li | Li2SnCl6 | 7.586 |
| Cl | SnCl4 | -86.985 |
| Pd | PdCl2 | -383.059 |
| Sn | SnCl4 | -247.631 |

| Line | Phase | Site | Atoms | Reference | Shift (eV) | That shell's level, without the hole (eV) | Own hole |
| --- | --- | --- | --- | --- | --- | --- | --- |
| Li 1s | S1 | Li1 | 1 | Li2SnCl6 | +0.99 ± 0.05 | +1.21 | yes |
| Cl 2p | S1 | Cl1 | 1 | SnCl4 | +0.72 ± 0.02 | +1.12 | yes |
| Cl 2p | S1 | Cl2 | 1 | SnCl4 | +1.25 ± 0.03 | +1.59 | yes |
| Cl 2p | S1 | Cl3 | 1 | SnCl4 | +1.36 ± 0.01 | +1.96 | yes |
| Cl 2p | S1 | Cl4 | 1 | SnCl4 | +1.09 ± 0.03 | +1.43 | no |
| Cl 2p | S1 | Cl5 | 1 | SnCl4 | +1.64 ± 0.08 | +2.41 | yes |
| Cl 2p | S1 | Cl6 | 1 | SnCl4 | +1.15 ± 0.04 | +1.57 | yes |
| Cl 2p | S1 | Cl7 | 1 | SnCl4 | +0.81 ± 0.03 | +1.43 | yes |
| Cl 2p | S1 | Cl8 | 1 | SnCl4 | +1.41 ± 0.08 | +2.18 | no |
| Cl 2p | S1 | Cl9 | 1 | SnCl4 | +1.08 ± 0.03 | +1.42 | no |
| Cl 2p | SnCl4 | Cl1 | 4 | SnCl4 | +0.00 ± <0.01 | +0.00 | yes |
| Cl 2p | SnCl4 | Cl2 | 4 | SnCl4 | +0.00 ± <0.01 | +0.00 | no |
| Cl 2p | Li2SnCl6 | Cl1 | 8 | SnCl4 | +0.01 ± 0.04 | +0.05 | yes |
| Cl 2p | Li2SnCl6 | Cl2 | 4 | SnCl4 | +0.05 ± 0.04 | +0.09 | no |
| Cl 2p | PdCl2 | Cl1 | 4 | SnCl4 | +1.06 ± 0.14 | +2.06 | yes |
| Pd 3d | S1 | Pd1 | 1 | PdCl2 | -0.19 ± 0.35 | -0.40 | yes |
| Pd 3d | S1 | Pd2 | 1 | PdCl2 | +0.02 ± 0.36 | -0.19 | yes |
| Pd 3d | SnPd3 | Pd1 | 3 | PdCl2 | -0.47 ± 0.37 | +0.27 | yes |
| Sn 3d | S1 | Sn1 | 1 | SnCl4 | +0.56 ± 0.07 | +1.13 | yes |
| Sn 3d | S1 | Sn2 | 1 | SnCl4 | +0.71 ± 0.05 | +1.28 | yes |
| Sn 3d | Li2SnCl6 | Sn1 | 2 | SnCl4 | +0.09 ± 0.05 | +0.31 | yes |
| Sn 3d | SnPd3 | Sn1 | 1 | SnCl4 | -0.08 ± 0.06 | +1.39 | yes |

Where a hole closes the gap in one of two crystals that are compared, that crystal's correction for images is added to the ± of that line's shifts and spacings, and where it does in both, the difference between their corrections is.

The spacing of two elements' lines needs no valence top, and no correction for images while both holes stay compact, so its change from a competing phase is the surer mark. Its error bar is how much the same change, taken from the depths alone, differs in LAK.

| Lines | Phase | Competing phase | Difference of the mean sums (eV) | The same in the competing phase (eV) | Change (eV) |
| --- | --- | --- | --- | --- | --- |
| Cl 2p − Li 1s | S1 | Li2SnCl6 | -94.394 | -94.550 | +0.16 ± 0.02 |
| Sn 3d − Li 1s | S1 | Li2SnCl6 | -255.571 | -255.126 | -0.45 ± 0.04 |
| Pd 3d − Cl 2p | S1 | PdCl2 | -297.325 | -297.136 | -0.19 ± 0.47 |
| Sn 3d − Cl 2p | S1 | SnCl4 | -161.177 | -160.645 | -0.53 ± 0.07 |
| Sn 3d − Cl 2p | S1 | Li2SnCl6 | -161.177 | -160.575 | -0.60 ± 0.02 |
| Sn 3d − Pd 3d | S1 | SnPd3 | 136.147 | 135.820 | +0.33 ± 0.04 |

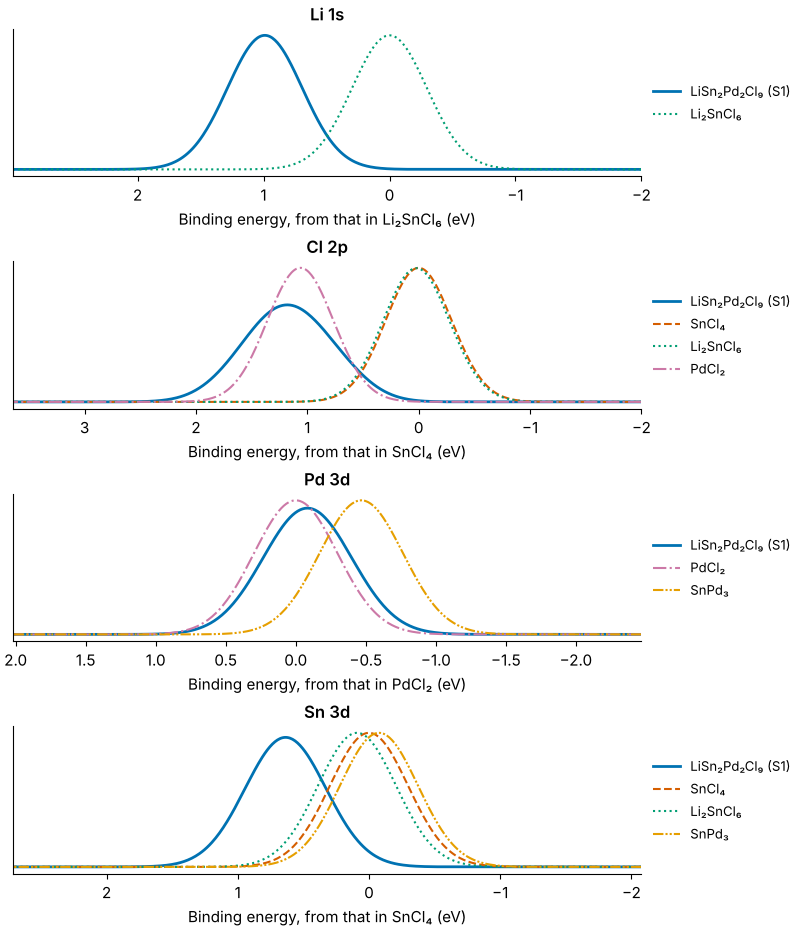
The core-level photoemission lines of LiSn2Pd2Cl9 (S1) and of its competing phases, with a core hole, in r²SCAN. Each crystal's energies are counted from its own valence top, or Fermi level if it has no gap, so unless both are metals, an offset between two crystals' lines includes the difference between those zeros. Each panel's zero is the mean line of the phase that its axis names. Lines are drawn 0.7 eV wide, without spin–orbit partners or satellites.

Each is the whole time from the start to the converged result. Like runs can differ several times over from one machine to another.

```
```

## Valence photoemission of LiSn2Pd2Cl9, polymorph S1

An X-ray ejects a valence electron from close to a nucleus, where its orbital is much as in the free atom. So the spectrum is the density of filled states, with each element's s, p, d and f parts weighted by that atomic shell's cross-section: I(E) = Σ (σ/s) × D(E), with s the share that is explained below. The weights fall at different rates as the photons harden, so two photon energies tell the orbitals apart.

The states are from r²SCAN, at a cutoff of 500 eV, on the structure that r²SCAN+rVV10 relaxed, and are repeated in LAK, a meta-GGA of another design, for an error bar. Their energies are Kohn–Sham levels, which put localised bands at too small a binding energy. Spin–orbit splitting, satellites, lifetimes and the angle of emission are left out. Spectra are broadened to 0.6 eV at half height.

A cross-section is for a whole electron, while D(E) counts only the part of each state that lies inside the atoms' spheres. So each cross-section is divided by the share of the free atom's orbital that lies inside the same sphere. That is rough where the share is small, as for a cation's empty outer shells.

Nothing bound by more than 34 eV is shown.

Polymorph S1 has the space group P1 and 14 atoms in its cell. Taken as metals: SnPd3.

For reference, SnCl4, Li2SnCl6, PdCl2 and SnPd3 are relaxed in the same way and put through the same calculation. They made up the lowest mixture of competing phases at 0 K in the learned potential of the structure search. DFT may favour another mixture, so a sample that split could hold other phases, with other spectra.

The cross-sections are calculated for free atoms in their ground configurations, in the Hartree–Fock–Slater model, without relativity. For each electron of a shell l they are σ = (4π²αω/3)[l R(l − 1)² + (l + 1) R(l + 1)²]/(2l + 1), with R the radial dipole integral to the continuum. Each orbital is given the cross-section of the element's outermost shell of that kind. Where the filled s or p shell beneath is in the valence too, states within 6 eV of that deep band's peak are given the deep shell's cross-section instead. A d or f part with no such shell in the valence is mostly the neighbours' tails, and gets no weight.

| Shell | Level in the free atom (eV) | Barns per electron at 1.5 keV | Barns per electron at 6 keV | Radius set for the sphere (Å) | Share inside it |
| --- | --- | --- | --- | --- | --- |
| Li 2s | -5.5 | 10.7 | 0.123 | 1.28 | 0.203 |
| Li 2p | -3.5 | 0.0302 | 0.0000921 | 1.28 | 0.132 |
| Cl 3s | -24.7 | 1230 | 44.4 | 1.1 | 0.851 |
| Cl 3p | -12.3 | 378 | 3.89 | 1.1 | 0.719 |
| Pd 5s | -5.5 | 189 | 12.7 | 1.39 | 0.24 |
| Pd 5p | -3.1 | 56.7 | 2.26 | 1.39 | 0.0542 |
| Pd 4d | -8.0 | 1670 | 18.5 | 1.39 | 0.926 |
| Sn 5s | -12.5 | 621 | 42.6 | 1.39 | 0.665 |
| Sn 5p | -6.0 | 393 | 17.3 | 1.39 | 0.398 |
| Sn 4d | -34.4 | 3640 | 48 | 1.39 | 0.995 |

### LiSn2Pd2Cl9, polymorph S1

In r²SCAN, on a 5×5×3 mesh, the highest filled level is at 1.3518 eV. The settings and the last cycles are below, and then, as a sample of VASP's projections, those of the highest filled band at the first k-point. The atoms are 1 Li, 9 Cl, 2 Pd, 2 Sn, in that order.

```
ENCUT = 500
ISMEAR = 0
SIGMA = 0.03
METAGGA = R2SCAN
LORBIT = 1
RWIGS = 1.28 1.1 1.39 1.39

       N       E                     dE             d eps       ncg     rms          rms(c)
DAV:   8    -0.165873119579E+03    0.32902E-04   -0.21394E-05  4744   0.924E-02    0.147E-02
DAV:   9    -0.165873114873E+03    0.47062E-05   -0.10053E-05  4520   0.843E-02
   1 F= -.16587311E+03 E0= -.16587311E+03  d E =-.835307E-33

band    65 # energy    1.35183725 # occ.  2.00000000
ion      s     py     pz     px    dxy    dyz    dz2    dxz  x2-y2  fy3x2   fxyz   fyz2    fz3   fxz2   fzx2    fx3    tot
    1  0.000  0.000  0.000  0.000  0.000  0.000  0.000  0.000  0.000  0.000  0.000  0.000  0.000  0.000  0.000  0.000  0.000
    2  0.000  0.012  0.001  0.000  0.000  0.000  0.000  0.000  0.000  0.000  0.000  0.000  0.000  0.000  0.000  0.000  0.013
    3  0.000  0.000  0.008  0.000  0.000  0.000  0.000  0.000  0.000  0.000  0.000  0.000  0.000  0.000  0.000  0.000  0.008
    4  0.000  0.000  0.000  0.000  0.000  0.000  0.000  0.000  0.000  0.000  0.000  0.000  0.000  0.000  0.000  0.000  0.000
    5  0.000  0.000  0.003  0.000  0.000  0.000  0.000  0.000  0.000  0.000  0.000  0.000  0.000  0.000  0.000  0.000  0.003
    6  0.000  0.023  0.005  0.000  0.000  0.000  0.000  0.000  0.000  0.000  0.000  0.000  0.000  0.000  0.000  0.000  0.029
    7  0.000  0.006  0.003  0.001  0.000  0.000  0.000  0.000  0.000  0.000  0.000  0.000  0.000  0.000  0.000  0.000  0.009
    8  0.000  0.010  0.000  0.001  0.000  0.000  0.000  0.000  0.000  0.000  0.000  0.000  0.000  0.000  0.000  0.000  0.011
    9  0.000  0.021  0.003  0.014  0.000  0.000  0.000  0.000  0.000  0.000  0.000  0.000  0.000  0.000  0.000  0.000  0.038
   10  0.000  0.000  0.005  0.002  0.000  0.000  0.000  0.000  0.000  0.000  0.000  0.000  0.000  0.000  0.000  0.000  0.007
   11  0.027  0.000  0.001  0.001  0.028  0.025  0.035  0.003  0.284  0.000  0.000  0.000  0.000  0.000  0.000  0.000  0.403
   12  0.015  0.000  0.000  0.000  0.193  0.064  0.006  0.013  0.022  0.000  0.000  0.000  0.000  0.000  0.000  0.000  0.314
   13  0.011  0.000  0.006  0.000  0.000  0.000  0.000  0.000  0.000  0.000  0.000  0.000  0.000  0.000  0.000  0.000  0.018
   14  0.008  0.000  0.002  0.001  0.000  0.000  0.000  0.000  0.000  0.000  0.000  0.000  0.000  0.000  0.000  0.000  0.013
tot    0.063  0.072  0.037  0.022  0.221  0.089  0.042  0.015  0.306  0.000  0.000  0.000  0.000  0.000  0.000  0.000  0.868
```

In LAK, on a 5×5×3 mesh, the highest filled level is at 1.3743 eV. The settings and the last cycles are below, and then, as a sample of VASP's projections, those of the highest filled band at the first k-point. The atoms are 1 Li, 9 Cl, 2 Pd, 2 Sn, in that order.

```
ENCUT = 500
ISMEAR = 0
SIGMA = 0.03
METAGGA = LAK
LORBIT = 1
RWIGS = 1.28 1.1 1.39 1.39

       N       E                     dE             d eps       ncg     rms          rms(c)
DAV:  10     0.935883971688E+02   -0.22542E-04   -0.25483E-05  5152   0.987E-02    0.700E-03
DAV:  11     0.935883926111E+02   -0.45577E-05   -0.13531E-05  4488   0.633E-02
   1 F= 0.93588393E+02 E0= 0.93588393E+02  d E =-.802997E-23

band    65 # energy    1.37425549 # occ.  2.00000000
ion      s     py     pz     px    dxy    dyz    dz2    dxz  x2-y2  fy3x2   fxyz   fyz2    fz3   fxz2   fzx2    fx3    tot
    1  0.000  0.000  0.000  0.000  0.000  0.000  0.000  0.000  0.000  0.000  0.000  0.000  0.000  0.000  0.000  0.000  0.000
    2  0.000  0.012  0.001  0.000  0.000  0.000  0.000  0.000  0.000  0.000  0.000  0.000  0.000  0.000  0.000  0.000  0.013
    3  0.000  0.000  0.008  0.000  0.000  0.000  0.000  0.000  0.000  0.000  0.000  0.000  0.000  0.000  0.000  0.000  0.008
    4  0.000  0.000  0.000  0.000  0.000  0.000  0.000  0.000  0.000  0.000  0.000  0.000  0.000  0.000  0.000  0.000  0.000
    5  0.000  0.000  0.003  0.000  0.000  0.000  0.000  0.000  0.000  0.000  0.000  0.000  0.000  0.000  0.000  0.000  0.003
    6  0.000  0.024  0.005  0.000  0.001  0.000  0.000  0.000  0.000  0.000  0.000  0.000  0.000  0.000  0.000  0.000  0.030
    7  0.000  0.006  0.002  0.001  0.000  0.000  0.000  0.000  0.000  0.000  0.000  0.000  0.000  0.000  0.000  0.000  0.009
    8  0.000  0.010  0.000  0.001  0.000  0.000  0.000  0.000  0.000  0.000  0.000  0.000  0.000  0.000  0.000  0.000  0.011
    9  0.000  0.021  0.003  0.015  0.000  0.000  0.000  0.000  0.000  0.000  0.000  0.000  0.000  0.000  0.000  0.000  0.039
   10  0.000  0.000  0.004  0.002  0.000  0.000  0.000  0.000  0.000  0.000  0.000  0.000  0.000  0.000  0.000  0.000  0.006
   11  0.028  0.000  0.001  0.001  0.034  0.025  0.033  0.003  0.279  0.000  0.000  0.000  0.000  0.000  0.000  0.000  0.404
   12  0.015  0.000  0.000  0.001  0.190  0.065  0.005  0.013  0.018  0.000  0.000  0.000  0.000  0.000  0.000  0.000  0.308
   13  0.012  0.000  0.006  0.000  0.000  0.000  0.000  0.000  0.000  0.000  0.000  0.000  0.000  0.000  0.000  0.000  0.019
   14  0.009  0.000  0.003  0.001  0.000  0.000  0.000  0.000  0.000  0.000  0.000  0.000  0.000  0.000  0.000  0.000  0.013
tot    0.064  0.073  0.037  0.022  0.225  0.091  0.039  0.016  0.297  0.000  0.000  0.000  0.000  0.000  0.000  0.000  0.865
```

The filled states of r²SCAN, per eV and atom, summed from VASP's projections with a Gaussian of standard deviation 0.15 eV, and the two spectra in barns per eV and atom, are below. Rows with next to no filled states are left out.

| Binding energy (eV) | Li s | Li p | Cl s | Cl p | Pd s | Pd p | Pd d | Sn s | Sn p | Sn d | Sn f | At 1.5 keV | At 6 keV |
| --- | --- | --- | --- | --- | --- | --- | --- | --- | --- | --- | --- | --- | --- |
| -0.4 | 0.000 | 0.000 | 0.000 | 0.000 | 0.000 | 0.000 | 0.001 | 0.000 | 0.000 | 0.000 | 0.000 | 27.7 | 0.376 |
| -0.2 | 0.000 | 0.000 | 0.000 | 0.004 | 0.002 | 0.000 | 0.025 | 0.001 | 0.000 | 0.000 | 0.000 | 93.5 | 1.27 |
| 0.0 | 0.000 | 0.000 | 0.000 | 0.020 | 0.006 | 0.001 | 0.107 | 0.003 | 0.002 | 0.000 | 0.000 | 205 | 2.77 |
| 0.2 | 0.000 | 0.000 | 0.000 | 0.038 | 0.010 | 0.001 | 0.154 | 0.005 | 0.003 | 0.000 | 0.000 | 346 | 4.63 |
| 0.4 | 0.000 | 0.000 | 0.001 | 0.091 | 0.014 | 0.002 | 0.232 | 0.006 | 0.004 | 0.001 | 0.000 | 522 | 6.79 |
| 0.6 | 0.000 | 0.000 | 0.001 | 0.155 | 0.016 | 0.003 | 0.369 | 0.006 | 0.005 | 0.001 | 0.001 | 700 | 8.77 |
| 0.8 | 0.000 | 0.000 | 0.001 | 0.154 | 0.008 | 0.003 | 0.393 | 0.003 | 0.003 | 0.001 | 0.001 | 848 | 10.2 |
| 1.0 | 0.000 | 0.000 | 0.001 | 0.161 | 0.003 | 0.004 | 0.463 | 0.003 | 0.004 | 0.002 | 0.001 | 1020 | 12 |
| 1.2 | 0.000 | 0.001 | 0.001 | 0.217 | 0.002 | 0.006 | 0.667 | 0.005 | 0.007 | 0.004 | 0.002 | 1180 | 13.8 |
| 1.4 | 0.001 | 0.001 | 0.001 | 0.278 | 0.002 | 0.006 | 0.614 | 0.006 | 0.009 | 0.005 | 0.002 | 1190 | 14.1 |
| 1.6 | 0.000 | 0.002 | 0.001 | 0.437 | 0.001 | 0.008 | 0.396 | 0.008 | 0.013 | 0.006 | 0.003 | 1070 | 12.8 |
| 1.8 | 0.000 | 0.003 | 0.002 | 0.639 | 0.002 | 0.008 | 0.301 | 0.008 | 0.015 | 0.006 | 0.004 | 957 | 11.5 |
| 2.0 | 0.001 | 0.004 | 0.002 | 0.789 | 0.002 | 0.006 | 0.237 | 0.006 | 0.012 | 0.007 | 0.004 | 880 | 10.5 |
| 2.2 | 0.001 | 0.005 | 0.003 | 0.840 | 0.002 | 0.004 | 0.178 | 0.004 | 0.010 | 0.009 | 0.004 | 787 | 9.34 |
| 2.4 | 0.001 | 0.005 | 0.003 | 0.733 | 0.002 | 0.003 | 0.123 | 0.004 | 0.009 | 0.008 | 0.003 | 669 | 7.95 |
| 2.6 | 0.001 | 0.006 | 0.002 | 0.596 | 0.001 | 0.003 | 0.095 | 0.003 | 0.009 | 0.007 | 0.003 | 558 | 6.72 |
| 2.8 | 0.001 | 0.007 | 0.003 | 0.504 | 0.001 | 0.004 | 0.088 | 0.003 | 0.011 | 0.007 | 0.002 | 476 | 5.88 |
| 3.0 | 0.002 | 0.007 | 0.003 | 0.441 | 0.001 | 0.004 | 0.074 | 0.004 | 0.013 | 0.006 | 0.001 | 417 | 5.34 |
| 3.2 | 0.005 | 0.004 | 0.003 | 0.355 | 0.001 | 0.005 | 0.057 | 0.002 | 0.012 | 0.005 | 0.001 | 398 | 5.3 |
| 3.4 | 0.008 | 0.003 | 0.005 | 0.441 | 0.002 | 0.009 | 0.077 | 0.001 | 0.022 | 0.007 | 0.001 | 435 | 6.06 |
| 3.6 | 0.004 | 0.002 | 0.006 | 0.494 | 0.003 | 0.014 | 0.091 | 0.001 | 0.033 | 0.008 | 0.001 | 496 | 7.22 |
| 3.8 | 0.002 | 0.002 | 0.006 | 0.506 | 0.005 | 0.017 | 0.103 | 0.001 | 0.042 | 0.007 | 0.001 | 544 | 8.27 |
| 4.0 | 0.001 | 0.002 | 0.007 | 0.504 | 0.007 | 0.016 | 0.121 | 0.001 | 0.057 | 0.006 | 0.001 | 568 | 8.98 |
| 4.2 | 0.001 | 0.002 | 0.008 | 0.478 | 0.009 | 0.013 | 0.116 | 0.001 | 0.066 | 0.004 | 0.001 | 556 | 9.05 |
| 4.4 | 0.001 | 0.002 | 0.007 | 0.430 | 0.011 | 0.010 | 0.115 | 0.001 | 0.065 | 0.003 | 0.001 | 499 | 8.22 |
| 4.6 | 0.000 | 0.001 | 0.005 | 0.283 | 0.008 | 0.006 | 0.099 | 0.001 | 0.044 | 0.001 | 0.000 | 404 | 6.57 |
| 4.8 | 0.000 | 0.000 | 0.004 | 0.179 | 0.004 | 0.003 | 0.081 | 0.001 | 0.023 | 0.001 | 0.000 | 315 | 4.94 |
| 5.0 | 0.000 | 0.000 | 0.005 | 0.141 | 0.008 | 0.001 | 0.072 | 0.001 | 0.011 | 0.000 | 0.000 | 278 | 4.23 |
| 5.2 | 0.000 | 0.000 | 0.007 | 0.182 | 0.018 | 0.002 | 0.097 | 0.001 | 0.005 | 0.000 | 0.000 | 287 | 4.3 |
| 5.4 | 0.000 | 0.000 | 0.005 | 0.196 | 0.020 | 0.002 | 0.114 | 0.001 | 0.004 | 0.000 | 0.000 | 272 | 4.04 |
| 5.6 | 0.000 | 0.000 | 0.002 | 0.111 | 0.012 | 0.001 | 0.071 | 0.001 | 0.002 | 0.000 | 0.000 | 190 | 2.78 |
| 5.8 | 0.000 | 0.000 | 0.000 | 0.021 | 0.002 | 0.000 | 0.014 | 0.000 | 0.000 | 0.000 | 0.000 | 86.4 | 1.26 |
| 6.0 | 0.000 | 0.000 | 0.000 | 0.001 | 0.000 | 0.000 | 0.001 | 0.000 | 0.000 | 0.000 | 0.000 | 24.1 | 0.347 |
| 6.8 | 0.000 | 0.000 | 0.001 | 0.002 | 0.000 | 0.000 | 0.000 | 0.004 | 0.000 | 0.000 | 0.000 | 48.3 | 2.33 |
| 7.0 | 0.000 | 0.000 | 0.012 | 0.034 | 0.002 | 0.001 | 0.004 | 0.062 | 0.000 | 0.000 | 0.000 | 138 | 6.65 |
| 7.2 | 0.000 | 0.000 | 0.035 | 0.104 | 0.007 | 0.004 | 0.013 | 0.188 | 0.000 | 0.000 | 0.000 | 231 | 11.2 |
| 7.4 | 0.000 | 0.000 | 0.034 | 0.106 | 0.007 | 0.004 | 0.014 | 0.191 | 0.000 | 0.000 | 0.001 | 233 | 11.3 |
| 7.6 | 0.000 | 0.000 | 0.011 | 0.036 | 0.003 | 0.001 | 0.005 | 0.066 | 0.000 | 0.000 | 0.000 | 141 | 6.83 |
| 7.8 | 0.000 | 0.000 | 0.001 | 0.003 | 0.000 | 0.000 | 0.000 | 0.005 | 0.000 | 0.000 | 0.000 | 50.5 | 2.44 |
| 14.2 | 0.000 | 0.000 | 0.001 | 0.000 | 0.000 | 0.000 | 0.000 | 0.000 | 0.000 | 0.000 | 0.000 | 37.1 | 1.3 |
| 14.4 | 0.000 | 0.000 | 0.031 | 0.000 | 0.000 | 0.000 | 0.000 | 0.000 | 0.000 | 0.001 | 0.000 | 155 | 5.44 |
| 14.6 | 0.000 | 0.001 | 0.230 | 0.000 | 0.000 | 0.000 | 0.000 | 0.000 | 0.002 | 0.005 | 0.000 | 410 | 14.4 |
| 14.8 | 0.000 | 0.001 | 0.498 | 0.001 | 0.000 | 0.000 | 0.001 | 0.000 | 0.006 | 0.010 | 0.001 | 745 | 26.1 |
| 15.0 | 0.001 | 0.002 | 0.792 | 0.002 | 0.000 | 0.001 | 0.002 | 0.001 | 0.011 | 0.014 | 0.001 | 984 | 34.5 |
| 15.2 | 0.001 | 0.001 | 0.697 | 0.002 | 0.000 | 0.001 | 0.002 | 0.003 | 0.010 | 0.012 | 0.001 | 995 | 35.1 |
| 15.4 | 0.001 | 0.001 | 0.492 | 0.003 | 0.000 | 0.001 | 0.002 | 0.010 | 0.006 | 0.007 | 0.001 | 893 | 31.8 |
| 15.6 | 0.001 | 0.001 | 0.566 | 0.004 | 0.001 | 0.005 | 0.004 | 0.019 | 0.004 | 0.002 | 0.001 | 844 | 30.4 |
| 15.8 | 0.000 | 0.000 | 0.589 | 0.004 | 0.003 | 0.007 | 0.006 | 0.017 | 0.003 | 0.001 | 0.001 | 786 | 28.5 |
| 16.0 | 0.000 | 0.000 | 0.419 | 0.003 | 0.005 | 0.004 | 0.007 | 0.010 | 0.002 | 0.001 | 0.000 | 625 | 22.6 |
| 16.2 | 0.000 | 0.000 | 0.265 | 0.002 | 0.006 | 0.002 | 0.007 | 0.003 | 0.000 | 0.000 | 0.000 | 396 | 14.2 |
| 16.4 | 0.000 | 0.000 | 0.068 | 0.000 | 0.002 | 0.000 | 0.002 | 0.001 | 0.000 | 0.000 | 0.000 | 183 | 6.57 |
| 16.6 | 0.000 | 0.000 | 0.004 | 0.000 | 0.000 | 0.000 | 0.000 | 0.000 | 0.000 | 0.000 | 0.000 | 55.3 | 1.98 |
| 21.4 | 0.000 | 0.000 | 0.000 | 0.000 | 0.000 | 0.000 | 0.000 | 0.000 | 0.000 | 0.005 | 0.000 | 506 | 6.67 |
| 21.6 | 0.000 | 0.000 | 0.000 | 0.000 | 0.000 | 0.000 | 0.000 | 0.000 | 0.000 | 0.167 | 0.000 | 2110 | 27.8 |
| 21.8 | 0.000 | 0.000 | 0.002 | 0.001 | 0.000 | 0.000 | 0.001 | 0.000 | 0.000 | 1.347 | 0.000 | 5120 | 67.5 |
| 22.0 | 0.000 | 0.000 | 0.009 | 0.003 | 0.000 | 0.001 | 0.001 | 0.000 | 0.000 | 2.942 | 0.000 | 7310 | 96.5 |
| 22.2 | 0.000 | 0.000 | 0.010 | 0.004 | 0.000 | 0.000 | 0.001 | 0.000 | 0.000 | 2.033 | 0.000 | 6190 | 81.8 |
| 22.4 | 0.000 | 0.000 | 0.003 | 0.001 | 0.000 | 0.000 | 0.000 | 0.000 | 0.000 | 0.446 | 0.000 | 3120 | 41.3 |
| 22.6 | 0.000 | 0.000 | 0.000 | 0.000 | 0.000 | 0.000 | 0.000 | 0.000 | 0.000 | 0.025 | 0.000 | 932 | 12.3 |

The peaks at 1.5 keV are below. A peak's place in LAK is the energy that has the same share of the electrons above it.

| Phase | Binding energy (eV) | In LAK (eV) | Height (b/eV per atom) | Made of |
| --- | --- | --- | --- | --- |
| S1 | 1.3 ± <0.1 | 1.3 | 1210 | Pd d 85%, Cl p 12% |
| S1 | 4.0 ± <0.1 | 4.0 | 568 | Cl p 45%, Pd d 36% |
| S1 | 7.3 ± 0.1 | 7.2 | 248 | Sn s 56%, Cl p 17%, Cl s 16% |
| S1 | 15.1 ± 0.2 | 15.3 | 1020 | Cl s 94% |
| S1 | 22.0 ± 0.2 | 22.2 | 7310 | Sn d 100% |

### SnCl4, a competing phase

In r²SCAN, on a 6×5×3 mesh, the highest filled level is at -0.7767 eV. The settings and the last cycles are below, and then, as a sample of VASP's projections, those of the highest filled band at the first k-point. The atoms are 8 Cl, 2 Sn, in that order.

```
ENCUT = 500
ISMEAR = 0
SIGMA = 0.03
METAGGA = R2SCAN
LORBIT = 1
RWIGS = 1.1 1.39

       N       E                     dE             d eps       ncg     rms          rms(c)
DAV:   7    -0.108902292722E+03    0.40089E-04   -0.42057E-05  5040   0.613E-02    0.729E-03
DAV:   8    -0.108902284376E+03    0.83462E-05   -0.28795E-06  2936   0.602E-02
   1 F= -.10890228E+03 E0= -.10890228E+03  d E =-.305492E-17

band    42 # energy   -0.77669280 # occ.  2.00000000
ion      s     py     pz     px    dxy    dyz    dz2    dxz  x2-y2  fy3x2   fxyz   fyz2    fz3   fxz2   fzx2    fx3    tot
    1  0.000  0.071  0.001  0.004  0.000  0.000  0.000  0.000  0.000  0.000  0.000  0.000  0.000  0.000  0.000  0.000  0.076
    2  0.000  0.071  0.001  0.004  0.000  0.000  0.000  0.000  0.000  0.000  0.000  0.000  0.000  0.000  0.000  0.000  0.076
    3  0.000  0.066  0.000  0.025  0.000  0.000  0.000  0.000  0.000  0.000  0.000  0.000  0.000  0.000  0.000  0.000  0.091
    4  0.000  0.066  0.000  0.025  0.000  0.000  0.000  0.000  0.000  0.000  0.000  0.000  0.000  0.000  0.000  0.000  0.091
    5  0.000  0.071  0.001  0.004  0.000  0.000  0.000  0.000  0.000  0.000  0.000  0.000  0.000  0.000  0.000  0.000  0.076
    6  0.000  0.071  0.001  0.004  0.000  0.000  0.000  0.000  0.000  0.000  0.000  0.000  0.000  0.000  0.000  0.000  0.076
    7  0.000  0.066  0.000  0.025  0.000  0.000  0.000  0.000  0.000  0.000  0.000  0.000  0.000  0.000  0.000  0.000  0.091
    8  0.000  0.066  0.000  0.025  0.000  0.000  0.000  0.000  0.000  0.000  0.000  0.000  0.000  0.000  0.000  0.000  0.091
    9  0.000  0.000  0.000  0.000  0.000  0.000  0.002  0.004  0.001  0.001  0.000  0.000  0.000  0.000  0.000  0.000  0.009
   10  0.000  0.000  0.000  0.000  0.000  0.000  0.002  0.004  0.001  0.001  0.000  0.000  0.000  0.000  0.000  0.000  0.009
tot    0.000  0.551  0.002  0.114  0.000  0.000  0.004  0.009  0.002  0.002  0.000  0.000  0.000  0.000  0.000  0.000  0.687
```

In LAK, on a 6×5×3 mesh, the highest filled level is at -0.8268 eV. The settings and the last cycles are below, and then, as a sample of VASP's projections, those of the highest filled band at the first k-point. The atoms are 8 Cl, 2 Sn, in that order.

```
ENCUT = 500
ISMEAR = 0
SIGMA = 0.03
METAGGA = LAK
LORBIT = 1
RWIGS = 1.1 1.39

       N       E                     dE             d eps       ncg     rms          rms(c)
DAV:   9     0.494701920598E+02   -0.11592E-04   -0.70251E-06  2928   0.111E-01    0.523E-03
DAV:  10     0.494701908362E+02   -0.12236E-05   -0.40589E-06  2832   0.515E-02
   1 F= 0.49470191E+02 E0= 0.49470191E+02  d E =-.300637E-14

band    42 # energy   -0.82681902 # occ.  2.00000000
ion      s     py     pz     px    dxy    dyz    dz2    dxz  x2-y2  fy3x2   fxyz   fyz2    fz3   fxz2   fzx2    fx3    tot
    1  0.000  0.071  0.001  0.004  0.000  0.000  0.000  0.000  0.000  0.000  0.000  0.000  0.000  0.000  0.000  0.000  0.076
    2  0.000  0.071  0.001  0.004  0.000  0.000  0.000  0.000  0.000  0.000  0.000  0.000  0.000  0.000  0.000  0.000  0.076
    3  0.000  0.065  0.000  0.024  0.000  0.000  0.000  0.000  0.000  0.000  0.000  0.000  0.000  0.000  0.000  0.000  0.090
    4  0.000  0.066  0.000  0.026  0.000  0.000  0.000  0.000  0.000  0.000  0.000  0.000  0.000  0.000  0.000  0.000  0.093
    5  0.000  0.071  0.001  0.005  0.000  0.000  0.000  0.000  0.000  0.000  0.000  0.000  0.000  0.000  0.000  0.000  0.076
    6  0.000  0.071  0.001  0.005  0.000  0.000  0.000  0.000  0.000  0.000  0.000  0.000  0.000  0.000  0.000  0.000  0.076
    7  0.000  0.065  0.000  0.024  0.000  0.000  0.000  0.000  0.000  0.000  0.000  0.000  0.000  0.000  0.000  0.000  0.090
    8  0.000  0.066  0.000  0.026  0.000  0.000  0.000  0.000  0.000  0.000  0.000  0.000  0.000  0.000  0.000  0.000  0.093
    9  0.000  0.000  0.000  0.000  0.000  0.000  0.002  0.004  0.001  0.001  0.000  0.000  0.000  0.000  0.000  0.000  0.009
   10  0.000  0.000  0.000  0.000  0.000  0.000  0.002  0.004  0.001  0.001  0.000  0.000  0.000  0.000  0.000  0.000  0.009
tot    0.000  0.547  0.003  0.117  0.000  0.000  0.004  0.009  0.002  0.002  0.000  0.000  0.000  0.000  0.000  0.000  0.686
```

The filled states of r²SCAN, per eV and atom, summed from VASP's projections with a Gaussian of standard deviation 0.15 eV, and the two spectra in barns per eV and atom, are below. Rows with next to no filled states are left out.

| Binding energy (eV) | Cl s | Cl p | Cl d | Sn s | Sn p | Sn d | Sn f | At 1.5 keV | At 6 keV |
| --- | --- | --- | --- | --- | --- | --- | --- | --- | --- |
| -0.4 | 0.000 | 0.005 | 0.000 | 0.000 | 0.000 | 0.000 | 0.000 | 53.9 | 0.572 |
| -0.2 | 0.000 | 0.132 | 0.000 | 0.000 | 0.000 | 0.002 | 0.001 | 212 | 2.25 |
| 0.0 | 0.000 | 0.861 | 0.001 | 0.000 | 0.001 | 0.010 | 0.005 | 509 | 5.42 |
| 0.2 | 0.001 | 1.728 | 0.002 | 0.000 | 0.002 | 0.019 | 0.011 | 792 | 8.48 |
| 0.4 | 0.002 | 1.719 | 0.002 | 0.001 | 0.004 | 0.020 | 0.011 | 880 | 9.51 |
| 0.6 | 0.003 | 1.375 | 0.002 | 0.001 | 0.006 | 0.017 | 0.009 | 790 | 8.7 |
| 0.8 | 0.004 | 1.021 | 0.001 | 0.001 | 0.008 | 0.016 | 0.006 | 659 | 7.45 |
| 1.0 | 0.005 | 0.882 | 0.001 | 0.001 | 0.010 | 0.019 | 0.005 | 570 | 6.58 |
| 1.2 | 0.004 | 0.830 | 0.001 | 0.001 | 0.009 | 0.020 | 0.004 | 509 | 5.9 |
| 1.4 | 0.004 | 0.753 | 0.001 | 0.001 | 0.006 | 0.019 | 0.003 | 413 | 4.78 |
| 1.6 | 0.002 | 0.398 | 0.000 | 0.000 | 0.003 | 0.011 | 0.001 | 261 | 3.02 |
| 1.8 | 0.000 | 0.070 | 0.000 | 0.000 | 0.001 | 0.002 | 0.000 | 126 | 1.6 |
| 2.0 | 0.000 | 0.017 | 0.000 | 0.000 | 0.003 | 0.000 | 0.000 | 110 | 2.04 |
| 2.2 | 0.006 | 0.190 | 0.002 | 0.000 | 0.046 | 0.003 | 0.000 | 249 | 5.2 |
| 2.4 | 0.020 | 0.627 | 0.005 | 0.000 | 0.150 | 0.010 | 0.001 | 466 | 9.76 |
| 2.6 | 0.024 | 0.843 | 0.007 | 0.000 | 0.198 | 0.013 | 0.002 | 598 | 12.5 |
| 2.8 | 0.020 | 0.771 | 0.006 | 0.000 | 0.179 | 0.011 | 0.001 | 547 | 11.4 |
| 3.0 | 0.010 | 0.416 | 0.003 | 0.000 | 0.096 | 0.005 | 0.001 | 356 | 7.42 |
| 3.2 | 0.002 | 0.099 | 0.001 | 0.000 | 0.023 | 0.001 | 0.000 | 159 | 3.31 |
| 3.4 | 0.000 | 0.007 | 0.000 | 0.000 | 0.002 | 0.000 | 0.000 | 46 | 0.958 |
| 5.2 | 0.000 | 0.001 | 0.000 | 0.002 | 0.000 | 0.000 | 0.000 | 52.8 | 2.49 |
| 5.4 | 0.014 | 0.037 | 0.001 | 0.047 | 0.000 | 0.000 | 0.000 | 181 | 8.52 |
| 5.6 | 0.080 | 0.214 | 0.006 | 0.271 | 0.000 | 0.000 | 0.002 | 339 | 16 |
| 5.8 | 0.085 | 0.230 | 0.007 | 0.291 | 0.000 | 0.000 | 0.002 | 347 | 16.3 |
| 6.0 | 0.017 | 0.046 | 0.001 | 0.058 | 0.000 | 0.000 | 0.000 | 194 | 9.15 |
| 6.2 | 0.001 | 0.002 | 0.000 | 0.002 | 0.000 | 0.000 | 0.000 | 59.4 | 2.8 |
| 13.0 | 0.015 | 0.000 | 0.000 | 0.000 | 0.000 | 0.000 | 0.000 | 318 | 11 |
| 13.2 | 0.352 | 0.001 | 0.000 | 0.000 | 0.009 | 0.010 | 0.001 | 1050 | 36.2 |
| 13.4 | 1.701 | 0.007 | 0.000 | 0.001 | 0.045 | 0.050 | 0.003 | 1920 | 66.5 |
| 13.6 | 1.827 | 0.007 | 0.000 | 0.001 | 0.048 | 0.054 | 0.003 | 2000 | 69.1 |
| 13.8 | 0.469 | 0.002 | 0.000 | 0.001 | 0.012 | 0.014 | 0.001 | 1240 | 43.1 |
| 14.0 | 0.111 | 0.002 | 0.000 | 0.010 | 0.001 | 0.001 | 0.001 | 664 | 24 |
| 14.2 | 0.469 | 0.009 | 0.001 | 0.057 | 0.000 | 0.000 | 0.004 | 619 | 23.4 |
| 14.4 | 0.565 | 0.010 | 0.001 | 0.068 | 0.000 | 0.000 | 0.004 | 605 | 23.1 |
| 14.6 | 0.176 | 0.003 | 0.000 | 0.021 | 0.000 | 0.000 | 0.001 | 372 | 14.2 |
| 14.8 | 0.016 | 0.000 | 0.000 | 0.002 | 0.000 | 0.000 | 0.000 | 133 | 5.07 |
| 20.4 | 0.000 | 0.000 | 0.000 | 0.000 | 0.000 | 0.044 | 0.000 | 1550 | 20.4 |
| 20.6 | 0.001 | 0.000 | 0.000 | 0.000 | 0.000 | 0.798 | 0.000 | 4950 | 65.3 |
| 20.8 | 0.013 | 0.005 | 0.001 | 0.000 | 0.000 | 3.230 | 0.000 | 9230 | 122 |
| 21.0 | 0.034 | 0.012 | 0.003 | 0.000 | 0.001 | 4.073 | 0.000 | 10100 | 134 |
| 21.2 | 0.015 | 0.005 | 0.002 | 0.000 | 0.001 | 1.459 | 0.000 | 6510 | 86.2 |
| 21.4 | 0.001 | 0.000 | 0.000 | 0.000 | 0.000 | 0.105 | 0.000 | 2390 | 31.7 |
| 21.6 | 0.000 | 0.000 | 0.000 | 0.000 | 0.000 | 0.001 | 0.000 | 496 | 6.58 |

The peaks at 1.5 keV are below. A peak's place in LAK is the energy that has the same share of the electrons above it.

| Phase | Binding energy (eV) | In LAK (eV) | Height (b/eV per atom) | Made of |
| --- | --- | --- | --- | --- |
| SnCl4 | 0.4 ± <0.1 | 0.4 | 880 | Cl p 92% |
| SnCl4 | 2.6 ± <0.1 | 2.6 | 598 | Cl p 62%, Sn p 27% |
| SnCl4 | 5.7 ± 0.1 | 5.6 | 370 | Sn s 53%, Cl s 24%, Cl p 23% |
| SnCl4 | 13.5 ± 0.2 | 13.7 | 2100 | Cl s 91% |
| SnCl4 | 20.9 ± 0.1 | 21.0 | 10300 | Sn d 100% |

### Li2SnCl6, a competing phase

In r²SCAN, on a 5×5×3 mesh, the highest filled level is at 0.4274 eV. The settings and the last cycles are below, and then, as a sample of VASP's projections, those of the highest filled band at the first k-point. The atoms are 4 Li, 12 Cl, 2 Sn, in that order.

```
ENCUT = 500
ISMEAR = 0
SIGMA = 0.03
METAGGA = R2SCAN
LORBIT = 1
RWIGS = 1.28 1.1 1.39

       N       E                     dE             d eps       ncg     rms          rms(c)
DAV:   6    -0.166653804687E+03    0.10645E-03   -0.73035E-04  4872   0.192E-01    0.454E-02
DAV:   7    -0.166653787643E+03    0.17044E-04   -0.53098E-05  3072   0.700E-02
   1 F= -.16665379E+03 E0= -.16665379E+03  d E =-.265340E-19

band    62 # energy    0.42742736 # occ.  2.00000000
ion      s     py     pz     px    dxy    dyz    dz2    dxz  x2-y2  fy3x2   fxyz   fyz2    fz3   fxz2   fzx2    fx3    tot
    1  0.000  0.000  0.000  0.000  0.000  0.000  0.000  0.000  0.000  0.000  0.000  0.000  0.000  0.000  0.000  0.000  0.001
    2  0.000  0.000  0.000  0.000  0.000  0.000  0.000  0.000  0.000  0.000  0.000  0.000  0.000  0.000  0.000  0.000  0.001
    3  0.000  0.000  0.000  0.000  0.000  0.000  0.000  0.000  0.000  0.000  0.000  0.000  0.000  0.000  0.000  0.000  0.001
    4  0.000  0.000  0.000  0.000  0.000  0.000  0.000  0.000  0.000  0.000  0.000  0.000  0.000  0.000  0.000  0.000  0.001
    5  0.000  0.001  0.030  0.042  0.000  0.000  0.000  0.000  0.000  0.000  0.000  0.000  0.000  0.000  0.000  0.000  0.074
    6  0.000  0.001  0.030  0.042  0.000  0.000  0.000  0.000  0.000  0.000  0.000  0.000  0.000  0.000  0.000  0.000  0.074
    7  0.000  0.000  0.022  0.000  0.000  0.000  0.000  0.000  0.000  0.000  0.000  0.000  0.000  0.000  0.000  0.000  0.022
    8  0.000  0.000  0.022  0.000  0.000  0.000  0.000  0.000  0.000  0.000  0.000  0.000  0.000  0.000  0.000  0.000  0.022
    9  0.000  0.001  0.030  0.042  0.000  0.000  0.000  0.000  0.000  0.000  0.000  0.000  0.000  0.000  0.000  0.000  0.074
   10  0.000  0.001  0.030  0.042  0.000  0.000  0.000  0.000  0.000  0.000  0.000  0.000  0.000  0.000  0.000  0.000  0.074
   11  0.000  0.001  0.030  0.042  0.000  0.000  0.000  0.000  0.000  0.000  0.000  0.000  0.000  0.000  0.000  0.000  0.074
   12  0.000  0.001  0.030  0.042  0.000  0.000  0.000  0.000  0.000  0.000  0.000  0.000  0.000  0.000  0.000  0.000  0.074
   13  0.000  0.000  0.022  0.000  0.000  0.000  0.000  0.000  0.000  0.000  0.000  0.000  0.000  0.000  0.000  0.000  0.022
   14  0.000  0.000  0.022  0.000  0.000  0.000  0.000  0.000  0.000  0.000  0.000  0.000  0.000  0.000  0.000  0.000  0.022
   15  0.000  0.001  0.030  0.042  0.000  0.000  0.000  0.000  0.000  0.000  0.000  0.000  0.000  0.000  0.000  0.000  0.074
   16  0.000  0.001  0.030  0.042  0.000  0.000  0.000  0.000  0.000  0.000  0.000  0.000  0.000  0.000  0.000  0.000  0.074
   17  0.000  0.000  0.000  0.000  0.000  0.000  0.000  0.000  0.000  0.000  0.000  0.000  0.000  0.000  0.000  0.000  0.000
   18  0.000  0.000  0.000  0.000  0.000  0.000  0.000  0.000  0.000  0.000  0.000  0.000  0.000  0.000  0.000  0.000  0.000
tot    0.000  0.013  0.331  0.339  0.000  0.000  0.000  0.000  0.000  0.000  0.000  0.001  0.000  0.000  0.000  0.000  0.685
```

In LAK, on a 5×5×3 mesh, the highest filled level is at 0.3937 eV. The settings and the last cycles are below, and then, as a sample of VASP's projections, those of the highest filled band at the first k-point. The atoms are 4 Li, 12 Cl, 2 Sn, in that order.

```
ENCUT = 500
ISMEAR = 0
SIGMA = 0.03
METAGGA = LAK
LORBIT = 1
RWIGS = 1.28 1.1 1.39

       N       E                     dE             d eps       ncg     rms          rms(c)
DAV:   8     0.183959650254E+02   -0.41302E-04   -0.14867E-05  2472   0.706E-02    0.207E-02
DAV:   9     0.183959679872E+02    0.29619E-05   -0.12539E-05  2288   0.578E-02
   1 F= 0.18395968E+02 E0= 0.18395968E+02  d E =-.362490E-14

band    62 # energy    0.39369393 # occ.  2.00000000
ion      s     py     pz     px    dxy    dyz    dz2    dxz  x2-y2  fy3x2   fxyz   fyz2    fz3   fxz2   fzx2    fx3    tot
    1  0.000  0.000  0.000  0.000  0.000  0.000  0.000  0.000  0.000  0.000  0.000  0.000  0.000  0.000  0.000  0.000  0.001
    2  0.000  0.000  0.000  0.000  0.000  0.000  0.000  0.000  0.000  0.000  0.000  0.000  0.000  0.000  0.000  0.000  0.001
    3  0.000  0.000  0.000  0.000  0.000  0.000  0.000  0.000  0.000  0.000  0.000  0.000  0.000  0.000  0.000  0.000  0.001
    4  0.000  0.000  0.000  0.000  0.000  0.000  0.000  0.000  0.000  0.000  0.000  0.000  0.000  0.000  0.000  0.000  0.001
    5  0.000  0.002  0.030  0.042  0.000  0.000  0.000  0.000  0.000  0.000  0.000  0.000  0.000  0.000  0.000  0.000  0.074
    6  0.000  0.002  0.030  0.042  0.000  0.000  0.000  0.000  0.000  0.000  0.000  0.000  0.000  0.000  0.000  0.000  0.074
    7  0.000  0.000  0.022  0.000  0.000  0.000  0.000  0.000  0.000  0.000  0.000  0.000  0.000  0.000  0.000  0.000  0.022
    8  0.000  0.000  0.022  0.000  0.000  0.000  0.000  0.000  0.000  0.000  0.000  0.000  0.000  0.000  0.000  0.000  0.022
    9  0.000  0.002  0.030  0.042  0.000  0.000  0.000  0.000  0.000  0.000  0.000  0.000  0.000  0.000  0.000  0.000  0.074
   10  0.000  0.002  0.030  0.042  0.000  0.000  0.000  0.000  0.000  0.000  0.000  0.000  0.000  0.000  0.000  0.000  0.074
   11  0.000  0.002  0.030  0.042  0.000  0.000  0.000  0.000  0.000  0.000  0.000  0.000  0.000  0.000  0.000  0.000  0.074
   12  0.000  0.002  0.030  0.042  0.000  0.000  0.000  0.000  0.000  0.000  0.000  0.000  0.000  0.000  0.000  0.000  0.074
   13  0.000  0.000  0.022  0.000  0.000  0.000  0.000  0.000  0.000  0.000  0.000  0.000  0.000  0.000  0.000  0.000  0.022
   14  0.000  0.000  0.022  0.000  0.000  0.000  0.000  0.000  0.000  0.000  0.000  0.000  0.000  0.000  0.000  0.000  0.022
   15  0.000  0.002  0.030  0.042  0.000  0.000  0.000  0.000  0.000  0.000  0.000  0.000  0.000  0.000  0.000  0.000  0.074
   16  0.000  0.002  0.030  0.042  0.000  0.000  0.000  0.000  0.000  0.000  0.000  0.000  0.000  0.000  0.000  0.000  0.074
   17  0.000  0.000  0.000  0.000  0.000  0.000  0.000  0.000  0.000  0.000  0.000  0.000  0.000  0.000  0.000  0.000  0.000
   18  0.000  0.000  0.000  0.000  0.000  0.000  0.000  0.000  0.000  0.000  0.000  0.000  0.000  0.000  0.000  0.000  0.000
tot    0.000  0.013  0.330  0.339  0.000  0.000  0.000  0.000  0.000  0.000  0.000  0.001  0.000  0.000  0.000  0.000  0.684
```

The filled states of r²SCAN, per eV and atom, summed from VASP's projections with a Gaussian of standard deviation 0.15 eV, and the two spectra in barns per eV and atom, are below. Rows with next to no filled states are left out.

| Binding energy (eV) | Li s | Li p | Li d | Cl s | Cl p | Sn s | Sn p | Sn d | Sn f | At 1.5 keV | At 6 keV |
| --- | --- | --- | --- | --- | --- | --- | --- | --- | --- | --- | --- |
| -0.4 | 0.000 | 0.000 | 0.000 | 0.000 | 0.001 | 0.000 | 0.000 | 0.000 | 0.000 | 13.7 | 0.142 |
| -0.2 | 0.000 | 0.000 | 0.000 | 0.000 | 0.028 | 0.000 | 0.000 | 0.000 | 0.000 | 63 | 0.654 |
| 0.0 | 0.000 | 0.001 | 0.001 | 0.000 | 0.249 | 0.000 | 0.000 | 0.000 | 0.001 | 181 | 1.89 |
| 0.2 | 0.000 | 0.003 | 0.003 | 0.000 | 0.705 | 0.000 | 0.001 | 0.001 | 0.002 | 351 | 3.69 |
| 0.4 | 0.001 | 0.006 | 0.007 | 0.001 | 1.008 | 0.000 | 0.001 | 0.003 | 0.004 | 505 | 5.35 |
| 0.6 | 0.001 | 0.008 | 0.009 | 0.002 | 1.146 | 0.000 | 0.002 | 0.009 | 0.005 | 593 | 6.36 |
| 0.8 | 0.001 | 0.011 | 0.008 | 0.002 | 1.089 | 0.000 | 0.003 | 0.016 | 0.004 | 606 | 6.6 |
| 1.0 | 0.001 | 0.016 | 0.005 | 0.002 | 0.946 | 0.001 | 0.005 | 0.017 | 0.004 | 568 | 6.3 |
| 1.2 | 0.002 | 0.020 | 0.003 | 0.003 | 0.853 | 0.001 | 0.006 | 0.015 | 0.003 | 512 | 5.76 |
| 1.4 | 0.004 | 0.021 | 0.002 | 0.003 | 0.757 | 0.001 | 0.006 | 0.012 | 0.003 | 453 | 5.16 |
| 1.6 | 0.007 | 0.018 | 0.002 | 0.003 | 0.652 | 0.001 | 0.007 | 0.010 | 0.003 | 391 | 4.51 |
| 1.8 | 0.008 | 0.014 | 0.002 | 0.004 | 0.548 | 0.001 | 0.006 | 0.009 | 0.002 | 328 | 3.83 |
| 2.0 | 0.007 | 0.009 | 0.001 | 0.003 | 0.408 | 0.001 | 0.005 | 0.007 | 0.001 | 272 | 3.22 |
| 2.2 | 0.011 | 0.008 | 0.001 | 0.004 | 0.369 | 0.001 | 0.004 | 0.007 | 0.001 | 232 | 2.77 |
| 2.4 | 0.015 | 0.008 | 0.001 | 0.004 | 0.354 | 0.001 | 0.003 | 0.007 | 0.000 | 192 | 2.3 |
| 2.6 | 0.010 | 0.004 | 0.001 | 0.002 | 0.198 | 0.000 | 0.002 | 0.004 | 0.000 | 142 | 1.83 |
| 2.8 | 0.004 | 0.001 | 0.000 | 0.001 | 0.090 | 0.000 | 0.007 | 0.001 | 0.000 | 128 | 2.13 |
| 3.0 | 0.001 | 0.003 | 0.001 | 0.005 | 0.211 | 0.000 | 0.043 | 0.000 | 0.001 | 191 | 3.77 |
| 3.2 | 0.002 | 0.006 | 0.001 | 0.011 | 0.431 | 0.000 | 0.089 | 0.001 | 0.002 | 283 | 5.78 |
| 3.4 | 0.004 | 0.009 | 0.002 | 0.016 | 0.514 | 0.000 | 0.103 | 0.001 | 0.002 | 307 | 6.3 |
| 3.6 | 0.004 | 0.006 | 0.001 | 0.011 | 0.324 | 0.000 | 0.064 | 0.000 | 0.001 | 225 | 4.61 |
| 3.8 | 0.001 | 0.001 | 0.000 | 0.002 | 0.063 | 0.000 | 0.012 | 0.000 | 0.000 | 105 | 2.15 |
| 4.0 | 0.000 | 0.000 | 0.000 | 0.000 | 0.003 | 0.000 | 0.001 | 0.000 | 0.000 | 29.6 | 0.607 |
| 5.8 | 0.000 | 0.000 | 0.000 | 0.003 | 0.008 | 0.010 | 0.000 | 0.000 | 0.000 | 67.1 | 3.19 |
| 6.0 | 0.000 | 0.001 | 0.000 | 0.027 | 0.075 | 0.098 | 0.000 | 0.000 | 0.000 | 153 | 7.31 |
| 6.2 | 0.001 | 0.001 | 0.000 | 0.049 | 0.140 | 0.183 | 0.000 | 0.000 | 0.000 | 193 | 9.2 |
| 6.4 | 0.000 | 0.000 | 0.000 | 0.018 | 0.052 | 0.068 | 0.000 | 0.000 | 0.000 | 134 | 6.38 |
| 6.6 | 0.000 | 0.000 | 0.000 | 0.001 | 0.004 | 0.005 | 0.000 | 0.000 | 0.000 | 51.2 | 2.44 |
| 13.0 | 0.000 | 0.000 | 0.000 | 0.008 | 0.000 | 0.000 | 0.000 | 0.000 | 0.000 | 151 | 5.21 |
| 13.2 | 0.000 | 0.000 | 0.000 | 0.179 | 0.000 | 0.000 | 0.000 | 0.005 | 0.000 | 488 | 16.9 |
| 13.4 | 0.001 | 0.002 | 0.001 | 0.787 | 0.000 | 0.000 | 0.001 | 0.022 | 0.000 | 940 | 32.7 |
| 13.6 | 0.001 | 0.002 | 0.001 | 0.829 | 0.001 | 0.000 | 0.004 | 0.018 | 0.001 | 1240 | 43.5 |
| 13.8 | 0.001 | 0.003 | 0.001 | 0.973 | 0.003 | 0.001 | 0.018 | 0.003 | 0.003 | 1310 | 46.8 |
| 14.0 | 0.002 | 0.003 | 0.001 | 0.973 | 0.004 | 0.001 | 0.020 | 0.000 | 0.003 | 1120 | 40.2 |
| 14.2 | 0.001 | 0.001 | 0.000 | 0.334 | 0.001 | 0.001 | 0.007 | 0.000 | 0.001 | 711 | 25.8 |
| 14.4 | 0.000 | 0.001 | 0.000 | 0.139 | 0.002 | 0.010 | 0.001 | 0.000 | 0.000 | 437 | 16.1 |
| 14.6 | 0.001 | 0.001 | 0.000 | 0.327 | 0.004 | 0.030 | 0.000 | 0.000 | 0.000 | 375 | 14 |
| 14.8 | 0.001 | 0.001 | 0.000 | 0.234 | 0.003 | 0.021 | 0.000 | 0.000 | 0.000 | 294 | 11.1 |
| 15.0 | 0.000 | 0.000 | 0.000 | 0.046 | 0.001 | 0.004 | 0.000 | 0.000 | 0.000 | 146 | 5.51 |
| 15.2 | 0.000 | 0.000 | 0.000 | 0.003 | 0.000 | 0.000 | 0.000 | 0.000 | 0.000 | 42.6 | 1.61 |
| 20.6 | 0.000 | 0.000 | 0.000 | 0.000 | 0.000 | 0.000 | 0.000 | 0.008 | 0.000 | 664 | 8.76 |
| 20.8 | 0.000 | 0.000 | 0.000 | 0.000 | 0.000 | 0.000 | 0.000 | 0.276 | 0.000 | 2400 | 31.6 |
| 21.0 | 0.000 | 0.000 | 0.000 | 0.002 | 0.001 | 0.000 | 0.000 | 1.667 | 0.000 | 4900 | 64.7 |
| 21.2 | 0.000 | 0.000 | 0.000 | 0.010 | 0.004 | 0.000 | 0.000 | 2.336 | 0.000 | 5780 | 76.3 |
| 21.4 | 0.000 | 0.000 | 0.000 | 0.008 | 0.003 | 0.000 | 0.000 | 1.010 | 0.000 | 3970 | 52.5 |
| 21.6 | 0.000 | 0.000 | 0.000 | 0.001 | 0.000 | 0.000 | 0.000 | 0.114 | 0.000 | 1600 | 21.1 |
| 21.8 | 0.000 | 0.000 | 0.000 | 0.000 | 0.000 | 0.000 | 0.000 | 0.003 | 0.000 | 372 | 4.93 |

The peaks at 1.5 keV are below. A peak's place in LAK is the energy that has the same share of the electrons above it.

| Phase | Binding energy (eV) | In LAK (eV) | Height (b/eV per atom) | Made of |
| --- | --- | --- | --- | --- |
| Li2SnCl6 | 0.7 ± <0.1 | 0.7 | 608 | Cl p 92% |
| Li2SnCl6 | 3.3 ± <0.1 | 3.3 | 309 | Cl p 68%, Sn p 26% |
| Li2SnCl6 | 6.2 ± 0.1 | 6.1 | 193 | Sn s 54%, Cl p 23%, Cl s 22% |
| Li2SnCl6 | 13.8 ± 0.2 | 14.0 | 1310 | Cl s 97% |
| Li2SnCl6 | 21.2 ± 0.2 | 21.4 | 5780 | Sn d 100% |

### PdCl2, a competing phase

In r²SCAN, on a 7×5×5 mesh, the highest filled level is at 2.9405 eV. The settings and the last cycles are below, and then, as a sample of VASP's projections, those of the highest filled band at the first k-point. The atoms are 4 Cl, 2 Pd, in that order.

```
ENCUT = 500
ISMEAR = 0
SIGMA = 0.03
METAGGA = R2SCAN
LORBIT = 1
RWIGS = 1.1 1.39

       N       E                     dE             d eps       ncg     rms          rms(c)
DAV:   6    -0.710571678751E+02    0.12127E-04   -0.10243E-04  6032   0.151E-01    0.275E-02
DAV:   7    -0.710571646634E+02    0.32117E-05   -0.11664E-05  3120   0.650E-02
   1 F= -.71057165E+02 E0= -.71057165E+02  d E =-.195731E-67

band    32 # energy    2.67968294 # occ.  2.00000000
ion      s     py     pz     px    dxy    dyz    dz2    dxz  x2-y2  fy3x2   fxyz   fyz2    fz3   fxz2   fzx2    fx3    tot
    1  0.000  0.061  0.004  0.000  0.001  0.000  0.000  0.000  0.000  0.000  0.000  0.000  0.000  0.000  0.000  0.000  0.066
    2  0.000  0.061  0.004  0.000  0.001  0.000  0.000  0.000  0.000  0.000  0.000  0.000  0.000  0.000  0.000  0.000  0.066
    3  0.000  0.061  0.004  0.000  0.001  0.000  0.000  0.000  0.000  0.000  0.000  0.000  0.000  0.000  0.000  0.000  0.066
    4  0.000  0.061  0.004  0.000  0.001  0.000  0.000  0.000  0.000  0.000  0.000  0.000  0.000  0.000  0.000  0.000  0.066
    5  0.008  0.000  0.000  0.000  0.001  0.000  0.095  0.004  0.174  0.000  0.000  0.000  0.000  0.000  0.000  0.000  0.283
    6  0.008  0.000  0.000  0.000  0.001  0.000  0.095  0.004  0.174  0.000  0.000  0.000  0.000  0.000  0.000  0.000  0.283
tot    0.017  0.244  0.017  0.001  0.005  0.001  0.191  0.007  0.349  0.000  0.000  0.000  0.000  0.000  0.000  0.000  0.831
```

In LAK, on a 7×5×5 mesh, the highest filled level is at 2.9438 eV. The settings and the last cycles are below, and then, as a sample of VASP's projections, those of the highest filled band at the first k-point. The atoms are 4 Cl, 2 Pd, in that order.

```
ENCUT = 500
ISMEAR = 0
SIGMA = 0.03
METAGGA = LAK
LORBIT = 1
RWIGS = 1.1 1.39

       N       E                     dE             d eps       ncg     rms          rms(c)
DAV:   8     0.497274323632E+02   -0.76946E-05   -0.11763E-05  3536   0.476E-02    0.125E-02
DAV:   9     0.497274287389E+02   -0.36243E-05   -0.62921E-06  3085   0.247E-02
   1 F= 0.49727429E+02 E0= 0.49727429E+02  d E =-.926133E-25

band    32 # energy    2.68785476 # occ.  2.00000000
ion      s     py     pz     px    dxy    dyz    dz2    dxz  x2-y2  fy3x2   fxyz   fyz2    fz3   fxz2   fzx2    fx3    tot
    1  0.000  0.060  0.003  0.000  0.001  0.000  0.000  0.000  0.000  0.000  0.000  0.000  0.000  0.000  0.000  0.000  0.064
    2  0.000  0.060  0.003  0.000  0.001  0.000  0.000  0.000  0.000  0.000  0.000  0.000  0.000  0.000  0.000  0.000  0.064
    3  0.000  0.060  0.003  0.000  0.001  0.000  0.000  0.000  0.000  0.000  0.000  0.000  0.000  0.000  0.000  0.000  0.064
    4  0.000  0.060  0.003  0.000  0.001  0.000  0.000  0.000  0.000  0.000  0.000  0.000  0.000  0.000  0.000  0.000  0.064
    5  0.010  0.000  0.000  0.000  0.004  0.001  0.092  0.002  0.179  0.000  0.000  0.000  0.000  0.000  0.000  0.000  0.288
    6  0.010  0.000  0.000  0.000  0.004  0.001  0.092  0.002  0.179  0.000  0.000  0.000  0.000  0.000  0.000  0.000  0.288
tot    0.020  0.239  0.012  0.001  0.012  0.002  0.183  0.005  0.358  0.000  0.000  0.000  0.000  0.000  0.000  0.000  0.832
```

The filled states of r²SCAN, per eV and atom, summed from VASP's projections with a Gaussian of standard deviation 0.15 eV, and the two spectra in barns per eV and atom, are below. Rows with next to no filled states are left out.

| Binding energy (eV) | Cl s | Cl p | Cl d | Pd s | Pd p | Pd d | Pd f | At 1.5 keV | At 6 keV |
| --- | --- | --- | --- | --- | --- | --- | --- | --- | --- |
| -0.2 | 0.000 | 0.004 | 0.000 | 0.000 | 0.000 | 0.007 | 0.000 | 118 | 1.38 |
| 0.0 | 0.000 | 0.040 | 0.000 | 0.003 | 0.000 | 0.086 | 0.000 | 442 | 5.2 |
| 0.2 | 0.001 | 0.180 | 0.002 | 0.016 | 0.001 | 0.470 | 0.001 | 1080 | 12.7 |
| 0.4 | 0.001 | 0.336 | 0.004 | 0.037 | 0.002 | 1.047 | 0.002 | 1790 | 21.1 |
| 0.6 | 0.002 | 0.352 | 0.005 | 0.041 | 0.003 | 1.237 | 0.002 | 2140 | 25.3 |
| 0.8 | 0.002 | 0.278 | 0.005 | 0.033 | 0.004 | 1.087 | 0.002 | 2070 | 24.3 |
| 1.0 | 0.002 | 0.205 | 0.005 | 0.017 | 0.007 | 0.847 | 0.003 | 1860 | 21.6 |
| 1.2 | 0.002 | 0.222 | 0.008 | 0.005 | 0.012 | 0.836 | 0.004 | 1870 | 21.5 |
| 1.4 | 0.004 | 0.282 | 0.012 | 0.003 | 0.017 | 1.173 | 0.005 | 2020 | 23 |
| 1.6 | 0.003 | 0.239 | 0.012 | 0.002 | 0.014 | 1.159 | 0.004 | 1900 | 21.5 |
| 1.8 | 0.003 | 0.242 | 0.007 | 0.001 | 0.010 | 0.654 | 0.004 | 1430 | 16.2 |
| 2.0 | 0.002 | 0.351 | 0.004 | 0.001 | 0.009 | 0.315 | 0.005 | 985 | 11.2 |
| 2.2 | 0.003 | 0.477 | 0.003 | 0.002 | 0.010 | 0.264 | 0.006 | 765 | 8.76 |
| 2.4 | 0.003 | 0.475 | 0.003 | 0.002 | 0.010 | 0.231 | 0.007 | 668 | 7.72 |
| 2.6 | 0.003 | 0.392 | 0.002 | 0.002 | 0.011 | 0.182 | 0.006 | 608 | 7.11 |
| 2.8 | 0.003 | 0.401 | 0.003 | 0.002 | 0.015 | 0.200 | 0.007 | 582 | 6.93 |
| 3.0 | 0.003 | 0.390 | 0.003 | 0.001 | 0.019 | 0.192 | 0.006 | 564 | 6.88 |
| 3.2 | 0.004 | 0.411 | 0.003 | 0.002 | 0.025 | 0.157 | 0.007 | 537 | 6.73 |
| 3.4 | 0.005 | 0.380 | 0.003 | 0.003 | 0.026 | 0.136 | 0.006 | 529 | 6.77 |
| 3.6 | 0.007 | 0.392 | 0.003 | 0.003 | 0.024 | 0.167 | 0.004 | 576 | 7.44 |
| 3.8 | 0.010 | 0.502 | 0.004 | 0.004 | 0.033 | 0.203 | 0.004 | 657 | 8.55 |
| 4.0 | 0.011 | 0.554 | 0.004 | 0.005 | 0.038 | 0.228 | 0.004 | 709 | 9.24 |
| 4.2 | 0.009 | 0.471 | 0.004 | 0.007 | 0.031 | 0.230 | 0.004 | 699 | 9.08 |
| 4.4 | 0.007 | 0.379 | 0.004 | 0.009 | 0.020 | 0.223 | 0.003 | 662 | 8.62 |
| 4.6 | 0.009 | 0.364 | 0.004 | 0.015 | 0.017 | 0.213 | 0.002 | 650 | 8.6 |
| 4.8 | 0.011 | 0.394 | 0.004 | 0.021 | 0.017 | 0.227 | 0.002 | 679 | 9.16 |
| 5.0 | 0.012 | 0.443 | 0.005 | 0.029 | 0.015 | 0.253 | 0.002 | 725 | 9.87 |
| 5.2 | 0.010 | 0.449 | 0.005 | 0.032 | 0.014 | 0.266 | 0.002 | 750 | 10.1 |
| 5.4 | 0.006 | 0.385 | 0.005 | 0.025 | 0.012 | 0.280 | 0.002 | 743 | 9.86 |
| 5.6 | 0.003 | 0.348 | 0.005 | 0.025 | 0.008 | 0.290 | 0.001 | 699 | 9.27 |
| 5.8 | 0.002 | 0.320 | 0.004 | 0.037 | 0.005 | 0.240 | 0.001 | 592 | 8.13 |
| 6.0 | 0.001 | 0.250 | 0.003 | 0.040 | 0.003 | 0.156 | 0.000 | 413 | 5.98 |
| 6.2 | 0.000 | 0.093 | 0.001 | 0.019 | 0.001 | 0.046 | 0.000 | 214 | 3.27 |
| 6.4 | 0.000 | 0.018 | 0.000 | 0.004 | 0.000 | 0.007 | 0.000 | 75.9 | 1.23 |
| 6.6 | 0.000 | 0.001 | 0.000 | 0.000 | 0.000 | 0.000 | 0.000 | 18 | 0.307 |
| 15.0 | 0.014 | 0.000 | 0.000 | 0.000 | 0.000 | 0.000 | 0.000 | 241 | 8.48 |
| 15.2 | 0.298 | 0.001 | 0.000 | 0.000 | 0.006 | 0.010 | 0.001 | 765 | 26.9 |
| 15.4 | 1.237 | 0.004 | 0.000 | 0.002 | 0.025 | 0.036 | 0.006 | 1420 | 50.3 |
| 15.6 | 1.351 | 0.004 | 0.000 | 0.007 | 0.027 | 0.034 | 0.007 | 1670 | 59.2 |
| 15.8 | 0.918 | 0.004 | 0.000 | 0.017 | 0.014 | 0.022 | 0.003 | 1400 | 49.7 |
| 16.0 | 0.590 | 0.003 | 0.000 | 0.018 | 0.006 | 0.014 | 0.001 | 953 | 34 |
| 16.2 | 0.333 | 0.002 | 0.000 | 0.014 | 0.002 | 0.007 | 0.001 | 560 | 20.1 |
| 16.4 | 0.135 | 0.001 | 0.000 | 0.006 | 0.001 | 0.003 | 0.000 | 273 | 9.83 |
| 16.6 | 0.025 | 0.000 | 0.000 | 0.001 | 0.000 | 0.000 | 0.000 | 99.8 | 3.61 |
| 16.8 | 0.001 | 0.000 | 0.000 | 0.000 | 0.000 | 0.000 | 0.000 | 24.9 | 0.903 |

The peaks at 1.5 keV are below. A peak's place in LAK is the energy that has the same share of the electrons above it.

| Phase | Binding energy (eV) | In LAK (eV) | Height (b/eV per atom) | Made of |
| --- | --- | --- | --- | --- |
| PdCl2 | 0.7 ± <0.1 | 0.7 | 2150 | Pd d 91% |
| PdCl2 | 1.4 ± <0.1 | 1.4 | 2020 | Pd d 92% |
| PdCl2 | 5.3 ± 0.1 | 5.2 | 750 | Pd d 65%, Cl p 29% |
| PdCl2 | 15.6 ± 0.2 | 15.8 | 1670 | Cl s 95% |

### SnPd3, a competing phase

In r²SCAN, on a 9×9×9 mesh, the Fermi level is at 8.6191 eV. The settings and the last cycles are below, and then, as a sample of VASP's projections, those of the highest filled band at the first k-point. The atoms are 3 Pd, 1 Sn, in that order.

```
ENCUT = 500
ISMEAR = 0
SIGMA = 0.1
METAGGA = R2SCAN
LORBIT = 1
RWIGS = 1.39 1.39

       N       E                     dE             d eps       ncg     rms          rms(c)
DAV:   6    -0.911735556800E+02   -0.80713E-05   -0.52745E-05  3980   0.106E-01    0.157E-02
DAV:   7    -0.911735552347E+02    0.44524E-06   -0.11194E-05  2724   0.538E-02
   1 F= -.91173555E+02 E0= -.91171229E+02  d E =-.465178E-02

band    36 # energy    8.55276407 # occ.  1.65162671
ion      s     py     pz     px    dxy    dyz    dz2    dxz  x2-y2  fy3x2   fxyz   fyz2    fz3   fxz2   fzx2    fx3    tot
    1  0.000  0.000  0.000  0.000  0.092  0.000  0.000  0.256  0.000  0.000  0.000  0.000  0.000  0.000  0.000  0.000  0.347
    2  0.000  0.000  0.000  0.000  0.000  0.139  0.000  0.256  0.000  0.000  0.000  0.000  0.000  0.000  0.000  0.000  0.395
    3  0.000  0.000  0.000  0.000  0.092  0.139  0.000  0.000  0.000  0.000  0.000  0.000  0.000  0.000  0.000  0.000  0.231
    4  0.000  0.000  0.000  0.000  0.000  0.000  0.000  0.000  0.000  0.000  0.000  0.000  0.000  0.000  0.000  0.000  0.000
tot    0.000  0.000  0.000  0.000  0.183  0.278  0.000  0.512  0.000  0.000  0.000  0.000  0.000  0.000  0.000  0.000  0.973
```

In LAK, on a 9×9×9 mesh, the Fermi level is at 8.9795 eV. The settings and the last cycles are below, and then, as a sample of VASP's projections, those of the highest filled band at the first k-point. The atoms are 3 Pd, 1 Sn, in that order.

```
ENCUT = 500
ISMEAR = 0
SIGMA = 0.1
METAGGA = LAK
LORBIT = 1
RWIGS = 1.39 1.39

       N       E                     dE             d eps       ncg     rms          rms(c)
DAV:  10     0.104073033631E+03    0.17041E-04   -0.18628E-06  2244   0.371E-02    0.120E-03
DAV:  11     0.104073035228E+03    0.15967E-05   -0.11402E-06  2268   0.341E-02
   1 F= 0.10407304E+03 E0= 0.10407493E+03  d E =-.378532E-02

band    36 # energy    8.92180352 # occ.  1.58566502
ion      s     py     pz     px    dxy    dyz    dz2    dxz  x2-y2  fy3x2   fxyz   fyz2    fz3   fxz2   fzx2    fx3    tot
    1  0.000  0.000  0.087  0.000  0.000  0.000  0.000  0.000  0.000  0.000  0.000  0.000  0.005  0.000  0.003  0.000  0.095
    2  0.000  0.000  0.048  0.000  0.000  0.000  0.000  0.000  0.000  0.000  0.000  0.000  0.006  0.000  0.000  0.000  0.054
    3  0.000  0.000  0.087  0.000  0.000  0.000  0.000  0.000  0.000  0.000  0.000  0.000  0.005  0.000  0.003  0.000  0.095
    4  0.000  0.000  0.324  0.000  0.000  0.000  0.000  0.000  0.000  0.000  0.000  0.000  0.004  0.000  0.000  0.000  0.327
tot    0.000  0.000  0.546  0.000  0.000  0.000  0.000  0.000  0.000  0.000  0.000  0.000  0.020  0.000  0.007  0.000  0.572
```

The filled states of r²SCAN, per eV and atom, summed from VASP's projections with a Gaussian of standard deviation 0.15 eV, and the two spectra in barns per eV and atom, are below. Rows with next to no filled states are left out.

| Binding energy (eV) | Pd s | Pd p | Pd d | Pd f | Sn s | Sn p | Sn d | Sn f | At 1.5 keV | At 6 keV |
| --- | --- | --- | --- | --- | --- | --- | --- | --- | --- | --- |
| -0.4 | 0.000 | 0.000 | 0.001 | 0.000 | 0.000 | 0.000 | 0.000 | 0.000 | 36.3 | 0.509 |
| -0.2 | 0.001 | 0.002 | 0.023 | 0.000 | 0.001 | 0.001 | 0.000 | 0.000 | 161 | 2.23 |
| 0.0 | 0.004 | 0.009 | 0.161 | 0.001 | 0.004 | 0.007 | 0.001 | 0.000 | 473 | 6.43 |
| 0.2 | 0.013 | 0.023 | 0.502 | 0.002 | 0.013 | 0.013 | 0.003 | 0.000 | 948 | 12.8 |
| 0.4 | 0.023 | 0.036 | 0.822 | 0.003 | 0.019 | 0.015 | 0.005 | 0.001 | 1370 | 18.4 |
| 0.6 | 0.025 | 0.038 | 0.860 | 0.003 | 0.020 | 0.015 | 0.005 | 0.001 | 1560 | 20.9 |
| 0.8 | 0.030 | 0.036 | 0.728 | 0.003 | 0.018 | 0.010 | 0.007 | 0.001 | 1670 | 22.1 |
| 1.0 | 0.028 | 0.036 | 0.946 | 0.003 | 0.017 | 0.008 | 0.008 | 0.002 | 1980 | 25.5 |
| 1.2 | 0.021 | 0.037 | 1.388 | 0.004 | 0.018 | 0.010 | 0.009 | 0.003 | 2470 | 30.6 |
| 1.4 | 0.015 | 0.036 | 1.578 | 0.004 | 0.012 | 0.011 | 0.009 | 0.004 | 2910 | 35 |
| 1.6 | 0.011 | 0.033 | 1.690 | 0.005 | 0.003 | 0.009 | 0.008 | 0.005 | 3310 | 38.9 |
| 1.8 | 0.014 | 0.032 | 2.182 | 0.006 | 0.001 | 0.010 | 0.012 | 0.006 | 3590 | 41.9 |
| 2.0 | 0.014 | 0.028 | 2.048 | 0.007 | 0.002 | 0.013 | 0.013 | 0.005 | 3400 | 39.6 |
| 2.2 | 0.011 | 0.024 | 1.394 | 0.005 | 0.001 | 0.012 | 0.010 | 0.002 | 2760 | 32.4 |
| 2.4 | 0.011 | 0.028 | 0.991 | 0.005 | 0.002 | 0.015 | 0.006 | 0.002 | 2200 | 26.5 |
| 2.6 | 0.014 | 0.040 | 0.983 | 0.005 | 0.002 | 0.024 | 0.006 | 0.002 | 2050 | 25.3 |
| 2.8 | 0.015 | 0.050 | 1.145 | 0.006 | 0.001 | 0.028 | 0.006 | 0.002 | 2230 | 27.8 |
| 3.0 | 0.016 | 0.054 | 1.407 | 0.006 | 0.001 | 0.031 | 0.006 | 0.003 | 2460 | 30.5 |
| 3.2 | 0.017 | 0.050 | 1.389 | 0.006 | 0.001 | 0.031 | 0.005 | 0.003 | 2490 | 30.9 |
| 3.4 | 0.016 | 0.047 | 1.187 | 0.005 | 0.001 | 0.034 | 0.006 | 0.003 | 2350 | 29.3 |
| 3.6 | 0.017 | 0.039 | 1.124 | 0.004 | 0.001 | 0.031 | 0.006 | 0.003 | 2280 | 28.5 |
| 3.8 | 0.025 | 0.038 | 1.246 | 0.004 | 0.001 | 0.033 | 0.008 | 0.003 | 2330 | 29.4 |
| 4.0 | 0.032 | 0.040 | 1.266 | 0.004 | 0.002 | 0.045 | 0.008 | 0.003 | 2390 | 30.8 |
| 4.2 | 0.040 | 0.042 | 1.268 | 0.004 | 0.002 | 0.061 | 0.009 | 0.002 | 2370 | 31.2 |
| 4.4 | 0.040 | 0.040 | 1.178 | 0.003 | 0.002 | 0.082 | 0.010 | 0.002 | 2180 | 29.7 |
| 4.6 | 0.049 | 0.031 | 0.914 | 0.002 | 0.002 | 0.082 | 0.009 | 0.001 | 1810 | 26.2 |
| 4.8 | 0.070 | 0.030 | 0.619 | 0.002 | 0.002 | 0.084 | 0.007 | 0.001 | 1380 | 22.1 |
| 5.0 | 0.087 | 0.031 | 0.422 | 0.001 | 0.003 | 0.083 | 0.004 | 0.001 | 1020 | 18.5 |
| 5.2 | 0.085 | 0.025 | 0.301 | 0.001 | 0.005 | 0.068 | 0.002 | 0.000 | 774 | 15.8 |
| 5.4 | 0.087 | 0.021 | 0.232 | 0.001 | 0.007 | 0.068 | 0.001 | 0.000 | 616 | 13.8 |
| 5.6 | 0.093 | 0.019 | 0.210 | 0.001 | 0.008 | 0.072 | 0.001 | 0.000 | 478 | 11.5 |
| 5.8 | 0.053 | 0.010 | 0.095 | 0.000 | 0.004 | 0.039 | 0.001 | 0.000 | 313 | 8.05 |
| 6.0 | 0.034 | 0.005 | 0.038 | 0.000 | 0.001 | 0.023 | 0.000 | 0.000 | 173 | 4.85 |
| 6.2 | 0.026 | 0.003 | 0.024 | 0.000 | 0.001 | 0.016 | 0.000 | 0.000 | 93.7 | 2.88 |
| 6.4 | 0.014 | 0.002 | 0.013 | 0.000 | 0.001 | 0.009 | 0.000 | 0.000 | 49 | 1.58 |
| 6.6 | 0.003 | 0.000 | 0.002 | 0.000 | 0.000 | 0.001 | 0.000 | 0.000 | 19.8 | 0.651 |
| 7.8 | 0.000 | 0.000 | 0.000 | 0.000 | 0.000 | 0.000 | 0.000 | 0.000 | 11.7 | 0.528 |
| 8.0 | 0.000 | 0.001 | 0.003 | 0.000 | 0.009 | 0.000 | 0.000 | 0.000 | 50.7 | 2.28 |
| 8.2 | 0.002 | 0.008 | 0.021 | 0.000 | 0.058 | 0.000 | 0.000 | 0.000 | 141 | 6.33 |
| 8.4 | 0.010 | 0.020 | 0.065 | 0.001 | 0.169 | 0.001 | 0.000 | 0.000 | 256 | 11.6 |
| 8.6 | 0.020 | 0.026 | 0.079 | 0.001 | 0.220 | 0.001 | 0.000 | 0.000 | 308 | 14.4 |
| 8.8 | 0.026 | 0.022 | 0.039 | 0.001 | 0.164 | 0.002 | 0.000 | 0.000 | 267 | 13.1 |
| 9.0 | 0.025 | 0.015 | 0.016 | 0.001 | 0.108 | 0.002 | 0.000 | 0.000 | 191 | 10 |
| 9.2 | 0.023 | 0.010 | 0.010 | 0.000 | 0.077 | 0.002 | 0.000 | 0.000 | 133 | 7.43 |
| 9.4 | 0.022 | 0.007 | 0.007 | 0.000 | 0.060 | 0.001 | 0.000 | 0.000 | 99.4 | 5.72 |
| 9.6 | 0.020 | 0.005 | 0.005 | 0.000 | 0.049 | 0.001 | 0.000 | 0.000 | 77 | 4.52 |
| 9.8 | 0.016 | 0.003 | 0.003 | 0.000 | 0.034 | 0.001 | 0.000 | 0.000 | 60.8 | 3.62 |
| 10.0 | 0.017 | 0.002 | 0.003 | 0.000 | 0.034 | 0.001 | 0.000 | 0.000 | 48.9 | 2.94 |
| 10.2 | 0.012 | 0.001 | 0.002 | 0.000 | 0.022 | 0.000 | 0.000 | 0.000 | 36.6 | 2.22 |
| 10.4 | 0.009 | 0.000 | 0.001 | 0.000 | 0.015 | 0.000 | 0.000 | 0.000 | 23.6 | 1.44 |
| 10.6 | 0.003 | 0.000 | 0.001 | 0.000 | 0.006 | 0.000 | 0.000 | 0.000 | 12.1 | 0.744 |
| 21.6 | 0.000 | 0.000 | 0.000 | 0.000 | 0.000 | 0.000 | 0.027 | 0.000 | 2070 | 27.3 |
| 21.8 | 0.000 | 0.001 | 0.001 | 0.000 | 0.000 | 0.000 | 0.905 | 0.000 | 7060 | 93 |
| 22.0 | 0.002 | 0.003 | 0.005 | 0.001 | 0.000 | 0.000 | 5.225 | 0.000 | 13000 | 171 |
| 22.2 | 0.002 | 0.003 | 0.005 | 0.001 | 0.000 | 0.000 | 5.182 | 0.000 | 13000 | 171 |
| 22.4 | 0.000 | 0.001 | 0.001 | 0.000 | 0.000 | 0.000 | 0.881 | 0.000 | 6990 | 92.2 |
| 22.6 | 0.000 | 0.000 | 0.000 | 0.000 | 0.000 | 0.000 | 0.026 | 0.000 | 2040 | 26.9 |

The peaks at 1.5 keV are below. A peak's place in LAK is the energy that has the same share of the electrons above it.

| Phase | Binding energy (eV) | In LAK (eV) | Height (b/eV per atom) | Made of |
| --- | --- | --- | --- | --- |
| SnPd3 | 1.8 ± <0.1 | 1.8 | 3590 | Pd d 97% |
| SnPd3 | 3.1 ± <0.1 | 3.1 | 2500 | Pd d 95% |
| SnPd3 | 8.6 ± <0.1 | 8.6 | 308 | Sn s 53%, Pd d 34% |
| SnPd3 | 22.1 ± 0.2 | 22.3 | 14000 | Sn d 100% |

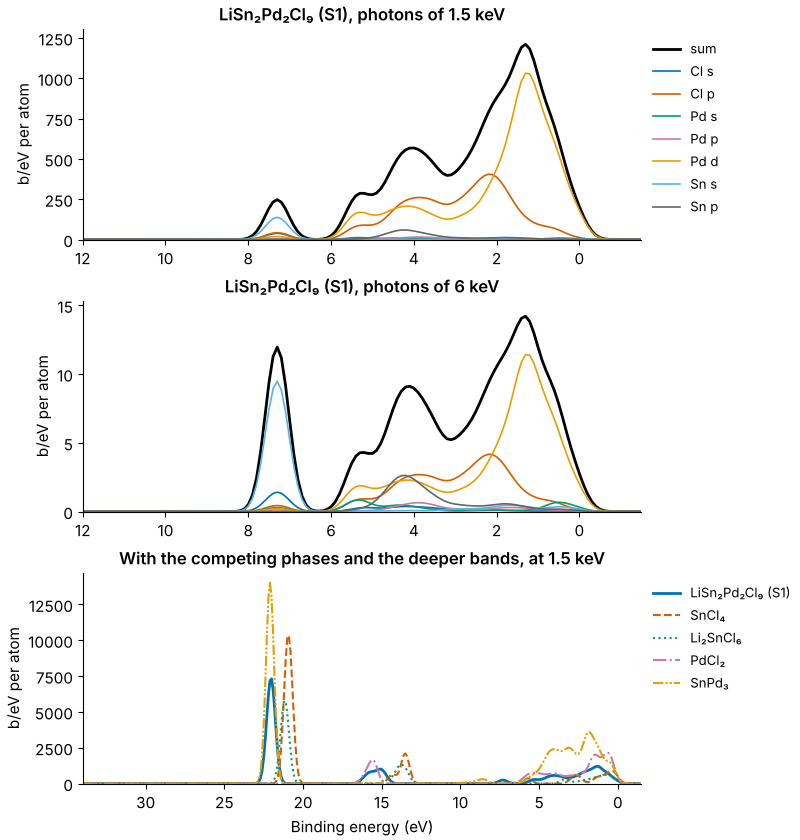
The valence photoemission of LiSn2Pd2Cl9 (S1) in r²SCAN without spin–orbit coupling, by orbital at two photon energies, and beside its competing phases. Each crystal's energies are counted from its own valence top, or Fermi level if it has no gap, and lines are drawn 0.6 eV wide. The first two panels are scaled to the upper band, so a deeper peak may run off them.

Each is the whole time from the start to the converged result. Like runs can differ several times over from one machine to another.

```
```

## X-ray absorption at the K edges of LiSn2Pd2Cl9, polymorph S1

At a K edge an X-ray lifts a 1s electron into the empty states that have p character at the same atom. The edge's place follows the atom's charge, and its shape the neighbours' arrangement, so it is a fingerprint of the site that needs no long-range order. An electron-loss spectrum at small angles has the same shape.

The hole pulls those states down, so it is put in. For each absorbing site a supercell is converged in r²SCAN at a cutoff of 450 eV, with the atoms held and one electron taken from that atom's 1s shell. With that density held, many more bands are found on a mesh at least as fine, and VASP sums the dipole transitions into the imaginary permittivity ε₂. It prints that multiplied by the factor CH_AMPLIFICATION, and the cross-section is σ = ωε₂V/c, with V the supercell's volume.

A transition's energy is the cost of making the hole, plus the empty level's own energy, which in a metal is counted from the Fermi level. That holds a constant of the absorber's PAW file, so only differences between crystals have meaning. The absorbing atom can have a fuller PAW file than the others, with its hole or without, so one supercell's energy and count of electrons can differ from one absorbing element to the next. The holes are made on sites that are picked to differ in the ground state's core levels and in neighbours, and each stands for the sites that are most like it in both. Quadrupole transitions, spin–orbit coupling, vibrations, multiplets and the hole's lifetime are left out.

Polymorph S1 has the space group P1 and 14 atoms in its cell. Taken as metals: SnPd3.

For reference, SnCl4, Li2SnCl6, PdCl2 and SnPd3 are relaxed in the same way and put through the same calculation. They made up the lowest mixture of competing phases at 0 K in the learned potential of the structure search. DFT may favour another mixture, so a sample that split could hold other phases, with other spectra.

### LiSn2Pd2Cl9, polymorph S1

Within 0.02 Å its space group is P1, and its cell of 14 atoms has these vectors in Å, which fix x, y and z: a₁ = (6.2989, 0.0224, -0.0455); a₂ = (1.8925, 6.3318, -0.0072); a₃ = (3.0837, 0.9617, 9.2220). Each atom's number in VASP's tables for this cell (a supercell has its own), its site and its fractional coordinates are:

(This output is printed above, under “Core-level photoemission of LiSn2Pd2Cl9, polymorph S1”.)

(This table is printed above, under “NMR shieldings of LiSn2Pd2Cl9, polymorph S1”.)

Its holes are made in a supercell of 42 atoms, in which a hole's images lie at least 10.4 Å away. The electron leaves the cell, whose charge a uniform background cancels.

With this electronic permittivity, from r²SCAN for independent particles, the images' energy is 0.445 eV.

```
  frequency dependent      REAL DIELECTRIC FUNCTION (independent particle, no local field effects) density-density
     E(ev)        X           Y           Z
  ------------------------------------------------
    0.000000    4.252237    4.494946    4.761678
```

Only the diagonal is shown and used.

A hole in Li1's 1s shell, on a 3×3×2 mesh. The settings with the hole are below, and then the last cycles without it and with it.

(This output is printed above, under “Core-level photoemission of LiSn2Pd2Cl9, polymorph S1”.)

The transitions use 768 bands on a 3×3×3 mesh, and are amplified 90 times. These are VASP's rows round the strongest, with the energy in eV on its own scale and ε₂ along xx, yy and zz, cut of the off-diagonal columns, which aren't used:

```
     59.409999453516      0.633598238639      0.039319170637      0.107626295803
     59.426668161004      1.333474809603      0.052479504937      0.216272949242
     59.443336868492      2.409463545925      0.083732385725      0.382595110717
     59.460005575980      3.772169079508      0.126365222789      0.589357765978
     59.476674283468      5.173308855570      0.168617492960      0.796351155107
     59.493342990956      6.248122283440      0.196479895797      0.948188192759
     59.510011698444      6.623014263406      0.199622978614      0.991348024842
     59.526680405932      6.100322228393      0.176835352056      0.901124889720
     59.543349113420      4.831605869339      0.137541985840      0.704670521355
     59.560017820907      3.279541144586      0.096859684671      0.472193711695
     59.576686528395      1.932478877863      0.066422732432      0.274236873567
     59.593355235883      1.029654800172      0.048667665096      0.143543897268
     59.610023943371      0.534501361876      0.039776426122      0.073524322760
```

In the strongest row the mean of xx, yy and zz is 2.6, so before any further broadening σ = 59.5 eV × (2.6/90) × 1105 Å³/(ħc = 1973.3 eV Å) = 96.4 Mb, as 1 Å² is 100 Mb. The table's scale differs from the bands' by a constant, and on theirs that row is at 7.30 eV.

With the PAW file's arbitrary constant, the hole changes the energy by (-494.178) − (-501.250) = 7.072 eV, and the lowest empty level is at 2.551 eV. So on the scale with that constant, which isn't the photon's energy, the transitions begin at 9.624 eV. This site stands for Li1.

A hole in Cl1's 1s shell, on a 3×3×2 mesh. The settings with the hole are below, and then the last cycles without it and with it.

```
ENCUT = 450
LREAL = Auto
NBANDS = 146
ISMEAR = 0
SIGMA = 0.03
METAGGA = R2SCAN
ICORELEVEL = 2
CLNT = 2
CLN = 1
CLL = 0
CLZ = 1
NELECT = 276.0

       N       E                     dE             d eps       ncg     rms          rms(c)
DAV:   7    -0.501254490544E+03   -0.53283E-04   -0.80586E-04  3088   0.102E-01    0.687E-02
DAV:   8    -0.501254497405E+03   -0.68608E-05   -0.14118E-04  2048   0.478E-02
   1 F= -.50125450E+03 E0= -.50125450E+03  d E =-.147841E-19
the core state eigenenergies are
   4-  1s  -2776.1114  2s   -254.1481  2p   -193.0374

       N       E                     dE             d eps       ncg     rms          rms(c)
DAV:  13    -0.476199424045E+03   -0.47762E-03   -0.61290E-04  3040   0.707E-02    0.490E-02
DAV:  14    -0.476199442643E+03   -0.18598E-04   -0.59306E-05  1744   0.393E-02
   1 F= -.47619944E+03 E0= -.47619944E+03  d E =-.566863E-11
```

The transitions use 768 bands on a 3×3×3 mesh, and are amplified 300000 times. These are VASP's rows round the strongest, with the energy in eV on its own scale and ε₂ along xx, yy and zz, cut of the off-diagonal columns, which aren't used:

```
   2756.281946927218      0.000408704788      0.010068865123      0.004475187960
   2756.304862316169      0.002402121740      0.066611529004      0.002335054708
   2756.327777705121      0.011062904582      0.306126726872      0.008413856725
   2756.350693094072      0.035198980580      0.963341858967      0.024994988938
   2756.373608483023      0.078055558717      2.093339412189      0.050348004268
   2756.396523871974      0.122355621531      3.173854955210      0.069619757811
   2756.419439260925      0.138539962791      3.402179627679      0.069342679475
   2756.442354649876      0.118829215672      2.645247861712      0.058039800758
   2756.465270038827      0.087493403777      1.618328083332      0.054977499020
   2756.488185427778      0.069423284899      0.981485705072      0.063057080983
   2756.511100816730      0.066642424107      0.756443351374      0.068902909643
   2756.534016205681      0.069923372594      0.666739723543      0.064991383759
   2756.556931594632      0.072430335687      0.575360568436      0.055842346390
```

In the strongest row the mean of xx, yy and zz is 1.2, so before any further broadening σ = 2756.4 eV × (1.2/300000) × 1105 Å³/(ħc = 1973.3 eV Å) = 0.619 Mb, as 1 Å² is 100 Mb. The table's scale differs from the bands' by a constant, and on theirs that row is at 5.20 eV.

With the PAW file's arbitrary constant, the hole changes the energy by (-476.199) − (-501.254) = 25.055 eV, and the lowest empty level is at 2.156 eV. So on the scale with that constant, which isn't the photon's energy, the transitions begin at 27.211 eV. This site stands for Cl1.

A hole in Cl2's 1s shell, on a 3×3×2 mesh. The settings with the hole are below, and then the last cycles without it and with it.

```
ENCUT = 450
LREAL = Auto
NBANDS = 146
ISMEAR = 0
SIGMA = 0.03
METAGGA = R2SCAN
ICORELEVEL = 2
CLNT = 2
CLN = 1
CLL = 0
CLZ = 1
NELECT = 276.0

       N       E                     dE             d eps       ncg     rms          rms(c)
DAV:   7    -0.501252903545E+03   -0.54087E-04   -0.80030E-04  3088   0.102E-01    0.687E-02
DAV:   8    -0.501252910027E+03   -0.64820E-05   -0.14058E-04  2048   0.477E-02
   1 F= -.50125291E+03 E0= -.50125291E+03  d E =-.175304E-19
the core state eigenenergies are
   4-  1s  -2776.5915  2s   -254.6232  2p   -193.5130

       N       E                     dE             d eps       ncg     rms          rms(c)
DAV:  14    -0.475653352558E+03   -0.47451E-04   -0.43277E-05  1760   0.320E-02    0.256E-02
DAV:  15    -0.475653378567E+03   -0.26009E-04   -0.12532E-04  1992   0.311E-02
   1 F= -.47565338E+03 E0= -.47565338E+03  d E =-.274525E-14
```

The transitions use 768 bands on a 3×3×3 mesh, and are amplified 300000 times. These are VASP's rows round the strongest, with the energy in eV on its own scale and ε₂ along xx, yy and zz, cut of the off-diagonal columns, which aren't used:

```
   2755.308333190492      0.001197543658      0.000499003432      0.002862438070
   2755.331287222634      0.011291517131      0.004702456852      0.026996755892
   2755.354241254775      0.071029760238      0.029566092638      0.169895657808
   2755.377195286917      0.298048514193      0.124005678241      0.713317568143
   2755.400149319058      0.833842280371      0.346782212422      1.997117014036
   2755.423103351200      1.554218927060      0.646124955766      3.725793704538
   2755.446057383341      1.928316369210      0.801350044761      4.627279032113
   2755.469011415483      1.590931396300      0.660903914199      3.821922033964
   2755.491965447624      0.871960313762      0.362097212543      2.097200374397
   2755.514919479765      0.317176044706      0.131663508377      0.763790570673
   2755.537873511907      0.076504473372      0.031745397951      0.184458355061
   2755.560827544049      0.012227207795      0.005071551930      0.029517098681
   2755.583781576190      0.001294022602      0.000536494500      0.003127608040
```

In the strongest row the mean of xx, yy and zz is 2.45, so before any further broadening σ = 2755.4 eV × (2.45/300000) × 1105 Å³/(ħc = 1973.3 eV Å) = 1.26 Mb, as 1 Å² is 100 Mb. The table's scale differs from the bands' by a constant, and on theirs that row is at 4.23 eV.

With the PAW file's arbitrary constant, the hole changes the energy by (-475.653) − (-501.253) = 25.600 eV, and the lowest empty level is at 1.975 eV. So on the scale with that constant, which isn't the photon's energy, the transitions begin at 27.575 eV. This site stands for Cl2, Cl4, Cl9.

A hole in Cl3's 1s shell, on a 3×3×2 mesh. The settings with the hole are below, and then the last cycles without it and with it.

```
ENCUT = 450
LREAL = Auto
NBANDS = 146
ISMEAR = 0
SIGMA = 0.03
METAGGA = R2SCAN
ICORELEVEL = 2
CLNT = 2
CLN = 1
CLL = 0
CLZ = 1
NELECT = 276.0

       N       E                     dE             d eps       ncg     rms          rms(c)
DAV:   7    -0.501251284701E+03   -0.55291E-04   -0.82984E-04  3096   0.103E-01    0.683E-02
DAV:   8    -0.501251291115E+03   -0.64134E-05   -0.14690E-04  2096   0.491E-02
   1 F= -.50125129E+03 E0= -.50125129E+03  d E =-.182536E-19
the core state eigenenergies are
   4-  1s  -2776.9922  2s   -254.9888  2p   -193.8817

       N       E                     dE             d eps       ncg     rms          rms(c)
DAV:  13    -0.475518186806E+03   -0.50540E-03   -0.67766E-04  3040   0.688E-02    0.415E-02
DAV:  14    -0.475518195650E+03   -0.88442E-05   -0.39833E-05  1520   0.272E-02
   1 F= -.47551820E+03 E0= -.47551820E+03  d E =-.374464E-17
```

The transitions use 768 bands on a 3×3×3 mesh, and are amplified 300000 times. These are VASP's rows round the strongest, with the energy in eV on its own scale and ε₂ along xx, yy and zz, cut of the off-diagonal columns, which aren't used:

```
   2755.454093898384      0.000012722776      0.003408464532      0.000204159712
   2755.477033511430      0.000125370967      0.033031884820      0.001984861499
   2755.499973124477      0.000826162124      0.213873169174      0.012898899699
   2755.522912737523      0.003645099813      0.926398261182      0.056106939192
   2755.545852350569      0.010779023253      2.687596298910      0.163542350669
   2755.568791963615      0.021381020879      5.227238211442      0.319744756427
   2755.591731576661      0.028463628831      6.820656331460      0.419586952686
   2755.614671189708      0.025436697223      5.973047102629      0.369681269091
   2755.637610802754      0.015257600612      3.510793633656      0.218678011247
   2755.660550415800      0.006139908873      1.384608926696      0.086812496620
   2755.683490028846      0.001656304625      0.366175541086      0.023112002299
   2755.706429641893      0.000299191961      0.064876968273      0.004122124280
   2755.729369254939      0.000036147161      0.007691731329      0.000491936230
```

In the strongest row the mean of xx, yy and zz is 2.42, so before any further broadening σ = 2755.6 eV × (2.42/300000) × 1105 Å³/(ħc = 1973.3 eV Å) = 1.25 Mb, as 1 Å² is 100 Mb. The table's scale differs from the bands' by a constant, and on theirs that row is at 4.37 eV.

With the PAW file's arbitrary constant, the hole changes the energy by (-475.518) − (-501.251) = 25.733 eV, and the lowest empty level is at 1.972 eV. So on the scale with that constant, which isn't the photon's energy, the transitions begin at 27.705 eV. This site stands for Cl3.

A hole in Cl5's 1s shell, on a 3×3×2 mesh. The settings with the hole are below, and then the last cycles without it and with it.

```
ENCUT = 450
LREAL = Auto
NBANDS = 146
ISMEAR = 0
SIGMA = 0.03
METAGGA = R2SCAN
ICORELEVEL = 2
CLNT = 2
CLN = 1
CLL = 0
CLZ = 1
NELECT = 276.0

       N       E                     dE             d eps       ncg     rms          rms(c)
DAV:   7    -0.501246387799E+03   -0.53829E-04   -0.83200E-04  3120   0.104E-01    0.689E-02
DAV:   8    -0.501246395232E+03   -0.74329E-05   -0.15109E-04  2136   0.501E-02
   1 F= -.50124640E+03 E0= -.50124640E+03  d E =-.146004E-19
the core state eigenenergies are
   4-  1s  -2777.5033  2s   -255.4378  2p   -194.3360

       N       E                     dE             d eps       ncg     rms          rms(c)
DAV:  14    -0.475136842397E+03   -0.61758E-04   -0.45609E-05  1520   0.242E-02    0.273E-02
DAV:  15    -0.475136872335E+03   -0.29938E-04   -0.72756E-05  1776   0.338E-02
   1 F= -.47513687E+03 E0= -.47513687E+03  d E =-.302207E-11
```

The transitions use 768 bands on a 3×3×3 mesh, and are amplified 300000 times. These are VASP's rows round the strongest, with the energy in eV on its own scale and ε₂ along xx, yy and zz, cut of the off-diagonal columns, which aren't used:

```
   2752.936367181537      0.001257105218      0.003233244165      0.000582473621
   2752.959312965288      0.011610350116      0.029594292959      0.005344753407
   2752.982258749039      0.070742947022      0.178646420058      0.032348939154
   2753.005204532791      0.284401697489      0.711278705894      0.129157713073
   2753.028150316542      0.754453808406      1.868021581684      0.340212335543
   2753.051096100293      1.320739204083      3.236330065145      0.591268168505
   2753.074041884045      1.525841953193      3.698956379290      0.678035146543
   2753.096987667796      1.163407973834      2.789223817343      0.513067310736
   2753.119933451547      0.585829461832      1.387868307115      0.256192520574
   2753.142879235299      0.199671457626      0.458553962681      0.084435701293
   2753.165825019050      0.086821078030      0.124893907268      0.018516604328
   2753.188770802801      0.251006858022      0.161494204713      0.003510106218
   2753.211716586552      0.893434748300      0.546478329144      0.003376633954
```

In the strongest row the mean of xx, yy and zz is 1.97, so before any further broadening σ = 2753.1 eV × (1.97/300000) × 1105 Å³/(ħc = 1973.3 eV Å) = 1.01 Mb, as 1 Å² is 100 Mb. The table's scale differs from the bands' by a constant, and on theirs that row is at 1.86 eV.

With the PAW file's arbitrary constant, the hole changes the energy by (-475.137) − (-501.246) = 26.110 eV, and the lowest empty level is at 1.846 eV. So on the scale with that constant, which isn't the photon's energy, the transitions begin at 27.955 eV. This site stands for Cl5, Cl8.

A hole in Cl6's 1s shell, on a 3×3×2 mesh. The settings with the hole are below, and then the last cycles without it and with it.

```
ENCUT = 450
LREAL = Auto
NBANDS = 146
ISMEAR = 0
SIGMA = 0.03
METAGGA = R2SCAN
ICORELEVEL = 2
CLNT = 2
CLN = 1
CLL = 0
CLZ = 1
NELECT = 276.0

       N       E                     dE             d eps       ncg     rms          rms(c)
DAV:   7    -0.501252114478E+03   -0.55311E-04   -0.82635E-04  3088   0.104E-01    0.688E-02
DAV:   8    -0.501252120799E+03   -0.63210E-05   -0.14243E-04  2064   0.485E-02
   1 F= -.50125212E+03 E0= -.50125212E+03  d E =-.190436E-19
the core state eigenenergies are
   4-  1s  -2776.5837  2s   -254.5957  2p   -193.4873

       N       E                     dE             d eps       ncg     rms          rms(c)
DAV:  14    -0.475738146595E+03   -0.16809E-03   -0.20505E-04  2456   0.422E-02    0.316E-02
DAV:  15    -0.475738162380E+03   -0.15785E-04   -0.20237E-05  1520   0.182E-02
   1 F= -.47573816E+03 E0= -.47573816E+03  d E =-.229974E-14
```

The transitions use 768 bands on a 3×3×3 mesh, and are amplified 300000 times. These are VASP's rows round the strongest, with the energy in eV on its own scale and ε₂ along xx, yy and zz, cut of the off-diagonal columns, which aren't used:

```
   2755.541551030733      0.011591610486      0.005922278583      0.000006624586
   2755.564490290691      0.082186070263      0.041936548792      0.000046407261
   2755.587429550649      0.390382189222      0.198809286671      0.000219584653
   2755.610368810607      1.251047963363      0.635170073260      0.000711455772
   2755.633308070565      2.731516672705      1.380288877231      0.001606657776
   2755.656247330523      4.113218985950      2.064200236490      0.002575298235
   2755.679186590482      4.326062387142      2.150954626572      0.002964394959
   2755.702125850440      3.207506878986      1.576970450280      0.002448280647
   2755.725065110398      1.680027118104      0.816014411643      0.001432031945
   2755.748004370356      0.617811120775      0.296557164863      0.000582295879
   2755.770943630313      0.157630826079      0.074866919597      0.000162105822
   2755.793882890272      0.027538454520      0.012968575085      0.000038712896
   2755.816822150230      0.003317935286      0.001666018102      0.000133385605
```

In the strongest row the mean of xx, yy and zz is 2.16, so before any further broadening σ = 2755.7 eV × (2.16/300000) × 1105 Å³/(ħc = 1973.3 eV Å) = 1.11 Mb, as 1 Å² is 100 Mb. The table's scale differs from the bands' by a constant, and on theirs that row is at 4.46 eV.

With the PAW file's arbitrary constant, the hole changes the energy by (-475.738) − (-501.252) = 25.514 eV, and the lowest empty level is at 1.845 eV. So on the scale with that constant, which isn't the photon's energy, the transitions begin at 27.359 eV. This site stands for Cl6.

A hole in Cl7's 1s shell, on a 3×3×2 mesh. The settings with the hole are below, and then the last cycles without it and with it.

```
ENCUT = 450
LREAL = Auto
NBANDS = 146
ISMEAR = 0
SIGMA = 0.03
METAGGA = R2SCAN
ICORELEVEL = 2
CLNT = 2
CLN = 1
CLL = 0
CLZ = 1
NELECT = 276.0

       N       E                     dE             d eps       ncg     rms          rms(c)
DAV:   7    -0.501255133374E+03   -0.54133E-04   -0.82438E-04  3096   0.104E-01    0.689E-02
DAV:   8    -0.501255140457E+03   -0.70825E-05   -0.13664E-04  2016   0.471E-02
   1 F= -.50125514E+03 E0= -.50125514E+03  d E =-.141567E-19
the core state eigenenergies are
   4-  1s  -2776.4289  2s   -254.4441  2p   -193.3354

       N       E                     dE             d eps       ncg     rms          rms(c)
DAV:  14    -0.476096104898E+03   -0.23373E-03   -0.26053E-04  2856   0.516E-02    0.260E-02
DAV:  15    -0.476096113973E+03   -0.90750E-05   -0.23635E-05  1520   0.179E-02
   1 F= -.47609611E+03 E0= -.47609611E+03  d E =-.725880E-11
```

The transitions use 768 bands on a 3×3×3 mesh, and are amplified 300000 times. These are VASP's rows round the strongest, with the energy in eV on its own scale and ε₂ along xx, yy and zz, cut of the off-diagonal columns, which aren't used:

```
   2753.302766558773      0.000386206283      0.000024167348      0.000212054118
   2753.325670572682      0.004267818990      0.000270553213      0.002345685253
   2753.348574586591      0.031185466258      0.002002881015      0.017156808093
   2753.371478600499      0.150730805372      0.009810175331      0.083005158217
   2753.394382614408      0.482054008011      0.031849080165      0.265727524403
   2753.417286628317      1.020415859348      0.069244193509      0.563152674539
   2753.440190642225      1.430438560115      0.107533704256      0.790941841523
   2753.463094656134      1.330553176280      0.160675997650      0.740294785942
   2753.485998670043      0.831524083415      0.353833371474      0.478178708498
   2753.508902683951      0.378021394065      0.858112877312      0.257293135018
   2753.531806697860      0.176549345691      1.550599354352      0.183036372432
   2753.554710711769      0.124274328103      1.882352944978      0.168969415709
   2753.577614725677      0.090578795499      1.509233576806      0.127632392972
```

In the strongest row the mean of xx, yy and zz is 0.776, so before any further broadening σ = 2753.4 eV × (0.776/300000) × 1105 Å³/(ħc = 1973.3 eV Å) = 0.399 Mb, as 1 Å² is 100 Mb. The table's scale differs from the bands' by a constant, and on theirs that row is at 2.22 eV.

With the PAW file's arbitrary constant, the hole changes the energy by (-476.096) − (-501.255) = 25.159 eV, and the lowest empty level is at 2.223 eV. So on the scale with that constant, which isn't the photon's energy, the transitions begin at 27.382 eV. This site stands for Cl7.

A hole in Pd1's 1s shell, on a 3×3×2 mesh. The settings with the hole are below, and then the last cycles without it and with it.

```
ENCUT = 450
LREAL = Auto
NBANDS = 150
ISMEAR = 0
SIGMA = 0.03
NELECT = 284.0
METAGGA = R2SCAN
ICORELEVEL = 2
CLNT = 3
CLN = 1
CLL = 0
CLZ = 1

       N       E                     dE             d eps       ncg     rms          rms(c)
DAV:   8    -0.499778305060E+03    0.17401E-04   -0.71536E-04  4228   0.177E-01    0.743E-02
DAV:   9    -0.499778279648E+03    0.25412E-04   -0.77286E-05  2016   0.570E-02
   1 F= -.49977828E+03 E0= -.49977828E+03  d E =-.166244E-43
the core state eigenenergies are
  31-  1s -24266.0696  2s  -3563.8026  2p  -3200.7044  3s   -650.7120  3p   -530.1006
       3d   -338.4442

       N       E                     dE             d eps       ncg     rms          rms(c)
DAV:  15    -0.452654311412E+03   -0.17414E-04   -0.62990E-04  3824   0.109E-01    0.116E-01
DAV:  16    -0.452654302865E+03    0.85471E-05   -0.16195E-04  2384   0.635E-02
   1 F= -.45265430E+03 E0= -.45265430E+03  d E =-.109430E-08
```

The transitions use 768 bands on a 3×3×3 mesh, and are amplified 2e+07 times. These are VASP's rows round the strongest, with the energy in eV on its own scale and ε₂ along xx, yy and zz, cut of the off-diagonal columns, which aren't used:

```
  24166.290974605985      0.000281658047      0.001680178046      0.000464791494
  24166.316443102762      0.002417477774      0.014485730494      0.004057996213
  24166.341911599538      0.013324473120      0.080314695296      0.022839933405
  24166.367380096312      0.048008096716      0.291513105551      0.084286493982
  24166.392848593088      0.114798219465      0.702700708767      0.206434963275
  24166.418317089865      0.184469310200      1.136764886091      0.337853539947
  24166.443785586642      0.201808024136      1.246430424911      0.371477409725
  24166.469254083415      0.152662650525      0.938106538612      0.276858430268
  24166.494722580192      0.080763947251      0.490012164226      0.141433359065
  24166.520191076968      0.029689208841      0.177129706970      0.049675086876
  24166.545659573745      0.007372917898      0.043290818847      0.011816429323
  24166.571128070518      0.001191855709      0.006909436772      0.001847629812
  24166.596596567295      0.000136824742      0.000725679071      0.000185713413
```

In the strongest row the mean of xx, yy and zz is 0.607, so before any further broadening σ = 24166.4 eV × (0.607/2e+07) × 1105 Å³/(ħc = 1973.3 eV Å) = 0.041 Mb, as 1 Å² is 100 Mb. The table's scale differs from the bands' by a constant, and on theirs that row is at 4.71 eV.

With the PAW file's arbitrary constant, the hole changes the energy by (-452.654) − (-499.778) = 47.124 eV, and the lowest empty level is at 1.317 eV. So on the scale with that constant, which isn't the photon's energy, the transitions begin at 48.441 eV. This site stands for Pd1.

A hole in Pd2's 1s shell, on a 3×3×2 mesh. The settings with the hole are below, and then the last cycles without it and with it.

```
ENCUT = 450
LREAL = Auto
NBANDS = 150
ISMEAR = 0
SIGMA = 0.03
NELECT = 284.0
METAGGA = R2SCAN
ICORELEVEL = 2
CLNT = 3
CLN = 1
CLL = 0
CLZ = 1

       N       E                     dE             d eps       ncg     rms          rms(c)
DAV:   8    -0.499776371658E+03   -0.21667E-04   -0.48225E-04  3832   0.107E-01    0.503E-02
DAV:   9    -0.499776381399E+03   -0.97408E-05   -0.43206E-05  1704   0.630E-02
   1 F= -.49977638E+03 E0= -.49977638E+03  d E =-.104142E-40
the core state eigenenergies are
  31-  1s -24266.2740  2s  -3564.0188  2p  -3200.9202  3s   -650.9236  3p   -530.3123
       3d   -338.6570

       N       E                     dE             d eps       ncg     rms          rms(c)
DAV:  16    -0.452452262595E+03    0.50998E-04   -0.13989E-04  2304   0.967E-02    0.127E-01
DAV:  17    -0.452452267687E+03   -0.50923E-05   -0.39363E-04  3040   0.574E-02
   1 F= -.45245227E+03 E0= -.45245225E+03  d E =-.425704E-04
```

The transitions use 768 bands on a 3×3×3 mesh, and are amplified 2e+07 times. These are VASP's rows round the strongest, with the energy in eV on its own scale and ε₂ along xx, yy and zz, cut of the off-diagonal columns, which aren't used:

```
  24169.069508233151      0.038702248530      0.010946338958      0.087738184993
  24169.094976488213      0.022722959532      0.011825827220      0.050201512070
  24169.120444743272      0.054676285977      0.048370620438      0.122615435701
  24169.145912998334      0.183981781216      0.173757397310      0.425010659209
  24169.171381253396      0.419528735147      0.409073807826      0.998776575032
  24169.196849508458      0.630368306542      0.634415374195      1.546706014249
  24169.222317763521      0.634486154539      0.656764896061      1.603688578175
  24169.247786018583      0.434618819018      0.458569677072      1.130492015240
  24169.273254273645      0.215474998647      0.226292210365      0.569045404310
  24169.298722528707      0.108149641685      0.104378498894      0.269849651330
  24169.324190783769      0.099530285273      0.083379556736      0.223509975919
  24169.349659038831      0.120162237750      0.094113834727      0.263737353769
  24169.375127293893      0.118211709872      0.089262497589      0.263069978218
```

In the strongest row the mean of xx, yy and zz is 0.965, so before any further broadening σ = 24169.2 eV × (0.965/2e+07) × 1105 Å³/(ħc = 1973.3 eV Å) = 0.0653 Mb, as 1 Å² is 100 Mb. The table's scale differs from the bands' by a constant, and on theirs that row is at 7.49 eV.

With the PAW file's arbitrary constant, the hole changes the energy by (-452.452) − (-499.776) = 47.324 eV, and the lowest empty level is at 1.144 eV. So on the scale with that constant, which isn't the photon's energy, the transitions begin at 48.468 eV. This site stands for Pd2.

A hole in Sn1's 1s shell, on a 3×3×2 mesh. The settings with the hole are below, and then the last cycles without it and with it.

```
ENCUT = 450
LREAL = Auto
NBANDS = 151
ISMEAR = 0
SIGMA = 0.03
NELECT = 286.0
METAGGA = R2SCAN
ICORELEVEL = 2
CLNT = 4
CLN = 1
CLL = 0
CLZ = 1

       N       E                     dE             d eps       ncg     rms          rms(c)
DAV:   8    -0.501202896913E+03    0.50069E-04   -0.11953E-04  2032   0.534E-02    0.317E-02
DAV:   9    -0.501202903489E+03   -0.65757E-05   -0.26046E-05  1760   0.102E-01
   1 F= -.50120290E+03 E0= -.50120290E+03  d E =-.262888E-14
the core state eigenenergies are
  37-  1s -29119.9021  2s  -4416.5616  2p  -3970.3723  3s   -858.7768  3p   -711.7524
       3d   -485.4812  4s   -136.0374  4p    -91.1204

       N       E                     dE             d eps       ncg     rms          rms(c)
DAV:  13    -0.244004521363E+03   -0.99405E-04   -0.14959E-04  2536   0.634E-02    0.356E-02
DAV:  14    -0.244004561968E+03   -0.40605E-04   -0.76615E-05  1760   0.108E-01
   1 F= -.24400456E+03 E0= -.24400456E+03  d E =-.103817E-10
```

The transitions use 768 bands on a 3×3×3 mesh, and are amplified 3e+07 times. These are VASP's rows round the strongest, with the energy in eV on its own scale and ε₂ along xx, yy and zz, cut of the off-diagonal columns, which aren't used:

```
  29011.597533480988      0.024148917759      1.328953933669      5.144513431381
  29011.622313265907      0.186769209457      0.385349186760      1.488763080293
  29011.647093050822      1.290545770335      0.086692598570      0.301245868538
  29011.671872835741      5.589256033361      0.082670700363      0.169342770711
  29011.696652620656     15.028777712566      0.199412401745      0.368387269084
  29011.721432405575     25.115513877707      0.328171920009      0.599406831928
  29011.746212190490     26.116992814777      0.336562481507      0.609211131778
  29011.770991975409     16.915224220358      0.214774486396      0.385132085559
  29011.795771760328      6.827601646470      0.085346970733      0.151575934570
  29011.820551545243      1.717817422228      0.021130623161      0.037165794182
  29011.845331330162      0.269335827640      0.003260051424      0.005679334382
  29011.870111115077      0.026298152043      0.000313343203      0.000540821202
  29011.894890899996      0.001597422973      0.000018751179      0.000032076538
```

In the strongest row the mean of xx, yy and zz is 9.02, so before any further broadening σ = 29011.7 eV × (9.02/3e+07) × 1105 Å³/(ħc = 1973.3 eV Å) = 0.488 Mb, as 1 Å² is 100 Mb. The table's scale differs from the bands' by a constant, and on theirs that row is at 4.34 eV.

With the PAW file's arbitrary constant, the hole changes the energy by (-244.005) − (-501.203) = 257.198 eV, and the lowest empty level is at 1.511 eV. So on the scale with that constant, which isn't the photon's energy, the transitions begin at 258.710 eV. This site stands for Sn1.

A hole in Sn2's 1s shell, on a 3×3×2 mesh. The settings with the hole are below, and then the last cycles without it and with it.

```
ENCUT = 450
LREAL = Auto
NBANDS = 151
ISMEAR = 0
SIGMA = 0.03
NELECT = 286.0
METAGGA = R2SCAN
ICORELEVEL = 2
CLNT = 4
CLN = 1
CLL = 0
CLZ = 1

       N       E                     dE             d eps       ncg     rms          rms(c)
DAV:   7    -0.501212974574E+03   -0.23198E-04   -0.66333E-04  4512   0.987E-02    0.854E-02
DAV:   8    -0.501212934943E+03    0.39632E-04   -0.11838E-04  2056   0.510E-02
   1 F= -.50121293E+03 E0= -.50121293E+03  d E =-.255164E-12
the core state eigenenergies are
  37-  1s -29120.0411  2s  -4416.7142  2p  -3970.5244  3s   -858.9277  3p   -711.9034
       3d   -485.6329  4s   -136.1842  4p    -91.2677

       N       E                     dE             d eps       ncg     rms          rms(c)
DAV:  14    -0.243881604119E+03   -0.50594E-04   -0.87444E-05  2080   0.753E-02    0.241E-02
DAV:  15    -0.243881626081E+03   -0.21963E-04   -0.44042E-05  1776   0.549E-02
   1 F= -.24388163E+03 E0= -.24388163E+03  d E =-.157526E-12
```

The transitions use 768 bands on a 3×3×3 mesh, and are amplified 3e+07 times. These are VASP's rows round the strongest, with the energy in eV on its own scale and ε₂ along xx, yy and zz, cut of the off-diagonal columns, which aren't used:

```
  29010.998667601067      0.004019485943      0.005088906453      0.001076508390
  29011.023450733759      0.049542814016      0.062682047251      0.013317975369
  29011.048233866448      0.375435817106      0.474710878643      0.101293868706
  29011.073016999140      1.749274576044      2.210608192801      0.473758907397
  29011.097800131829      5.011426263687      6.330613912737      1.364897825870
  29011.122583264518      8.827884689640     11.157006051148      2.453752087119
  29011.147366397210      9.562997999344     12.168052325006      3.018168352279
  29011.172149529899      6.376609562746      8.563796573077      3.866385002174
  29011.196932662588      2.637438042790      5.013396378386      7.635121793561
  29011.221715795280      0.717308393813      4.320449810517     14.225324429084
  29011.246498927969      0.177678536469      4.532150186985     17.761439755567
  29011.271282060661      0.068701820742      3.467278895013     13.918402825468
  29011.296065193350      0.029037706479      1.685126145743      6.779310520046
```

In the strongest row the mean of xx, yy and zz is 8.25, so before any further broadening σ = 29011.1 eV × (8.25/3e+07) × 1105 Å³/(ħc = 1973.3 eV Å) = 0.447 Mb, as 1 Å² is 100 Mb. The table's scale differs from the bands' by a constant, and on theirs that row is at 3.74 eV.

With the PAW file's arbitrary constant, the hole changes the energy by (-243.882) − (-501.213) = 257.331 eV, and the lowest empty level is at 1.486 eV. So on the scale with that constant, which isn't the photon's energy, the transitions begin at 258.817 eV. This site stands for Sn2.

### SnCl4, a competing phase

Within 0.02 Å its space group is C2/c, and its cell of 10 atoms has these vectors in Å, which fix x, y and z: a₁ = (0.0000, -5.2928, 0.0000); a₂ = (-5.9191, 2.6464, -0.0182); a₃ = (-1.1969, 2.6464, -9.3876). Each atom's number in VASP's tables for this cell (a supercell has its own), its site and its fractional coordinates are:

(This output is printed above, under “NMR shieldings of LiSn2Pd2Cl9, polymorph S1”.)

(This table is printed above, under “NMR shieldings of LiSn2Pd2Cl9, polymorph S1”.)

Its holes are made in a supercell of 30 atoms, in which a hole's images lie at least 9.9 Å away. The electron leaves the cell, whose charge a uniform background cancels.

With this electronic permittivity, from r²SCAN for independent particles, the images' energy is 0.661 eV.

(This output is printed above, under “Core-level photoemission of LiSn2Pd2Cl9, polymorph S1”.)

A hole in Cl1's 1s shell, on a 2×2×2 mesh. The settings with the hole are below, and then the last cycles without it and with it.

```
ENCUT = 450
LREAL = Auto
NBANDS = 104
ISMEAR = 0
SIGMA = 0.03
METAGGA = R2SCAN
ICORELEVEL = 2
CLNT = 1
CLN = 1
CLL = 0
CLZ = 1
NELECT = 192.0

       N       E                     dE             d eps       ncg     rms          rms(c)
DAV:   5    -0.326868006257E+03   -0.42833E-04   -0.20322E-04  1592   0.450E-02    0.339E-02
DAV:   6    -0.326868032305E+03   -0.26047E-04   -0.48924E-05  1024   0.234E-02
   1 F= -.32686803E+03 E0= -.32686803E+03  d E =-.117176E-15
the core state eigenenergies are
   1-  1s  -2777.2994  2s   -255.3124  2p   -194.2039

       N       E                     dE             d eps       ncg     rms          rms(c)
DAV:  12    -0.300413487639E+03   -0.15779E-03   -0.25554E-04  1544   0.507E-02    0.521E-02
DAV:  13    -0.300413505750E+03   -0.18111E-04   -0.10256E-04  1304   0.396E-02
   1 F= -.30041351E+03 E0= -.30041351E+03  d E =-.893655E-21
```

The transitions use 592 bands on a 3×3×3 mesh, and are amplified 300000 times. These are VASP's rows round the strongest, with the energy in eV on its own scale and ε₂ along xx, yy and zz, cut of the off-diagonal columns, which aren't used:

```
   2752.273106729260      0.007339947864      0.003890157081      0.000716596454
   2752.296113861925      0.060696172845      0.032140625592      0.005915930382
   2752.319120994590      0.356633185222      0.188715955877      0.034708580056
   2752.342128127254      1.473999743894      0.779619238591      0.143285863365
   2752.365135259919      4.223580686956      2.233380289654      0.410227482635
   2752.388142392584      8.273856141552      4.374818342481      0.803176665045
   2752.411149525249     10.960435951183      5.795572917960      1.063593205658
   2752.434156657913      9.743234320082      5.152444672331      0.945258005254
   2752.457163790578      5.782144047295      3.058101214599      0.560878683849
   2752.480170923243      2.282760460358      1.207476576423      0.221407721331
   2752.503178055907      0.598039108062      0.316374415381      0.057999695276
   2752.526185188573      0.103768527011      0.054901781716      0.010063104546
   2752.549192321237      0.011906720945      0.006300233443      0.001154602423
```

In the strongest row the mean of xx, yy and zz is 5.94, so before any further broadening σ = 2752.4 eV × (5.94/300000) × 882 Å³/(ħc = 1973.3 eV Å) = 2.44 Mb, as 1 Å² is 100 Mb. The table's scale differs from the bands' by a constant, and on theirs that row is at 1.19 eV.

With the PAW file's arbitrary constant, the hole changes the energy by (-300.414) − (-326.868) = 26.455 eV, and the lowest empty level is at 1.165 eV. So on the scale with that constant, which isn't the photon's energy, the transitions begin at 27.619 eV. This site stands for Cl1, Cl2.

A hole in Sn1's 1s shell, on a 2×2×2 mesh. The settings with the hole are below, and then the last cycles without it and with it.

```
ENCUT = 450
LREAL = Auto
NBANDS = 109
ISMEAR = 0
SIGMA = 0.03
NELECT = 202.0
METAGGA = R2SCAN
ICORELEVEL = 2
CLNT = 2
CLN = 1
CLL = 0
CLZ = 1

       N       E                     dE             d eps       ncg     rms          rms(c)
DAV:   5    -0.326842285694E+03    0.14642E-03   -0.64524E-04  1825   0.107E-01    0.120E-01
DAV:   6    -0.326842276456E+03    0.92386E-05   -0.20762E-04  1411   0.442E-02
   1 F= -.32684228E+03 E0= -.32684228E+03  d E =-.793352E-16
the core state eigenenergies are
  25-  1s -29121.0546  2s  -4417.7035  2p  -3971.5130  3s   -859.9407  3p   -712.9162
       3d   -486.6424  4s   -137.2382  4p    -92.3234

       N       E                     dE             d eps       ncg     rms          rms(c)
DAV:  10    -0.680922262350E+02   -0.88523E-04   -0.27888E-03  1784   0.193E-01    0.144E-01
DAV:  11    -0.680922327792E+02   -0.65442E-05   -0.14755E-04  1324   0.496E-02
   1 F= -.68092233E+02 E0= -.68092233E+02  d E =-.170228E-24
```

The transitions use 608 bands on a 3×3×3 mesh, and are amplified 3e+07 times. These are VASP's rows round the strongest, with the energy in eV on its own scale and ε₂ along xx, yy and zz, cut of the off-diagonal columns, which aren't used:

```
  29010.958747351178      0.001304267143      0.029906176244      0.004099455032
  29010.983551520651      0.014635414467      0.314278655664      0.045106311297
  29011.008355690126      0.107011149053      2.062147334704      0.319988690083
  29011.033159859602      0.526691249408      8.434411969340      1.504355141346
  29011.057964029078      1.808134525738     21.480225970491      4.844367166583
  29011.082768198554      4.448506228526     34.025749370995     10.982670861902
  29011.107572368030      7.981008499831     33.504164197307     17.758080037700
  29011.132376537505     10.914713093603     20.524396666829     20.656824826685
  29011.157180706981     13.368044151770      7.861438944683     18.246855727698
  29011.181984876457     18.165843861985      1.921194325383     14.864251478064
  29011.206789045929     24.331900296081      0.331045801101     13.718019634287
  29011.231593215405     24.270053130914      0.063835587541     12.011998293896
  29011.256397384881     15.758339856819      0.022707250250      7.581604893447
```

In the strongest row the mean of xx, yy and zz is 19.7, so before any further broadening σ = 29011.1 eV × (19.7/3e+07) × 882 Å³/(ħc = 1973.3 eV Å) = 0.854 Mb, as 1 Å² is 100 Mb. The table's scale differs from the bands' by a constant, and on theirs that row is at 3.70 eV.

With the PAW file's arbitrary constant, the hole changes the energy by (-68.092) − (-326.842) = 258.750 eV, and the lowest empty level is at 0.437 eV. So on the scale with that constant, which isn't the photon's energy, the transitions begin at 259.187 eV. This site stands for Sn1.

### Li2SnCl6, a competing phase

Within 0.02 Å its space group is Pnnm, and its cell of 18 atoms has these vectors in Å, which fix x, y and z: a₁ = (5.8793, 0.0000, 0.0000); a₂ = (0.0000, 6.3002, 0.0000); a₃ = (0.0000, 0.0000, 10.6816). Each atom's number in VASP's tables for this cell (a supercell has its own), its site and its fractional coordinates are:

(This output is printed above, under “NMR shieldings of LiSn2Pd2Cl9, polymorph S1”.)

(This table is printed above, under “NMR shieldings of LiSn2Pd2Cl9, polymorph S1”.)

Its holes are made in a supercell of 72 atoms, in which a hole's images lie at least 12.4 Å away. The electron leaves the cell, whose charge a uniform background cancels.

With this electronic permittivity, from r²SCAN for independent particles, the images' energy is 0.514 eV.

(This output is printed above, under “Core-level photoemission of LiSn2Pd2Cl9, polymorph S1”.)

A hole in Li1's 1s shell, on a 2×2×2 mesh. The settings with the hole are below, and then the last cycles without it and with it.

(This output is printed above, under “Core-level photoemission of LiSn2Pd2Cl9, polymorph S1”.)

The transitions use 1080 bands on a 3×3×2 mesh, and are amplified 90 times. These are VASP's rows round the strongest, with the energy in eV on its own scale and ε₂ along xx, yy and zz, cut of the off-diagonal columns, which aren't used:

```
     58.437289779936      0.842274279575      0.066633229202      0.106674429268
     58.453949863495      1.361404222512      0.126766581667      0.346309313064
     58.470609947054      2.139263820787      0.233506430954      0.941258195879
     58.487270030613      3.243636767299      0.398354021531      2.135954355532
     58.503930114172      4.528626498907      0.599744099178      4.030989903805
     58.520590197730      5.559601465685      0.772990430070      6.300279598190
     58.537250281289      5.838705966909      0.840463668332      8.124557770524
     58.553910364848      5.179758806890      0.765851731883      8.617833317486
     58.570570448407      3.860673351163      0.582644663351      7.501416122536
     58.587230531966      2.409350022951      0.368863521028      5.349345058295
     58.603890615525      1.254367451212      0.194363571303      3.121366469285
     58.620550699083      0.542942756253      0.089985256131      1.488998323217
     58.637210782642      0.197730166305      0.061423040907      0.580352328361
```

In the strongest row the mean of xx, yy and zz is 4.93, so before any further broadening σ = 58.5 eV × (4.93/90) × 1583 Å³/(ħc = 1973.3 eV Å) = 257 Mb, as 1 Å² is 100 Mb. The table's scale differs from the bands' by a constant, and on theirs that row is at 6.32 eV.

With the PAW file's arbitrary constant, the hole changes the energy by (-630.937) − (-638.010) = 7.073 eV, and the lowest empty level is at 3.233 eV. So on the scale with that constant, which isn't the photon's energy, the transitions begin at 10.307 eV. This site stands for Li1.

A hole in Cl1's 1s shell, on a 2×2×2 mesh. The settings with the hole are below, and then the last cycles without it and with it.

```
ENCUT = 450
LREAL = Auto
NBANDS = 203
ISMEAR = 0
SIGMA = 0.03
METAGGA = R2SCAN
ICORELEVEL = 2
CLNT = 2
CLN = 1
CLL = 0
CLZ = 1
NELECT = 384.0

       N       E                     dE             d eps       ncg     rms          rms(c)
DAV:   5    -0.638015886931E+03    0.17941E-03   -0.68869E-04  3450   0.512E-02    0.100E-01
DAV:   6    -0.638015902605E+03   -0.15674E-04   -0.31855E-04  2880   0.371E-02
   1 F= -.63801590E+03 E0= -.63801590E+03  d E =-.154875E-11
the core state eigenenergies are
  17-  1s  -2776.0960  2s   -254.1496  2p   -193.0374

       N       E                     dE             d eps       ncg     rms          rms(c)
DAV:  12    -0.612675509352E+03   -0.18383E-03   -0.33647E-03  3810   0.123E-01    0.174E-01
DAV:  13    -0.612675539899E+03   -0.30547E-04   -0.33858E-04  3105   0.410E-02
   1 F= -.61267554E+03 E0= -.61267554E+03  d E =-.610548E-14
```

The transitions use 1080 bands on a 3×3×2 mesh, and are amplified 300000 times. These are VASP's rows round the strongest, with the energy in eV on its own scale and ε₂ along xx, yy and zz, cut of the off-diagonal columns, which aren't used:

```
   2753.399311621627      0.000318985558      0.000254511907      0.000536621758
   2753.422265336170      0.003630947117      0.002897542583      0.006108282359
   2753.445219050714      0.027305453273      0.021793156065      0.045935003375
   2753.468172765257      0.135597851978      0.108236341569      0.228105871522
   2753.491126479801      0.444452905317      0.354801312045      0.747642016332
   2753.514080194344      0.961104628821      0.767290704589      1.616660423400
   2753.537033908887      1.370566998141      1.094236065759      2.305288751941
   2753.559987623431      1.288367071693      1.028642823603      2.166901226703
   2753.582941337974      0.798044702450      0.637177147311      1.342144786681
   2753.605895052518      0.325623182119      0.259986612656      0.547594327816
   2753.628848767061      0.087492244774      0.069855966439      0.147124163758
   2753.651802481605      0.015476341305      0.012356540101      0.026022760142
   2753.674756196148      0.001801779435      0.001438539872      0.003029405780
```

In the strongest row the mean of xx, yy and zz is 1.59, so before any further broadening σ = 2753.5 eV × (1.59/300000) × 1583 Å³/(ħc = 1973.3 eV Å) = 1.17 Mb, as 1 Å² is 100 Mb. The table's scale differs from the bands' by a constant, and on theirs that row is at 2.32 eV.

With the PAW file's arbitrary constant, the hole changes the energy by (-612.676) − (-638.016) = 25.340 eV, and the lowest empty level is at 2.317 eV. So on the scale with that constant, which isn't the photon's energy, the transitions begin at 27.657 eV. This site stands for Cl1, Cl2.

A hole in Sn1's 1s shell, on a 2×2×2 mesh. The settings with the hole are below, and then the last cycles without it and with it.

```
ENCUT = 450
LREAL = Auto
NBANDS = 208
ISMEAR = 0
SIGMA = 0.03
NELECT = 394.0
METAGGA = R2SCAN
ICORELEVEL = 2
CLNT = 3
CLN = 1
CLL = 0
CLZ = 1

       N       E                     dE             d eps       ncg     rms          rms(c)
DAV:   5    -0.637958062842E+03    0.75002E-04   -0.98833E-04  3405   0.893E-02    0.142E-01
DAV:   6    -0.637958009442E+03    0.53400E-04   -0.20598E-04  1800   0.483E-02
   1 F= -.63795801E+03 E0= -.63795801E+03  d E =-.680048E-23
the core state eigenenergies are
  65-  1s -29120.2007  2s  -4416.8091  2p  -3970.6211  3s   -859.0347  3p   -712.0101
       3d   -485.7357  4s   -136.3167  4p    -91.3980

       N       E                     dE             d eps       ncg     rms          rms(c)
DAV:  12    -0.380110941135E+03   -0.28584E-03   -0.57882E-04  2430   0.104E-01    0.131E-01
DAV:  13    -0.380110985739E+03   -0.44603E-04   -0.55609E-04  3015   0.947E-02
   1 F= -.38011099E+03 E0= -.38011099E+03  d E =-.139351E-25
```

The transitions use 1140 bands on a 3×3×2 mesh, and are amplified 3e+07 times. These are VASP's rows round the strongest, with the energy in eV on its own scale and ε₂ along xx, yy and zz, cut of the off-diagonal columns, which aren't used:

```
  29012.421277495298      0.008259688325      0.000684230629      0.000452384094
  29012.446082715669      0.098209455811      0.008195828537      0.009046302027
  29012.470887936041      0.736272124641      0.061866579028      0.112146000722
  29012.495693156412      3.472236631062      0.293533047772      0.860168311727
  29012.520498376780     10.269275343761      0.872605307870      4.076059542070
  29012.545303597151     18.984555457939      1.620051229282     11.920396367857
  29012.570108817523     21.869191303436      1.872865946759     21.497126250027
  29012.594914037891     15.655339455996      1.344910706607     23.890574189615
  29012.619719258262      6.949592173024      0.598832853323     16.352676101144
  29012.644524478634      1.910124517644      0.165143361752      6.890510332796
  29012.669329699002      0.324782602831      0.028234972867      1.786538426909
  29012.694134919373      0.034241317098      0.004047919334      0.284890549969
  29012.718940139745      0.003675576632      0.018199796908      0.027929711023
```

In the strongest row the mean of xx, yy and zz is 15.1, so before any further broadening σ = 29012.6 eV × (15.1/3e+07) × 1583 Å³/(ħc = 1973.3 eV Å) = 1.17 Mb, as 1 Å² is 100 Mb. The table's scale differs from the bands' by a constant, and on theirs that row is at 5.17 eV.

With the PAW file's arbitrary constant, the hole changes the energy by (-380.111) − (-637.958) = 257.847 eV, and the lowest empty level is at 1.143 eV. So on the scale with that constant, which isn't the photon's energy, the transitions begin at 258.990 eV. This site stands for Sn1.

### PdCl2, a competing phase

Within 0.02 Å its space group is P21/c, and its cell of 6 atoms has these vectors in Å, which fix x, y and z: a₁ = (0.0000, -3.8364, 0.0000); a₂ = (-5.5136, 0.0000, 0.0069); a₃ = (1.9690, 0.0000, -6.1449). Each atom's number in VASP's tables for this cell (a supercell has its own), its site and its fractional coordinates are:

```
  1 Cl1   0.75811 0.24234 0.18519
  2 Cl1   0.25811 0.75766 0.31481
  3 Cl1   0.24189 0.75766 0.81481
  4 Cl1   0.74189 0.24234 0.68519
  5 Pd1   0.00000 0.50000 0.00000
  6 Pd1   0.50000 0.50000 0.50000
```

| Site | Atoms in the cell | Neighbours (within 1.2 times either atom's nearest, as they are or scaled by covalent radii, with no atom but hydrogen between; a cation among anions lists only those) |
| --- | --- | --- |
| Cl1 | 4 | 2 Pd at 2.31 Å |
| Pd1 | 2 | 4 Cl at 2.31 Å |

Its holes are made in a supercell of 36 atoms, in which a hole's images lie at least 9.4 Å away. The electron leaves the cell, whose charge a uniform background cancels.

With this electronic permittivity, from r²SCAN for independent particles, the images' energy is 0.346 eV.

(This output is printed above, under “Core-level photoemission of LiSn2Pd2Cl9, polymorph S1”.)

A hole in Cl1's 1s shell, on a 3×3×2 mesh. The settings with the hole are below, and then the last cycles without it and with it.

```
ENCUT = 450
LREAL = Auto
NBANDS = 152
ISMEAR = 0
SIGMA = 0.03
METAGGA = R2SCAN
ICORELEVEL = 2
CLNT = 1
CLN = 1
CLL = 0
CLZ = 1
NELECT = 288.0

       N       E                     dE             d eps       ncg     rms          rms(c)
DAV:   6    -0.443947601743E+03    0.12159E-03   -0.96797E-04  3528   0.153E-01    0.771E-02
DAV:   7    -0.443947605486E+03   -0.37427E-05   -0.18020E-04  2704   0.496E-02
   1 F= -.44394761E+03 E0= -.44394761E+03  d E =-.195155E-17
the core state eigenenergies are
   1-  1s  -2775.3961  2s   -253.3535  2p   -192.2498

       N       E                     dE             d eps       ncg     rms          rms(c)
DAV:  11    -0.420072228510E+03   -0.10913E-03   -0.17819E-03  3288   0.121E-01    0.116E-01
DAV:  12    -0.420072232921E+03   -0.44110E-05   -0.26639E-04  3000   0.469E-02
   1 F= -.42007223E+03 E0= -.42007223E+03  d E =-.122812E-12
```

The transitions use 592 bands on a 3×3×3 mesh, and are amplified 300000 times. These are VASP's rows round the strongest, with the energy in eV on its own scale and ε₂ along xx, yy and zz, cut of the off-diagonal columns, which aren't used:

```
   2754.781153216431      2.679542784377      0.275210512745      0.759162926113
   2754.803957051387      2.234294150583      0.314770461850      0.819485123852
   2754.826760886343      1.777110798525      0.424368941952      1.123631663679
   2754.849564721298      1.621962052542      0.686712885077      1.919967248289
   2754.872368556254      1.681246028226      1.089552347618      3.094751085263
   2754.895172391210      1.675403206052      1.486496420093      4.159279440784
   2754.917976226166      1.417889951311      1.634154184320      4.480644275724
   2754.940780061121      0.952454704959      1.370098504823      3.706616480020
   2754.963583896077      0.485686826019      0.835744026510      2.246894962989
   2754.986387731033      0.181579393092      0.358770359915      0.962383576404
   2755.009191565989      0.048398683531      0.106140730088      0.284532548524
   2755.031995400945      0.009005661242      0.021364468423      0.057262103714
   2755.054799235900      0.001228315983      0.002917717602      0.007856998854
```

In the strongest row the mean of xx, yy and zz is 2.51, so before any further broadening σ = 2754.9 eV × (2.51/300000) × 780 Å³/(ħc = 1973.3 eV Å) = 0.911 Mb, as 1 Å² is 100 Mb. The table's scale differs from the bands' by a constant, and on theirs that row is at 3.70 eV.

With the PAW file's arbitrary constant, the hole changes the energy by (-420.072) − (-443.948) = 23.875 eV, and the lowest empty level is at 3.423 eV. So on the scale with that constant, which isn't the photon's energy, the transitions begin at 27.298 eV. This site stands for Cl1.

A hole in Pd1's 1s shell, on a 3×3×2 mesh. The hole pulls an empty level down to the valence top or below it, and the gap, which is negative if an empty level of one spin lies under a filled one of the other, goes from 0.83 to 0.01 eV. Electrons flow into that level, and the charge may spread. The settings with the hole are below, and then the last cycles without it and with it.

```
ENCUT = 450
LREAL = Auto
NBANDS = 156
ISMEAR = 0
SIGMA = 0.03
NELECT = 296.0
METAGGA = R2SCAN
ICORELEVEL = 2
CLNT = 2
CLN = 1
CLL = 0
CLZ = 1

       N       E                     dE             d eps       ncg     rms          rms(c)
DAV:   8    -0.442481538811E+03   -0.71348E-04   -0.13728E-03  4440   0.132E-01    0.749E-02
DAV:   9    -0.442481527248E+03    0.11563E-04   -0.76587E-05  2040   0.800E-02
   1 F= -.44248153E+03 E0= -.44248153E+03  d E =-.604171E-11
the core state eigenenergies are
  25-  1s -24264.7197  2s  -3562.4829  2p  -3199.3829  3s   -649.3921  3p   -528.7809
       3d   -337.1261

       N       E                     dE             d eps       ncg     rms          rms(c)
DAV:  57    -0.396805738248E+03    0.69162E-04   -0.54182E-04  4456   0.880E-02    0.537E-02
DAV:  58    -0.396805738677E+03   -0.42872E-06   -0.53852E-05  1912   0.256E-02
   1 F= -.39680574E+03 E0= -.39680359E+03  d E =-.429824E-02
```

The transitions use 592 bands on a 3×3×3 mesh, and are amplified 2e+07 times. These are VASP's rows round the strongest, with the energy in eV on its own scale and ε₂ along xx, yy and zz, cut of the off-diagonal columns, which aren't used:

```
  24170.279138527334      0.130812676914      0.248638465512      0.016448154574
  24170.304590340085      0.220256708498      0.412022723134      0.025494421594
  24170.330042152837      0.408753987682      0.718138708630      0.046066989468
  24170.355493965591      0.611628867751      1.025445383951      0.067134543150
  24170.380945778343      0.757604444060      1.243040421113      0.082448591164
  24170.406397591094      0.845749028039      1.381305409019      0.098982930035
  24170.431849403845      0.853997223318      1.390197520567      0.114346477481
  24170.457301216600      0.733654249435      1.190757540227      0.109585620652
  24170.482753029351      0.545992703311      0.889733989375      0.081864024026
  24170.508204842103      0.451093289838      0.742492318370      0.056300256720
  24170.533656654858      0.461576721186      0.762238058363      0.046639069609
  24170.559108467609      0.435614173868      0.717936561460      0.041716051642
  24170.584560280360      0.383920776034      0.638407358246      0.039151914943
```

In the strongest row the mean of xx, yy and zz is 0.786, so before any further broadening σ = 24170.4 eV × (0.786/2e+07) × 780 Å³/(ħc = 1973.3 eV Å) = 0.0375 Mb, as 1 Å² is 100 Mb. The table's scale differs from the bands' by a constant, and on theirs that row is at 8.70 eV.

With the PAW file's arbitrary constant, the hole changes the energy by (-396.804) − (-442.482) = 45.678 eV, and the lowest empty level is at 2.748 eV. So on the scale with that constant, which isn't the photon's energy, the transitions begin at 48.426 eV. This site stands for Pd1.

### SnPd3, a competing phase

Within 0.02 Å its space group is Pm-3m, and its cell of 4 atoms has these vectors in Å, which fix x, y and z: a₁ = (3.9880, 0.0000, 0.0000); a₂ = (0.0000, 3.9880, 0.0000); a₃ = (0.0000, 0.0000, 3.9880). Each atom's number in VASP's tables for this cell (a supercell has its own), its site and its fractional coordinates are:

```
  1 Pd1   0.50000 0.00000 0.00000
  2 Pd1   0.00000 0.00000 0.50000
  3 Pd1   0.00000 0.50000 0.00000
  4 Sn1   0.50000 0.50000 0.50000
```

| Site | Atoms in the cell | Neighbours (within 1.2 times either atom's nearest, as they are or scaled by covalent radii, with no atom but hydrogen between; a cation among anions lists only those) |
| --- | --- | --- |
| Pd1 | 3 | 8 Pd at 2.82 Å; 4 Sn at 2.82 Å |
| Sn1 | 1 | 12 Pd at 2.82 Å |

Its holes are made in a supercell of 36 atoms, in which a hole's images lie at least 8.9 Å away. It has no gap, so the electron stays in the cell, at the Fermi level.

A hole in Pd1's 1s shell, on a 4×4×4 mesh. The settings with the hole are below, and then the last cycles without it and with it.

```
ENCUT = 450
LREAL = Auto
NBANDS = 174
ISMEAR = 0
SIGMA = 0.1
NELECT = 315.0
METAGGA = R2SCAN
ICORELEVEL = 2
CLNT = 1
CLN = 1
CLL = 0
CLZ = 1

       N       E                     dE             d eps       ncg     rms          rms(c)
DAV:  16    -0.859501517155E+03    0.37905E-04   -0.14487E-04 10185   0.551E-02    0.719E-02
DAV:  17    -0.859501488529E+03    0.28627E-04   -0.11995E-04 11295   0.453E-02
   1 F= -.85950149E+03 E0= -.85948166E+03  d E =-.396618E-01
the core state eigenenergies are
   1-  1s -24258.4043  2s  -3556.1585  2p  -3193.0599  3s   -643.0549  3p   -522.4437
       3d   -330.7898

       N       E                     dE             d eps       ncg     rms          rms(c)
DAV:  34    -0.811160703861E+03    0.18718E-03   -0.33288E-04 17620   0.175E-01    0.502E-02
DAV:  35    -0.811160706442E+03   -0.25808E-05   -0.27738E-04 13940   0.730E-02
   1 F= -.81116071E+03 E0= -.81115103E+03  d E =-.193442E-01
```

The transitions use 480 bands on a 5×5×5 mesh, and are amplified 2e+07 times. These are VASP's rows round the strongest, with the energy in eV on its own scale and ε₂ along xx, yy and zz, cut of the off-diagonal columns, which aren't used:

```
  24183.045502452187      0.298297680005      0.356512591186      0.355705610296
  24183.070919388676      0.310556734738      0.348309453470      0.372326723584
  24183.096336325165      0.376632153793      0.399731842578      0.441405472905
  24183.121753261657      0.495022581044      0.469563730300      0.497430944070
  24183.147170198146      0.611459394151      0.515532917971      0.496781138118
  24183.172587134635      0.667729975826      0.555311631819      0.473493636746
  24183.198004071128      0.642738376838      0.592172679900      0.468037139104
  24183.223421007617      0.531121930853      0.574245729546      0.459437457615
  24183.248837944106      0.386868138567      0.499840220687      0.426234313218
  24183.274254880595      0.314377411009      0.437227352202      0.397362394938
  24183.299671817087      0.341861623704      0.431371595105      0.395631461531
  24183.325088753576      0.385675784595      0.469156655881      0.400650397684
  24183.350505690065      0.366474570478      0.486740880481      0.367924596713
```

In the strongest row the mean of xx, yy and zz is 0.568, so before any further broadening σ = 24183.2 eV × (0.568/2e+07) × 571 Å³/(ħc = 1973.3 eV Å) = 0.0199 Mb, as 1 Å² is 100 Mb. The table's scale differs from the bands' by a constant, and on theirs that row is at 21.46 eV.

With the PAW file's arbitrary constant, the hole changes the energy by (-811.151) − (-859.482) = 48.331 eV, and the lowest empty level is at 9.677 eV, with the Fermi level at 9.690. So on the scale with that constant, which isn't the photon's energy, the transitions begin at 48.318 eV. This site stands for Pd1.

A hole in Sn1's 1s shell, on a 4×4×4 mesh. The settings with the hole are below, and then the last cycles without it and with it.

```
ENCUT = 450
LREAL = Auto
NBANDS = 175
ISMEAR = 0
SIGMA = 0.1
NELECT = 317.0
METAGGA = R2SCAN
ICORELEVEL = 2
CLNT = 2
CLN = 1
CLL = 0
CLZ = 1

       N       E                     dE             d eps       ncg     rms          rms(c)
DAV:   6    -0.860940260647E+03   -0.68251E-05   -0.81950E-04  7560   0.193E-01    0.512E-02
DAV:   7    -0.860940244885E+03    0.15762E-04   -0.98476E-05  3735   0.740E-02
   1 F= -.86094024E+03 E0= -.86092037E+03  d E =-.397501E-01
the core state eigenenergies are
  28-  1s -29111.7869  2s  -4408.4731  2p  -3962.2835  3s   -850.6688  3p   -703.6446
       3d   -477.3771  4s   -127.8808  4p    -82.9571

       N       E                     dE             d eps       ncg     rms          rms(c)
DAV:   9    -0.602933642096E+03   -0.91427E-04   -0.86307E-04  7650   0.177E-01    0.608E-02
DAV:  10    -0.602933656953E+03   -0.14857E-04   -0.20309E-04  5325   0.888E-02
   1 F= -.60293366E+03 E0= -.60292320E+03  d E =-.209139E-01
```

The transitions use 540 bands on a 5×5×5 mesh, and are amplified 3e+07 times. These are VASP's rows round the strongest, with the energy in eV on its own scale and ε₂ along xx, yy and zz, cut of the off-diagonal columns, which aren't used:

```
  29017.609393251671      1.040389825457      1.040389825457      1.040389825457
  29017.634152510371      1.093205216974      1.093205216974      1.093205216974
  29017.658911769075      1.062919425445      1.062919425445      1.062919425445
  29017.683671027775      1.100096858783      1.100096858783      1.100096858783
  29017.708430286479      1.245244665218      1.245244665218      1.245244665218
  29017.733189545183      1.393651672601      1.393651672601      1.393651672601
  29017.757948803883      1.442849515760      1.442849515760      1.442849515760
  29017.782708062587      1.355926914101      1.355926914101      1.355926914101
  29017.807467321287      1.237277525305      1.237277525305      1.237277525305
  29017.832226579991      1.256120471341      1.256120471341      1.256120471341
  29017.856985838691      1.371609490845      1.371609490845      1.371609490845
  29017.881745097395      1.345302701045      1.345302701045      1.345302701045
  29017.906504356095      1.084671134773      1.084671134773      1.084671134773
```

In the strongest row the mean of xx, yy and zz is 1.44, so before any further broadening σ = 29017.8 eV × (1.44/3e+07) × 571 Å³/(ħc = 1973.3 eV Å) = 0.0404 Mb, as 1 Å² is 100 Mb. The table's scale differs from the bands' by a constant, and on theirs that row is at 10.35 eV.

With the PAW file's arbitrary constant, the hole changes the energy by (-602.923) − (-860.920) = 257.997 eV, and the lowest empty level is at 9.810 eV, with the Fermi level at 9.760. So on the scale with that constant, which isn't the photon's energy, the transitions begin at 258.047 eV. This site stands for Sn1.

### The spectra

Each is the mean over directions and sites, broadened by a Gaussian of 0.7 eV and a Lorentzian of 0.4 eV. Energies are counted from where the reference's curve first reaches half its greatest height. Two crystals' maxima need not be the same features. So the reference's whole curve is moved, in steps of 0.01 eV up to 4 either way, and scaled, until it fits the other best by least squares, leaving out the last 4 eV. The misfit is the root mean square of what is left, as a share of the curve's own, and the shift is given only where that is under 15%. Transitions are kept up to 20 eV above the lowest empty level, or until bands run out, so an edge with weak low states ends soon after its main peak. A charged cell's images would raise a tightly bound final state by their energy and lower a free one by as much, so they aren't corrected for. The error bar is the largest of the difference between two crystals' image energies, the fit's own uncertainty, taken as half the range of shifts whose misfit is within a tenth of the best, and the spectra's step of 0.05 eV. In S1 these sites' edges stand in for their element's other sites: Cl1, Cl2, Cl3, Cl5, Cl6 and Cl7 (of 9 sites). A hole on Pd closes or all but closes the gap in PdCl2, so its charge may spread there.

#### Li

The curves' zero, the half height of Li2SnCl6's, lies at 13.00 eV on the scale with the file's constant. The cross-sections are in Mb per atom.

| Energy (eV) | LiSn2Pd2Cl9 (S1) | Li2SnCl6 |
| --- | --- | --- |
| -6.35 | 0 | 0 |
| -6.10 | 0 | 0 |
| -5.85 | 0.0275 | 0 |
| -5.60 | 0.0372 | 0 |
| -5.35 | 0.052 | 0.0568 |
| -5.10 | 0.0701 | 0.0815 |
| -4.85 | 0.0908 | 0.0947 |
| -4.60 | 0.116 | 0.107 |
| -4.35 | 0.145 | 0.123 |
| -4.10 | 0.176 | 0.146 |
| -3.85 | 0.221 | 0.177 |
| -3.60 | 0.286 | 0.217 |
| -3.35 | 0.353 | 0.275 |
| -3.10 | 0.392 | 0.379 |
| -2.85 | 0.413 | 0.55 |
| -2.60 | 0.456 | 0.73 |
| -2.35 | 0.551 | 0.805 |
| -2.10 | 0.733 | 0.765 |
| -1.85 | 1.1 | 0.729 |
| -1.60 | 1.92 | 0.79 |
| -1.35 | 3.48 | 0.968 |
| -1.10 | 5.55 | 1.3 |
| -0.85 | 7.17 | 1.9 |
| -0.60 | 8.2 | 3.17 |
| -0.35 | 9.55 | 6.25 |
| -0.10 | 11.7 | 13.2 |
| +0.15 | 14.4 | 24 |
| +0.40 | 17.4 | 32.1 |
| +0.65 | 19.8 | 29.8 |
| +0.90 | 20.9 | 20.5 |
| +1.15 | 20.5 | 13 |
| +1.40 | 17.7 | 10.7 |
| +1.65 | 12.9 | 11.3 |
| +1.90 | 8.33 | 11.9 |
| +2.15 | 5.43 | 10.5 |
| +2.40 | 3.96 | 7.53 |
| +2.65 | 3.33 | 4.68 |
| +2.90 | 3.2 | 3.07 |
| +3.15 | 3.3 | 2.52 |
| +3.40 | 3.37 | 2.49 |
| +3.65 | 3.33 | 2.61 |
| +3.90 | 3.24 | 2.73 |
| +4.15 | 3.18 | 2.9 |
| +4.40 | 3.19 | 3.11 |
| +4.65 | 3.3 | 3.25 |
| +4.90 | 3.43 | 3.25 |
| +5.15 | 3.44 | 3.1 |
| +5.40 | 3.31 | 2.85 |
| +5.65 | 3.15 | 2.57 |
| +5.90 | 3.04 | 2.34 |
| +6.15 | 2.98 | 2.2 |
| +6.40 | 2.9 | 2.12 |
| +6.65 | 2.82 | 2.04 |
| +6.90 | 2.77 | 1.98 |
| +7.15 | 2.76 | 1.96 |
| +7.40 | 2.8 | 2.04 |
| +7.65 | 2.92 | 2.3 |
| +7.90 | 3.1 | 2.77 |
| +8.15 | 3.32 | 3.41 |
| +8.40 | 3.53 | 4.06 |
| +8.65 | 3.69 | 4.48 |
| +8.90 | 3.73 | 4.56 |
| +9.15 | 3.69 | 4.38 |
| +9.40 | 3.65 | 4.09 |
| +9.65 | 3.62 | 3.76 |
| +9.90 | 3.57 | 3.44 |
| +10.15 | 3.49 | 3.18 |
| +10.40 | 3.46 | 3.01 |
| +10.65 | 3.49 | 2.94 |
| +10.90 | 3.53 | 2.91 |
| +11.15 | 3.54 | 2.92 |
| +11.40 | 3.55 | 2.99 |
| +11.65 | 3.57 | 3.09 |
| +11.90 | 3.58 | 3.18 |
| +12.15 | 3.56 | 3.27 |
| +12.40 | 3.54 | 3.35 |
| +12.65 | 3.5 | 3.44 |
| +12.90 | 3.45 | 3.55 |
| +13.15 | 3.39 | 3.67 |
| +13.40 | 3.31 | 3.78 |
| +13.65 | 3.2 | 3.86 |
| +13.90 | 3.05 | 3.86 |
| +14.15 | 2.89 | 3.73 |
| +14.40 | 2.78 | 3.53 |
| +14.65 | 2.73 | 3.33 |
| +14.90 | 2.74 | 3.16 |
| +15.15 | 2.76 | 3.04 |
| +15.40 | 2.77 | 2.94 |
| +15.65 |  | 2.83 |
| +15.90 |  | 2.71 |
| +16.15 |  | 2.6 |

#### Cl

The curves' zero, the half height of SnCl4's, lies at 27.18 eV on the scale with the file's constant. The cross-sections are in Mb per atom.

| Energy (eV) | LiSn2Pd2Cl9 (S1) | SnCl4 | Li2SnCl6 | PdCl2 |
| --- | --- | --- | --- | --- |
| -2.95 | 0.000695 | 0.00129 | 0.000614 | 0.00112 |
| -2.70 | 0.000848 | 0.00151 | 0.000717 | 0.00131 |
| -2.45 | 0.00102 | 0.00178 | 0.000847 | 0.00156 |
| -2.20 | 0.00124 | 0.00214 | 0.00102 | 0.00189 |
| -1.95 | 0.00153 | 0.00263 | 0.00124 | 0.00234 |
| -1.70 | 0.00192 | 0.00352 | 0.00156 | 0.00298 |
| -1.45 | 0.00247 | 0.00461 | 0.00212 | 0.00395 |
| -1.20 | 0.00333 | 0.00619 | 0.00285 | 0.00552 |
| -0.95 | 0.00484 | 0.0088 | 0.0041 | 0.00839 |
| -0.70 | 0.00785 | 0.0139 | 0.00642 | 0.0144 |
| -0.45 | 0.0143 | 0.0256 | 0.0117 | 0.0286 |
| -0.20 | 0.027 | 0.0545 | 0.0249 | 0.0597 |
| +0.05 | 0.0452 | 0.112 | 0.0514 | 0.107 |
| +0.30 | 0.0617 | 0.176 | 0.0827 | 0.141 |
| +0.55 | 0.0688 | 0.189 | 0.0911 | 0.132 |
| +0.80 | 0.0649 | 0.136 | 0.0672 | 0.0927 |
| +1.05 | 0.0519 | 0.0715 | 0.0365 | 0.0571 |
| +1.30 | 0.0351 | 0.034 | 0.0185 | 0.0353 |
| +1.55 | 0.0228 | 0.019 | 0.0119 | 0.0227 |
| +1.80 | 0.019 | 0.0139 | 0.00974 | 0.0148 |
| +2.05 | 0.0248 | 0.0131 | 0.00821 | 0.00972 |
| +2.30 | 0.0414 | 0.0136 | 0.00675 | 0.00675 |
| +2.55 | 0.0638 | 0.0139 | 0.00596 | 0.00523 |
| +2.80 | 0.0788 | 0.014 | 0.00607 | 0.00455 |
| +3.05 | 0.0803 | 0.0161 | 0.00709 | 0.00434 |
| +3.30 | 0.0763 | 0.0246 | 0.00952 | 0.00445 |
| +3.55 | 0.0745 | 0.0479 | 0.0153 | 0.00487 |
| +3.80 | 0.0735 | 0.0936 | 0.0284 | 0.00569 |
| +4.05 | 0.068 | 0.143 | 0.0503 | 0.00713 |
| +4.30 | 0.0593 | 0.153 | 0.071 | 0.00986 |
| +4.55 | 0.0532 | 0.114 | 0.0778 | 0.0155 |
| +4.80 | 0.0527 | 0.0709 | 0.0738 | 0.0268 |
| +5.05 | 0.0559 | 0.0498 | 0.0684 | 0.0464 |
| +5.30 | 0.0595 | 0.0429 | 0.0667 | 0.0734 |
| +5.55 | 0.0625 | 0.0378 | 0.0685 | 0.103 |
| +5.80 | 0.0652 | 0.031 | 0.0687 | 0.129 |
| +6.05 | 0.0689 | 0.0242 | 0.0679 | 0.145 |
| +6.30 | 0.0752 | 0.0204 | 0.0731 | 0.145 |
| +6.55 | 0.0837 | 0.0214 | 0.0891 | 0.129 |
| +6.80 | 0.0914 | 0.0276 | 0.118 | 0.106 |
| +7.05 | 0.096 | 0.0374 | 0.157 | 0.0842 |
| +7.30 | 0.0985 | 0.051 | 0.202 | 0.0682 |
| +7.55 | 0.101 | 0.0682 | 0.235 | 0.0558 |
| +7.80 | 0.106 | 0.0868 | 0.246 | 0.0457 |
| +8.05 | 0.109 | 0.106 | 0.233 | 0.0397 |
| +8.30 | 0.111 | 0.127 | 0.207 | 0.0411 |
| +8.55 | 0.112 | 0.145 | 0.18 | 0.0519 |
| +8.80 | 0.112 | 0.154 | 0.159 | 0.0709 |
| +9.05 | 0.111 | 0.149 | 0.143 | 0.0947 |
| +9.30 | 0.107 | 0.137 | 0.13 | 0.118 |
| +9.55 | 0.103 | 0.125 | 0.119 | 0.135 |
| +9.80 | 0.098 | 0.118 | 0.109 | 0.146 |
| +10.05 | 0.0933 | 0.113 | 0.0999 | 0.153 |
| +10.30 | 0.0884 | 0.107 | 0.0906 | 0.157 |
| +10.55 | 0.0833 | 0.0985 | 0.0823 | 0.157 |
| +10.80 | 0.0781 | 0.0867 | 0.0742 | 0.15 |
| +11.05 | 0.0738 | 0.0752 | 0.0659 | 0.139 |
| +11.30 | 0.0712 | 0.0669 | 0.058 | 0.126 |
| +11.55 | 0.0705 | 0.0625 | 0.0506 | 0.115 |
| +11.80 | 0.0708 | 0.0607 | 0.0441 | 0.109 |
| +12.05 | 0.0713 | 0.0597 | 0.0391 | 0.107 |
| +12.30 | 0.0719 | 0.0588 | 0.0365 | 0.108 |
| +12.55 | 0.0728 | 0.058 | 0.0366 | 0.108 |
| +12.80 | 0.0738 | 0.0576 | 0.0388 | 0.106 |
| +13.05 | 0.0745 | 0.0588 | 0.0421 | 0.1 |
| +13.30 | 0.0745 | 0.0619 | 0.0463 | 0.0936 |
| +13.55 | 0.0744 | 0.0652 | 0.0511 | 0.0859 |
| +13.80 | 0.075 | 0.0676 | 0.0557 | 0.0773 |
| +14.05 | 0.0764 | 0.0689 | 0.0592 | 0.0687 |
| +14.30 | 0.0786 | 0.0694 | 0.0616 | 0.0614 |
| +14.55 | 0.0812 | 0.0697 | 0.0627 | 0.0573 |
| +14.80 | 0.0843 | 0.0698 | 0.0623 | 0.0566 |
| +15.05 | 0.0874 | 0.0694 | 0.061 | 0.0583 |
| +15.30 | 0.0903 | 0.0693 | 0.0609 | 0.0619 |
| +15.55 | 0.093 | 0.0709 | 0.0628 | 0.0661 |
| +15.80 | 0.0957 | 0.0736 | 0.0661 | 0.0689 |
| +16.05 | 0.0984 | 0.0761 | 0.0696 | 0.0696 |
| +16.30 | 0.101 | 0.0782 | 0.0731 | 0.0686 |
| +16.55 | 0.102 | 0.0804 | 0.0767 | 0.0671 |
| +16.80 | 0.102 | 0.0843 | 0.0801 | 0.0663 |
| +17.05 | 0.102 | 0.0901 | 0.0841 | 0.0673 |
| +17.30 | 0.101 | 0.0967 | 0.0893 | 0.0702 |
| +17.55 | 0.101 | 0.103 | 0.0961 | 0.0747 |
| +17.80 | 0.0998 | 0.109 | 0.104 | 0.0813 |
| +18.05 | 0.0991 | 0.114 | 0.11 | 0.089 |
| +18.30 | 0.099 | 0.119 | 0.113 | 0.0946 |
| +18.55 | 0.0993 | 0.126 | 0.114 | 0.0959 |
| +18.80 | 0.0994 | 0.132 | 0.116 | 0.093 |
| +19.05 |  | 0.138 | 0.119 |  |
| +19.30 |  | 0.14 | 0.12 |  |

#### Pd

The curves' zero, the half height of PdCl2's, lies at 53.97 eV on the scale with the file's constant. The cross-sections are in Mb per atom.

| Energy (eV) | LiSn2Pd2Cl9 (S1) | PdCl2 | SnPd3 |
| --- | --- | --- | --- |
| -8.65 | 0 | 0 | 0.00004 |
| -8.40 | 0 | 0 | 0.0000473 |
| -8.15 | 0.0000134 | 0 | 0.0000558 |
| -7.90 | 0.0000228 | 0 | 0.0000665 |
| -7.65 | 0.0000318 | 0 | 0.0000805 |
| -7.40 | 0.0000416 | 0 | 0.0000984 |
| -7.15 | 0.000054 | 0 | 0.000124 |
| -6.90 | 0.0000731 | 0 | 0.000163 |
| -6.65 | 0.000108 | 0 | 0.000229 |
| -6.40 | 0.000186 | 0 | 0.000354 |
| -6.15 | 0.000366 | 0 | 0.000593 |
| -5.90 | 0.000695 | 0.0000171 | 0.00102 |
| -5.65 | 0.00102 | 0.0000294 | 0.00167 |
| -5.40 | 0.00104 | 0.0000494 | 0.00246 |
| -5.15 | 0.000751 | 0.0000783 | 0.00318 |
| -4.90 | 0.00047 | 0.000132 | 0.00363 |
| -4.65 | 0.000351 | 0.000221 | 0.00378 |
| -4.40 | 0.000347 | 0.000326 | 0.00374 |
| -4.15 | 0.000375 | 0.000393 | 0.00363 |
| -3.90 | 0.000391 | 0.000386 | 0.00351 |
| -3.65 | 0.000409 | 0.000322 | 0.00343 |
| -3.40 | 0.000476 | 0.000249 | 0.0034 |
| -3.15 | 0.000664 | 0.000199 | 0.0034 |
| -2.90 | 0.00113 | 0.000176 | 0.00336 |
| -2.65 | 0.00221 | 0.000176 | 0.00327 |
| -2.40 | 0.00408 | 0.000194 | 0.00317 |
| -2.15 | 0.00599 | 0.000227 | 0.00315 |
| -1.90 | 0.00666 | 0.000279 | 0.0032 |
| -1.65 | 0.00598 | 0.000349 | 0.00325 |
| -1.40 | 0.00494 | 0.000446 | 0.00329 |
| -1.15 | 0.00424 | 0.000596 | 0.00339 |
| -0.90 | 0.00393 | 0.000857 | 0.0036 |
| -0.65 | 0.00384 | 0.0014 | 0.00396 |
| -0.40 | 0.00399 | 0.00261 | 0.00445 |
| -0.15 | 0.00468 | 0.00503 | 0.00505 |
| +0.10 | 0.00604 | 0.00855 | 0.00579 |
| +0.35 | 0.00796 | 0.0116 | 0.00651 |
| +0.60 | 0.01 | 0.0125 | 0.00689 |
| +0.85 | 0.0111 | 0.0115 | 0.00689 |
| +1.10 | 0.0102 | 0.0102 | 0.00678 |
| +1.35 | 0.00843 | 0.00923 | 0.00678 |
| +1.60 | 0.00725 | 0.00836 | 0.00696 |
| +1.85 | 0.00717 | 0.00751 | 0.0072 |
| +2.10 | 0.00786 | 0.0068 | 0.00739 |
| +2.35 | 0.00871 | 0.00623 | 0.00749 |
| +2.60 | 0.00929 | 0.00567 | 0.00766 |
| +2.85 | 0.00967 | 0.00523 | 0.00801 |
| +3.10 | 0.0101 | 0.00539 | 0.00841 |
| +3.35 | 0.0107 | 0.00681 | 0.00857 |
| +3.60 | 0.0114 | 0.00947 | 0.00852 |
| +3.85 | 0.012 | 0.0122 | 0.00866 |
| +4.10 | 0.0125 | 0.0136 | 0.00921 |
| +4.35 | 0.0128 | 0.0131 | 0.00989 |
| +4.60 | 0.0129 | 0.0118 | 0.0105 |
| +4.85 | 0.0128 | 0.0109 | 0.0108 |
| +5.10 | 0.0126 | 0.0109 | 0.0111 |
| +5.35 | 0.0124 | 0.0117 | 0.0114 |
| +5.60 | 0.0121 | 0.013 | 0.0116 |
| +5.85 | 0.012 | 0.0137 | 0.0119 |
| +6.10 | 0.0119 | 0.0134 | 0.0121 |
| +6.35 | 0.0117 | 0.0125 | 0.0118 |
| +6.60 | 0.0113 | 0.0115 | 0.0114 |
| +6.85 | 0.0108 | 0.0106 | 0.0113 |
| +7.10 | 0.0103 | 0.0101 | 0.0113 |
| +7.35 | 0.00978 | 0.0102 | 0.011 |
| +7.60 | 0.0094 | 0.0105 | 0.0107 |
| +7.85 | 0.00906 | 0.0107 | 0.0106 |
| +8.10 | 0.00876 | 0.0106 | 0.0104 |
| +8.35 | 0.00861 | 0.0103 | 0.0101 |
| +8.60 | 0.00867 | 0.00988 | 0.00995 |
| +8.85 | 0.00878 | 0.00925 | 0.00972 |
| +9.10 | 0.00877 | 0.00847 | 0.00934 |
| +9.35 | 0.00862 | 0.00781 | 0.00887 |
| +9.60 | 0.00848 | 0.00758 | 0.00841 |
| +9.85 | 0.00846 | 0.008 | 0.00807 |
| +10.10 | 0.00856 | 0.00906 | 0.00796 |
| +10.35 | 0.00871 | 0.0104 | 0.00817 |
| +10.60 | 0.00881 | 0.0114 | 0.0086 |
| +10.85 | 0.00884 | 0.0117 | 0.009 |
| +11.10 | 0.00888 | 0.0114 | 0.00929 |
| +11.35 | 0.00895 | 0.0109 | 0.00952 |
| +11.60 | 0.00896 | 0.0104 | 0.00982 |
| +11.85 | 0.00882 | 0.00991 | 0.0101 |
| +12.10 | 0.00853 | 0.00985 | 0.0102 |
| +12.35 | 0.00825 | 0.0101 | 0.01 |
| +12.60 | 0.00815 | 0.0102 | 0.00974 |
| +12.85 | 0.00819 | 0.0101 | 0.00962 |
| +13.10 | 0.00824 | 0.00964 | 0.00959 |
| +13.35 | 0.00817 |  |  |

#### Sn

The curves' zero, the half height of SnCl4's, lies at 262.06 eV on the scale with the file's constant. The cross-sections are in Mb per atom.

| Energy (eV) | LiSn2Pd2Cl9 (S1) | SnCl4 | Li2SnCl6 | SnPd3 |
| --- | --- | --- | --- | --- |
| -7.00 | 0 | 0 | 0 | 0.000205 |
| -6.75 | 0 | 0 | 0 | 0.000241 |
| -6.50 | 0.000145 | 0 | 0 | 0.000286 |
| -6.25 | 0.000202 | 0 | 0 | 0.000342 |
| -6.00 | 0.000262 | 0 | 0 | 0.000414 |
| -5.75 | 0.000303 | 0 | 0 | 0.000512 |
| -5.50 | 0.000344 | 0.000133 | 0 | 0.000652 |
| -5.25 | 0.00039 | 0.000253 | 0 | 0.000871 |
| -5.00 | 0.000441 | 0.000305 | 0 | 0.00126 |
| -4.75 | 0.000504 | 0.000343 | 0.000232 | 0.00203 |
| -4.50 | 0.000581 | 0.000379 | 0.000337 | 0.0036 |
| -4.25 | 0.000683 | 0.000421 | 0.000389 | 0.00651 |
| -4.00 | 0.000827 | 0.000471 | 0.000433 | 0.0109 |
| -3.75 | 0.00104 | 0.00053 | 0.00048 | 0.0159 |
| -3.50 | 0.00131 | 0.000601 | 0.000536 | 0.0191 |
| -3.25 | 0.00158 | 0.000689 | 0.000601 | 0.0194 |
| -3.00 | 0.00185 | 0.000797 | 0.000679 | 0.0176 |
| -2.75 | 0.00224 | 0.000932 | 0.000774 | 0.0156 |
| -2.50 | 0.00294 | 0.0011 | 0.000891 | 0.0141 |
| -2.25 | 0.00412 | 0.00133 | 0.00104 | 0.0131 |
| -2.00 | 0.00626 | 0.00163 | 0.00122 | 0.0126 |
| -1.75 | 0.0109 | 0.00204 | 0.00146 | 0.0125 |
| -1.50 | 0.0214 | 0.00265 | 0.00178 | 0.0124 |
| -1.25 | 0.0407 | 0.00359 | 0.00224 | 0.012 |
| -1.00 | 0.0643 | 0.00521 | 0.00291 | 0.0114 |
| -0.75 | 0.0797 | 0.00838 | 0.00392 | 0.0106 |
| -0.50 | 0.0784 | 0.0156 | 0.00549 | 0.00999 |
| -0.25 | 0.0635 | 0.0328 | 0.00824 | 0.00937 |
| +0.00 | 0.0448 | 0.0664 | 0.0143 | 0.00865 |
| +0.25 | 0.029 | 0.106 | 0.0292 | 0.00782 |
| +0.50 | 0.0187 | 0.117 | 0.0613 | 0.00709 |
| +0.75 | 0.0132 | 0.0873 | 0.107 | 0.00675 |
| +1.00 | 0.0104 | 0.0472 | 0.135 | 0.00686 |
| +1.25 | 0.0087 | 0.022 | 0.119 | 0.00731 |
| +1.50 | 0.00762 | 0.0111 | 0.0764 | 0.00803 |
| +1.75 | 0.00697 | 0.00679 | 0.0389 | 0.00919 |
| +2.00 | 0.00675 | 0.00507 | 0.0186 | 0.0108 |
| +2.25 | 0.00691 | 0.00455 | 0.01 | 0.0125 |
| +2.50 | 0.00735 | 0.00454 | 0.00639 | 0.0142 |
| +2.75 | 0.00775 | 0.00447 | 0.00472 | 0.0156 |
| +3.00 | 0.0076 | 0.00413 | 0.00396 | 0.017 |
| +3.25 | 0.00682 | 0.00358 | 0.0036 | 0.0184 |
| +3.50 | 0.00595 | 0.00292 | 0.00331 | 0.0198 |
| +3.75 | 0.00541 | 0.00229 | 0.00301 | 0.0205 |
| +4.00 | 0.00538 | 0.00188 | 0.00286 | 0.0203 |
| +4.25 | 0.00583 | 0.00178 | 0.00316 | 0.0198 |
| +4.50 | 0.00659 | 0.002 | 0.00412 | 0.0194 |
| +4.75 | 0.00733 | 0.00264 | 0.00566 | 0.0189 |
| +5.00 | 0.00784 | 0.00406 | 0.00729 | 0.018 |
| +5.25 | 0.00815 | 0.00692 | 0.00839 | 0.0167 |
| +5.50 | 0.00831 | 0.0117 | 0.00851 | 0.0153 |
| +5.75 | 0.00834 | 0.0175 | 0.00776 | 0.0141 |
| +6.00 | 0.0082 | 0.0214 | 0.00673 | 0.0133 |
| +6.25 | 0.008 | 0.0214 | 0.00591 | 0.0129 |
| +6.50 | 0.00777 | 0.0184 | 0.00539 | 0.0125 |
| +6.75 | 0.00754 | 0.0149 | 0.00506 | 0.0122 |
| +7.00 | 0.00735 | 0.0119 | 0.00474 | 0.0121 |
| +7.25 | 0.00727 | 0.00955 | 0.0046 | 0.0119 |
| +7.50 | 0.00738 | 0.00789 | 0.00451 | 0.0115 |
| +7.75 | 0.00761 | 0.00677 | 0.00445 | 0.0108 |
| +8.00 | 0.00786 | 0.00604 | 0.00449 | 0.0101 |
| +8.25 | 0.00807 | 0.00557 | 0.00466 | 0.00977 |
| +8.50 | 0.00824 | 0.00535 | 0.00484 | 0.00955 |
| +8.75 | 0.00838 | 0.00541 | 0.00501 | 0.00917 |
| +9.00 | 0.00858 | 0.00569 | 0.00518 | 0.00874 |
| +9.25 | 0.00896 | 0.00608 | 0.00526 | 0.00856 |
| +9.50 | 0.00949 | 0.00659 | 0.00531 | 0.00859 |
| +9.75 | 0.00992 | 0.00734 | 0.00551 | 0.00863 |
| +10.00 | 0.01 | 0.00822 | 0.00599 | 0.0085 |
| +10.25 | 0.00992 | 0.00905 | 0.00672 | 0.00812 |
| +10.50 | 0.00977 | 0.00984 | 0.00758 | 0.00758 |
| +10.75 | 0.00964 | 0.0106 | 0.00836 | 0.00705 |
| +11.00 | 0.00947 | 0.0109 | 0.00886 | 0.00669 |
| +11.25 | 0.00922 | 0.0104 | 0.00898 | 0.0066 |
| +11.50 | 0.00898 | 0.00948 | 0.00872 | 0.00683 |
| +11.75 | 0.00884 | 0.00853 | 0.00839 | 0.00746 |
| +12.00 | 0.00879 | 0.00789 | 0.00825 | 0.00841 |
| +12.25 | 0.00883 | 0.00751 | 0.00819 | 0.00915 |
| +12.50 | 0.00893 | 0.00722 | 0.00805 | 0.00921 |
| +12.75 | 0.00907 | 0.00693 | 0.00784 | 0.00883 |
| +13.00 | 0.00915 | 0.00673 | 0.00767 | 0.00846 |
| +13.25 | 0.00916 | 0.00673 | 0.00767 | 0.00821 |
| +13.50 | 0.00912 | 0.00694 | 0.00783 | 0.00798 |
| +13.75 | 0.00909 | 0.00727 | 0.0081 | 0.00772 |
| +14.00 | 0.00902 | 0.00778 | 0.00849 | 0.00745 |
| +14.25 | 0.00887 | 0.00846 | 0.00892 | 0.00719 |
| +14.50 | 0.0087 | 0.00895 | 0.00926 | 0.00696 |
| +14.75 | 0.00862 | 0.00878 | 0.00954 | 0.00682 |
| +15.00 | 0.00861 | 0.00805 | 0.00977 |  |
| +15.25 | 0.00853 | 0.00727 | 0.00999 |  |
| +15.50 | 0.00831 | 0.00687 | 0.0103 |  |
| +15.75 |  | 0.00692 | 0.0105 |  |
| +16.00 |  | 0.00723 |  |  |

| Element | Phase | Reference | Up to five most prominent maxima, in eV (height in Mb) | Misfit to the reference (%) | Shift that aligns them (eV) |
| --- | --- | --- | --- | --- | --- |
| Li | LiSn2Pd2Cl9 (S1) | Li2SnCl6 | +0.9 (21), +8.8 (3.73) | 37.1 | shapes differ |
| Li | Li2SnCl6 | Li2SnCl6 | +0.4 (32.5), +1.8 (11.9), +8.8 (4.57) | the reference |  |
| Cl | LiSn2Pd2Cl9 (S1) | SnCl4 | +0.6 (0.0689), +2.9 (0.081), +8.6 (0.112) | 46.3 | shapes differ |
| Cl | SnCl4 | SnCl4 | +0.4 (0.193), +4.2 (0.156), +8.8 (0.154) | the reference |  |
| Cl | Li2SnCl6 | SnCl4 | +0.5 (0.0923), +4.5 (0.0778), +7.8 (0.246) | 56.0 | shapes differ |
| Cl | PdCl2 | SnCl4 | +0.4 (0.143), +6.1 (0.147), +10.4 (0.158), +18.5 (0.096) | 55.5 | shapes differ |
| Pd | LiSn2Pd2Cl9 (S1) | PdCl2 | -5.5 (0.00108), -1.9 (0.00666), +0.8 (0.0111), +4.6 (0.0129), +11.5 (0.00898) | 27.3 | shapes differ |
| Pd | PdCl2 | PdCl2 | +0.5 (0.0125), +4.1 (0.0136), +5.9 (0.0137), +7.9 (0.0107), +10.8 (0.0117) | the reference |  |
| Pd | SnPd3 | PdCl2 | -4.6 (0.00378), +6.0 (0.0121), +12.0 (0.0102) | 30.7 | shapes differ |
| Sn | LiSn2Pd2Cl9 (S1) | SnCl4 | -0.7 (0.0813) | 23.8 | shapes differ |
| Sn | SnCl4 | SnCl4 | +0.4 (0.118), +6.1 (0.0219), +11.0 (0.0109) | the reference |  |
| Sn | Li2SnCl6 | SnCl4 | +1.0 (0.135), +5.4 (0.00859) | 17.7 | shapes differ |
| Sn | SnPd3 | SnCl4 | -3.4 (0.0196), +3.8 (0.0205), +12.4 (0.00927) | 77.1 | shapes differ |

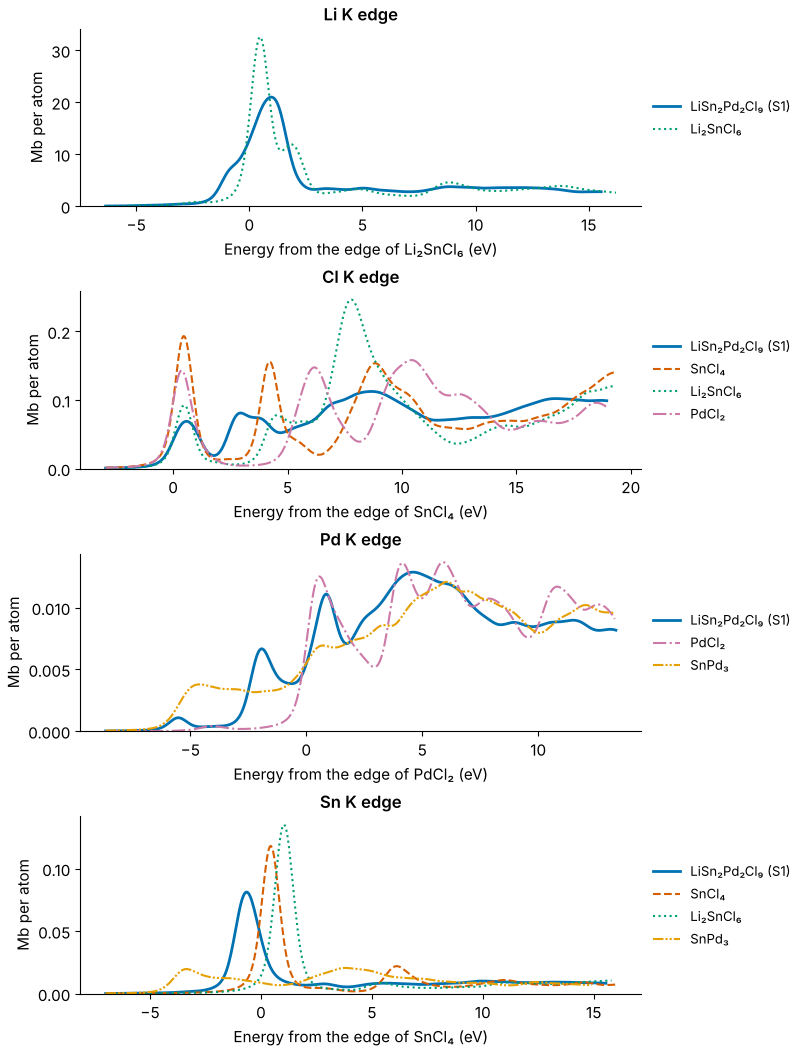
The K edges of a powder of LiSn2Pd2Cl9 (S1) and of its competing phases, with a whole core hole, in r²SCAN. Lines are broadened by a Gaussian of 0.7 eV and a Lorentzian of 0.4 eV. The hole's lifetime isn't included, and would blur a heavy element's edge much more.

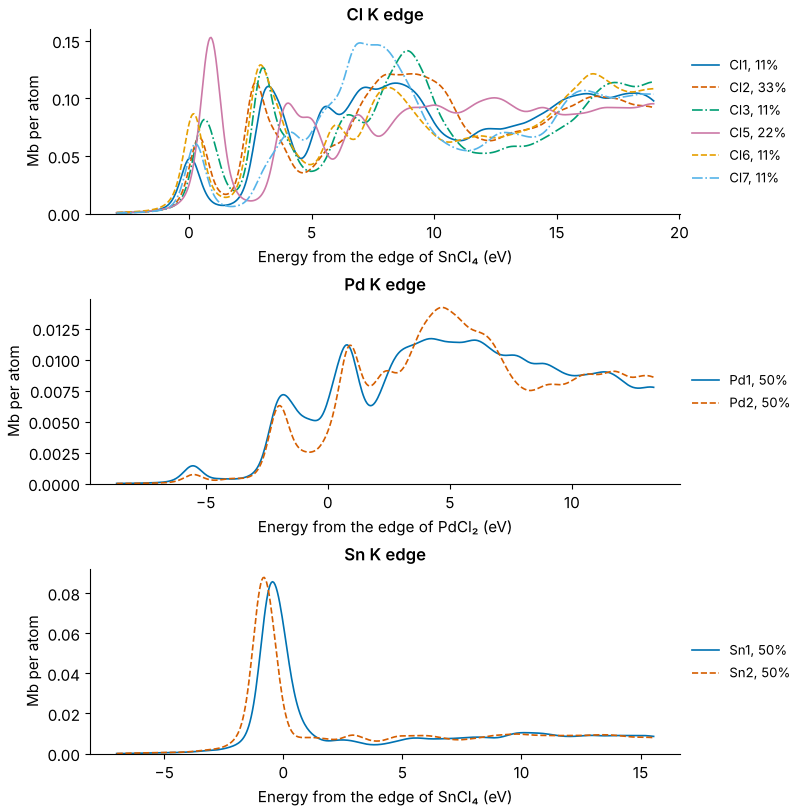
The K edges of single sites of LiSn2Pd2Cl9 (S1), each with the share of the element's atoms that it stands for.

Each is the whole time from the start to the converged result. Like runs can differ several times over from one machine to another.

```
```

## Surface energies, cleavage and equilibrium shape of LiSn₂Pd₂Cl₉, polymorph S1

### Set-up

The slabs are cut from polymorph S1, as DFT relaxed it. Miller indices refer to the conventional P1 cell with a = 6.299, b = 6.609 and c = 9.771 Å, α = 79.4°, β = 72.0° and γ = 73.2°.

A face's energy γ is what it costs to make a unit of its area, found from a slab with two faces: γ = (E_slab − N e_crystal)/2A, where the slab has N atoms and A is the area of one side. It sets which faces a crystal shows, where it cleaves, and how much small particles or thin films pay for their surface.

The many faces and cuts are ranked first in PET-MAD, an open machine-learned potential trained on r²SCAN, with the D3 dispersion correction added. D3 alone treats Pd as Ag. The faces tried are the lattice's densest planes and those whose planes of atoms lie furthest apart. Each is cut between every two planes of atoms, through a plane whose atoms can be shared between the two sides, and along the path that breaks the weakest bonds, which needn't be flat. Every slab has the crystal's own composition. The lowest cuts are relaxed with their middle held, first in their own symmetry and then after a random shake of 0.1 Å.

### The ranking in PET-MAD

| Face | Spacing of lattice planes (Å) | Widest empty space between planes of atoms (Å) | Faces of its kind, with their opposites |
| --- | --- | --- | --- |
| (001) | 9.24 | 1.46 | 2 |
| (010) | 6.29 | 1.48 | 2 |
| (100) | 5.80 | 1.20 | 2 |
| (101) | 5.66 | 1.37 | 2 |
| (011) | 5.47 | 0.74 | 2 |
| (111) | 5.04 | 0.94 | 2 |
| (0 1 −1) | 4.97 | 0.95 | 2 |
| (110) | 4.92 | 0.75 | 2 |
| (1 0 −1) | 4.40 | 0.65 | 2 |
| (102) | 4.22 | 0.83 | 2 |
| (113) | 3.08 | 1.25 | 2 |

For the cuts that were relaxed the program returned the following, with energies in J/m². Each relaxation has at most 90 steps, and a shake is kept only if it gains over 0.02 J/m² and 4%. A result is rejected if an atom moves over 3 Å, atoms come too close, the slab swells by 2.4 Å or its surface energy falls below −0.03 J/m², which may also drop a real reconstruction. Broken bonds are counted for one surface cell, whose area is given. A bond's cutoff is put in the widest gap among that pair's distances in the crystal, between 1.15 and 1.4 times the shortest, which gives 3.06 Å for Li–Cl, 2.94 Å for Pd–Cl, 2.97 Å for Sn–Cl and 3.13 Å for Pd–Sn.

| Face | Atoms | Area (Å²) | Like sides | Broken bonds | Largest move (Å) | As cut | Relaxed | Shaken |
| --- | --- | --- | --- | --- | --- | --- | --- | --- |
| (101) | 42 | 65.1 | no | none | 0.36 | 0.095 | 0.090 | 0.090 |
| (102) | 56 | 87.3 | no | 1 Li–Cl | 0.29 | 0.141 | 0.126 | 0.126 |
| (001) | 28 | 39.8 | no | 1 Li–Cl | 0.28 | 0.173 | 0.139 | 0.139 |
| (100) | 42 | 63.5 | no | 1 Li–Cl | 0.95 | 0.170 | 0.145 | 0.145 |
| (1 0 −1) | 56 | 83.6 | no | 2 Li–Cl | 0.99 | 0.209 | 0.180 | 0.180 |
| (101) | 84 | 130.2 | no | 2 Pd–Cl | 2.43 | 0.359 | 0.196 | 0.196 |
| (1 0 −1) | 56 | 83.6 | no | 1 Pd–Sn, 3 Pd–Cl, 1 Li–Cl | 1.97 | 0.722 | 0.199 | 0.199 |
| (101) | 84 | 130.2 | no | 1 Sn–Cl | 1.07 | 0.279 | 0.206 | 0.206 |
| (101) | 84 | 130.2 | no | 1 Sn–Cl | 1.09 | 0.281 | 0.207 | 0.207 |
| (110) | 84 | 149.7 | no | 3 Li–Cl, 1 Sn–Cl, 4 Pd–Cl | 2.66 | 0.557 | 0.256 | 0.255 |
| (0 1 −1) | 84 | 148.3 | no | 3 Pd–Cl, 5 Li–Cl, 1 Sn–Cl | 2.05 | 0.508 | 0.263 | 0.261 |
| (111) | 42 | 73.0 | no | 1 Pd–Cl, 1 Li–Cl, 1 Sn–Cl | 0.95 | 0.376 | 0.309 | 0.309 |
| (010) | 84 | 117.1 | no | 2 Pd–Cl, 2 Li–Cl, 2 Sn–Cl | 1.93 | 0.431 | 0.311 | rejected |
| (0 1 −1) | 42 | 74.1 | no | 2 Pd–Cl, 2 Li–Cl | 1.33 | 0.445 | 0.317 | 0.317 |
| (011) | 42 | 67.3 | no | 2 Pd–Cl, 2 Li–Cl | 1.82 | 0.459 | 0.323 | 0.323 |
| (010) | 42 | 58.5 | no | 1 Pd–Cl, 1 Li–Cl, 1 Sn–Cl | 1.96 | 0.419 | 0.323 | 0.323 |
| (110) | 42 | 74.9 | no | 2 Pd–Cl, 2 Li–Cl | 2.08 | 0.453 | 0.325 | 0.322 |
| (010) | 84 | 117.1 | no | 2 Pd–Cl, 2 Li–Cl, 2 Sn–Cl | 2.91 | 0.434 | 0.351 | 0.326 |
| (111) | 42 | 73.0 | no | 1 Li–Cl, 1 Sn–Cl, 1 Pd–Cl | 1.10 | 0.395 | 0.334 | 0.334 |
| (011) | 84 | 134.6 | no | 4 Pd–Cl, 4 Li–Cl | 2.19 | 0.505 | 0.335 | 0.335 |
| (0 1 −1) | 84 | 148.3 | no | 3 Pd–Cl, 5 Li–Cl, 1 Sn–Cl | 2.82 | 0.517 | 0.335 | 0.335 |
| (110) | 42 | 74.9 | no | 1 Sn–Cl, 1 Pd–Cl, 2 Li–Cl | 1.87 | 0.429 | 0.336 | 0.334 |
| (0 1 −1) | 42 | 74.1 | no | 1 Sn–Cl, 1 Pd–Cl, 2 Li–Cl | 0.99 | 0.413 | 0.342 | 0.342 |
| (110) | 42 | 74.9 | no | 1 Pd–Cl, 1 Sn–Cl, 2 Li–Cl | 1.14 | 0.426 | 0.343 | 0.343 |
| (001) | 56 | 79.7 | no | 1 Li–Cl, 1 Sn–Cl | 0.71 | 0.388 | 0.353 | 0.353 |
| (011) | 84 | 134.6 | no | 4 Pd–Cl, 4 Li–Cl | 2.11 | 0.510 | 0.354 | 0.353 |
| (001) | 56 | 79.7 | no | 1 Li–Cl, 1 Sn–Cl | 0.69 | 0.386 | 0.355 | 0.355 |
| (1 0 −1) | 56 | 83.6 | no | 1 Li–Cl, 1 Sn–Cl, 1 Pd–Cl, 1 Pd–Sn | 2.90 | 0.676 | 0.364 (cut to 40 steps, as more were rejected) | rejected |
| (102) | 112 | 174.7 | no | 4 Li–Cl, 5 Sn–Cl | 2.64 | 0.702 | 0.366 | 0.366 |
| (102) | 56 | 87.3 | no | 2 Sn–Cl, 1 Li–Cl | 2.62 | 0.659 | 0.374 | 0.367 |
| (100) | 42 | 63.5 | no | 1 Sn–Cl, 1 Li–Cl | 0.95 | 0.484 | 0.377 | 0.377 |
| (001) | 56 | 79.7 | no | 3 Li–Cl, 1 Sn–Cl | 2.78 | 0.606 | 0.378 | 0.360 |
| (010) | 42 | 58.5 | no | 1 Li–Cl, 1 Sn–Cl, 1 Pd–Cl | 1.00 | 0.451 | 0.379 | 0.379 |
| (100) | 84 | 127.0 | no | 1 Li–Cl, 1 Sn–Cl, 2 Pd–Cl, 2 Pd–Sn | 1.65 | 0.550 | 0.381 (cut to 15 steps, as more were rejected) | rejected |
| (011) | 42 | 67.3 | no | 2 Li–Cl, 1 Sn–Cl, 1 Pd–Cl | 0.84 | 0.449 | 0.382 | 0.382 |
| (113) | 140 | 239.3 | no | 3 Sn–Cl, 3 Pd–Cl, 4 Li–Cl, 4 Pd–Sn | 2.80 | 0.659 | 0.407 | 0.384 |
| (100) | 42 | 63.5 | no | 1 Pd–Cl, 1 Pd–Sn | 0.54 | 0.435 | 0.394 | 0.393 |
| (011) | 42 | 67.3 | no | 2 Pd–Cl, 2 Li–Cl | 1.90 | 0.563 | 0.398 | 0.398 |
| (113) | 70 | 119.7 | no | 2 Li–Cl, 1 Sn–Cl, 2 Pd–Cl | 1.93 | 0.554 | 0.408 | 0.408 |
| (113) | 70 | 119.7 | no | 2 Sn–Cl, 1 Li–Cl, 2 Pd–Cl | 2.05 | 0.667 | 0.438 | rejected |
| (102) | 56 | 87.3 | no | 2 Sn–Cl, 2 Li–Cl | 1.77 | 0.527 | 0.439 | 0.439 |
| (111) | 84 | 146.1 | no | 4 Sn–Cl, 1 Pd–Sn, 2 Pd–Cl | 1.50 | 0.683 | 0.483 | 0.483 |
| (1 0 −1) | 56 | 83.6 | no | 3 Li–Cl, 1 Pd–Cl, 1 Sn–Cl, 1 Pd–Sn | 1.39 | 0.703 | 0.529 (cut to 15 steps, as more were rejected) | rejected |
| (111) | 42 | 73.0 | no | 2 Sn–Cl, 1 Pd–Cl | 1.20 | 0.665 | 0.529 | 0.529 |

A face's best cut is its lowest, though a tie within 5% goes to one with like sides, and then to the one with fewest atoms.

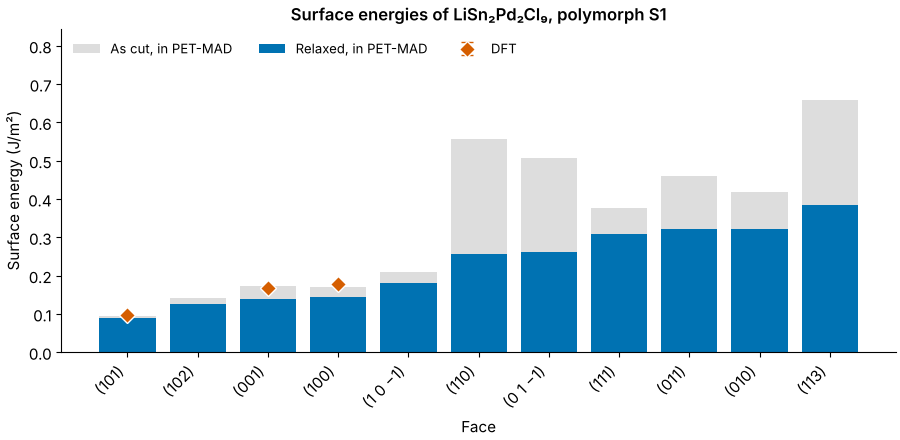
The energy of each face's best cut, before and after relaxing in PET-MAD, and in DFT for the faces that were run there, with their numerical errors where those are larger than the markers.

### The equilibrium shape

By Wulff's construction, the shape of least surface energy for its volume has each face at a distance from the centre in proportion to its γ. A face whose plane lies outside the others' doesn't appear. Where a slab's sides differ, both get their mean energy.

| Face | γ (J/m²) | Share of the area |
| --- | --- | --- |
| (101) | 0.090 | 42% |
| (102) | 0.126 | 3% |
| (001) | 0.139 | 25% |
| (100) | 0.145 | 9% |
| (1 0 −1) | 0.180 | none |
| (110) | 0.256 | 8% |
| (0 1 −1) | 0.263 | 5% |
| (111) | 0.309 | under 1% |
| (011) | 0.323 | 4% |
| (010) | 0.323 | 3% |
| (113) | 0.384 | none |

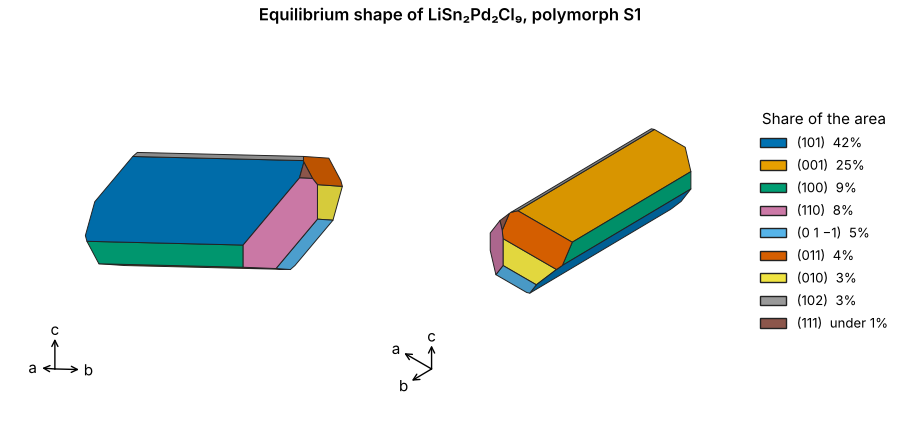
The equilibrium shape by Wulff's construction from PET-MAD's surface energies, seen from two directions. Faces that symmetry makes equal share a colour with their opposites, and the arrows are the cell's edges.

The mean over the area is Σ share × γ = 0.149 J/m², and the faces' spread about it is 50% of that. With the distances in units of γ, the shape has an area of 0.6156 and a volume of 0.03051, so its shape factor A/V^(2/3) is 6.31, against (36π)^(1/3) = 4.84 for a sphere. The crystal has 26.30 Å³ an atom, so a particle whose volume is that of a cube of side L has a surface energy per atom of 9.28 meV/Å² × 6.31 × 26.30 Å³/L, which is 31 meV for 5 nm, 8 meV for 20 nm and 2 meV for 100 nm.

### Slabs in DFT

The faces (101), (001) and (100) are calculated in r²SCAN+rVV10, in VASP with a 600 eV cutoff. Each run starts from PET-MAD's slab. After each DFT point, the next geometry is the least of PET-MAD's energy with its slope corrected to DFT's forces, within 0.2 Å.

#### The (101) face

The slab has 42 atoms in 3 repeats of the crystal, and as cut is 15.6 Å thick between its outermost atoms, with 14.3 Å of vacuum. Its surface cell is 6.609 by 9.854 Å at 90.2°, with an area of 65.12 Å², and its k-mesh is 4×3×1. The cut breaks no bond of the crystal's first shells. Its two sides differ, so a dipole correction is applied, and the energy is the mean of the two. The 14 atoms nearest the middle are held.

The crystal itself is calculated first, in a cell with the same surface vectors and a 4×3×4 mesh, so that errors of the mesh cancel. VASP printed:

```
  FREE ENERGIE OF THE ION-ELECTRON SYSTEM (eV)
  ---------------------------------------------------
  free  energy   TOTEN  =      -161.87554217 eV

  energy  without entropy=     -161.87554217  energy(sigma->0) =     -161.87554217

 POSITION                                       TOTAL-FORCE (eV/Angst)
 -----------------------------------------------------------------------------------
      3.79588      5.32836      3.15009         0.009635      0.009069      0.010004
      2.54512      6.64818      1.58321         0.001934     -0.002558     -0.001864
      4.26080      3.13907      4.15836         0.001554      0.000833      0.003067
      7.53640      1.95384      3.15879        -0.002751      0.003591     -0.000811
      5.89375      5.32374      1.69399        -0.004309     -0.008373     -0.003429
      5.54591     -0.64033      1.74221        -0.001218     -0.004165     -0.003268
      3.59683      2.57086      0.68294        -0.000814      0.003260     -0.000258
      4.85854      7.01314      4.49740         0.002646     -0.000309      0.005155
      2.24599     -0.73959      4.97197        -0.002006      0.000787      0.005941
      1.52225      5.29786      4.58423         0.001630     -0.004000      0.000934
      7.25957     -0.56476      3.28698         0.001200     -0.003294     -0.013037
      3.97568     -0.78693      3.42999        -0.000937      0.001991     -0.006058
      7.16787      6.79654      3.04112        -0.000750      0.004750      0.002235
      3.27158      1.50630      2.74301        -0.005815     -0.001582      0.001389
 -----------------------------------------------------------------------------------
    total drift:                                0.010497      0.002343      0.007186
```

Its 14 atoms have −161.8755 eV, or −11.56254 eV each, and its largest force is 0.017 eV/Å. Those leftover forces are taken off the slab's, and the work that they do is added back to its energy, so that only the face moves the atoms.

The slab's point 1:

```
       N       E                     dE             d eps       ncg     rms          rms(c)
DAV:   1    -0.484785492604E+03   -0.48479E+03   -0.73289E+00  5560   0.147E+01    0.446E+00
DAV:   2    -0.484806725100E+03   -0.21232E-01   -0.72099E-01  6784   0.553E+00    0.380E+00
DAV:   3    -0.484813853522E+03   -0.71284E-02   -0.10022E-01  6832   0.158E+00    0.313E+00
DAV:   4    -0.484826546141E+03   -0.12693E-01   -0.87341E-02  6496   0.252E+00    0.850E-01
DAV:   5    -0.484830304806E+03   -0.37587E-02   -0.32390E-02  6728   0.760E-01    0.503E-01
DAV:   6    -0.484830039080E+03    0.26573E-03   -0.34240E-03  6832   0.397E-01    0.421E-01
DAV:   7    -0.484829223523E+03    0.81556E-03   -0.84783E-04  6072   0.252E-01    0.329E-01
DAV:   8    -0.484828909318E+03    0.31421E-03   -0.35855E-03  6408   0.297E-01    0.115E-01
DAV:   9    -0.484828947810E+03   -0.38493E-04   -0.89878E-04  5552   0.120E-01    0.108E-01
DAV:  10    -0.484828904013E+03    0.43797E-04   -0.20088E-05  2952   0.526E-02    0.972E-02
DAV:  11    -0.484828859184E+03    0.44829E-04   -0.23895E-04  5272   0.919E-02    0.459E-02
DAV:  12    -0.484828821358E+03    0.37826E-04   -0.68248E-05  3488   0.649E-02    0.198E-02
DAV:  13    -0.484828852356E+03   -0.30998E-04   -0.15619E-05  2648   0.572E-02    0.150E-02
DAV:  14    -0.484828868004E+03   -0.15648E-04   -0.15392E-05  2688   0.382E-02    0.101E-02
DAV:  15    -0.484828879079E+03   -0.11075E-04   -0.30037E-05  3040   0.544E-02
   1 F= -.48482888E+03 E0= -.48482888E+03  d E =-.180754E-45

  FREE ENERGIE OF THE ION-ELECTRON SYSTEM (eV)
  ---------------------------------------------------
  free  energy   TOTEN  =      -484.82887908 eV

  energy  without entropy=     -484.82887908  energy(sigma->0) =     -484.82887908

 dipolmoment           0.000000      0.000000     -0.158068 electrons x Angstroem

 POSITION                                       TOTAL-FORCE (eV/Angst)
 -----------------------------------------------------------------------------------
      3.83981      5.33351      9.46629        -0.014200      0.003796     -0.042563
      5.62119      3.23828     15.26206         0.014280      0.029584     -0.009810
      0.85444      1.13811     20.96596         0.006338      0.012395      0.014113
      3.24304      2.50163      7.15231         0.000104     -0.025344      0.068668
      2.56790      6.64483      7.89727        -0.033485     -0.006371      0.028939
      5.90910      5.40194      7.98680         0.004973      0.014341      0.022262
      5.58072      9.31776      8.18152        -0.019338     -0.025865      0.051286
      0.92100      1.92583      9.89853         0.002724     -0.015368      0.021185
      4.31474      3.17385     10.53678         0.020850      0.019506      0.028482
      4.90627      6.98496     10.85251         0.009058     -0.011081      0.022835
      1.54459      5.28832     10.93115         0.014373     -0.029187      0.021702
      2.27112      8.99965     11.41670         0.000746     -0.000278      0.027676
      5.42214      0.48078     12.79491        -0.005724     -0.020921      0.046861
      4.37043      4.55809     13.69518        -0.028497      0.002244      0.013812
      1.11046      3.23366     13.80596         0.007939      0.028335      0.000098
      0.73175      7.12378     13.85418         0.003521     -0.025698     -0.023032
      2.72224      9.71796     15.27076         0.002804     -0.003655      0.005875
      6.08611      1.04899     16.27033         0.011916      0.013175      0.039994
      0.07525      4.92306     16.60937         0.000921     -0.005200      0.038938
      3.34756      3.20778     16.69620         0.004106     -0.022350      0.049648
      4.04043      7.02452     17.08394         0.006050     -0.000135      0.028613
      0.64113      8.26657     18.49247        -0.006866     -0.002153      0.040514
      6.15302      2.40048     19.44055        -0.023757      0.004344      0.019101
      2.91373      1.12408     19.54453        -0.001263      0.003467      0.003354
      2.51829      5.00816     19.52189        -0.011278     -0.012006      0.036897
      4.51623      7.63024     20.88502         0.019867     -0.000934     -0.014574
      1.20156      8.81299     22.01930        -0.015543      0.005500      0.017567
      1.84350      2.86081     22.31700         0.050687      0.004659     -0.061340
      5.07352      1.18498     22.54171        -0.011005      0.013776     -0.035166
      5.82468      4.96216     22.76481         0.002190      0.008348     -0.094490
      0.66051      9.27114      9.76372        -0.015853      0.032626     -0.021754
      3.98974      9.06920      9.86347         0.020143      0.006410     -0.004380
      2.44540      7.19935     15.39894        -0.000108     -0.003268     -0.021413
      5.77012      6.97718     15.54196        -0.004220      0.001018     -0.013333
      4.24090      5.10853     21.05377         0.058296      0.006626      0.013759
      0.95000      4.89476     21.21776        -0.053303     -0.015798      0.019257
      3.21528      1.50132      9.25549        -0.003976      0.019566     -0.117479
      0.60927      6.79552      9.38324         0.000178      0.017415     -0.074005
      5.06602      9.27042     14.85498        -0.010279      0.012623     -0.067859
      2.38458      4.70645     15.15309         0.013197     -0.005811     -0.072933
      0.26551      7.19485     20.53729        -0.020440      0.008915     -0.038275
      4.17019      2.60849     20.90090         0.003872     -0.037247      0.030971
 -----------------------------------------------------------------------------------
    total drift:                                0.037506      0.012479      0.071131
```

The slab's point 2, which is its lowest:

```
       N       E                     dE             d eps       ncg     rms          rms(c)
DAV:   1    -0.482875577379E+03   -0.48288E+03   -0.84452E+01  6024   0.416E+01    0.735E+00
DAV:   2    -0.484682984685E+03   -0.18074E+01   -0.17449E+01  6624   0.237E+01    0.137E+00
DAV:   3    -0.484820115187E+03   -0.13713E+00   -0.12760E+00  6760   0.525E+00    0.118E+00
DAV:   4    -0.484835862248E+03   -0.15747E-01   -0.17843E-01  6752   0.274E+00    0.120E+00
DAV:   5    -0.484835718392E+03    0.14386E-03   -0.28002E-02  6800   0.793E-01    0.102E+00
DAV:   6    -0.484832983358E+03    0.27350E-02   -0.26396E-02  6440   0.985E-01    0.305E-01
DAV:   7    -0.484835261902E+03   -0.22785E-02   -0.15944E-02  6632   0.541E-01    0.223E-01
DAV:   8    -0.484835236161E+03    0.25740E-04   -0.12730E-03  6264   0.217E-01    0.204E-01
DAV:   9    -0.484834289308E+03    0.94685E-03   -0.16600E-03  5384   0.213E-01    0.109E-01
DAV:  10    -0.484834349129E+03   -0.59820E-04   -0.14990E-03  6136   0.171E-01    0.433E-02
DAV:  11    -0.484834359192E+03   -0.10064E-04   -0.13913E-04  5352   0.605E-02    0.362E-02
DAV:  12    -0.484834373460E+03   -0.14267E-04   -0.80756E-06  2584   0.376E-02    0.307E-02
DAV:  13    -0.484834381852E+03   -0.83926E-05   -0.13132E-05  2760   0.486E-02
   1 F= -.48483438E+03 E0= -.48483438E+03  d E =-.556952E-38

  FREE ENERGIE OF THE ION-ELECTRON SYSTEM (eV)
  ---------------------------------------------------
  free  energy   TOTEN  =      -484.83438185 eV

  energy  without entropy=     -484.83438185  energy(sigma->0) =     -484.83438185

 dipolmoment           0.000000      0.000000     -0.146016 electrons x Angstroem

 POSITION                                       TOTAL-FORCE (eV/Angst)
 -----------------------------------------------------------------------------------
      3.82107      5.33000      9.42240         0.022213      0.009422      0.024657
      5.62119      3.23828     15.26206         0.014136      0.032569     -0.010283
      0.84914      1.12753     20.95341        -0.004967      0.029482      0.023379
      3.23965      2.49568      7.17037        -0.004141      0.006247     -0.000953
      2.54098      6.66138      7.89255         0.009189     -0.001681     -0.006030
      5.89429      5.42394      7.97968        -0.001301     -0.004393     -0.000838
      5.57662      9.31793      8.21466         0.003781     -0.006620     -0.017774
      0.93463      1.92204      9.93546        -0.003226      0.003652      0.003668
      4.32948      3.18858     10.53594        -0.002693      0.002640     -0.002070
      4.89350      6.96882     10.85778        -0.003909     -0.005334     -0.002858
      1.53680      5.27793     10.92136         0.005815     -0.002296     -0.003603
      2.27000      8.99450     11.44419         0.000746      0.000316     -0.004677
      5.42214      0.48078     12.79491        -0.002746     -0.017186      0.042805
      4.37043      4.55809     13.69518        -0.030358      0.001227      0.018979
      1.11046      3.23366     13.80596         0.004836      0.029185      0.000654
      0.73175      7.12378     13.85418        -0.000705     -0.031494     -0.021786
      2.72224      9.71796     15.27076         0.002962     -0.002653      0.005778
      6.08611      1.04899     16.27033         0.010136      0.014088      0.030541
      0.07525      4.92306     16.60937        -0.002044     -0.001716      0.038552
      3.34756      3.20778     16.69620         0.007285     -0.025265      0.040427
      4.04043      7.02452     17.08394         0.010029      0.000138      0.024033
      0.65006      8.29099     18.49627        -0.001189      0.001788     -0.010787
      6.15063      2.39806     19.43028         0.002791      0.000659     -0.004323
      2.91381      1.11537     19.53189        -0.003814     -0.003616     -0.003844
      2.51616      5.00353     19.50670        -0.002787      0.000003      0.001775
      4.51456      7.62989     20.85454        -0.008783      0.002249     -0.002777
      1.17939      8.80757     22.02882        -0.000307      0.003430     -0.003539
      1.85103      2.86010     22.28306        -0.000068     -0.008421      0.003179
      5.07248      1.18484     22.52489         0.002887     -0.007343      0.000162
      5.82404      4.96117     22.73441         0.000980     -0.000007      0.018734
      0.65896      9.27503      9.79219        -0.019385     -0.004907      0.009794
      3.98980      9.06885      9.89344         0.016815      0.014554      0.020480
      2.44540      7.19935     15.39894        -0.002661     -0.005105     -0.020179
      5.77012      6.97718     15.54196        -0.004488     -0.002402     -0.014993
      4.24553      5.10606     21.02963         0.018188     -0.005958     -0.038446
      0.94421      4.89251     21.19352        -0.022055     -0.013706     -0.024193
      3.22593      1.50262      9.27185        -0.013490     -0.006340     -0.000942
      0.59475      6.80231      9.39036        -0.000083     -0.000484      0.000471
      5.06602      9.27042     14.85498        -0.012491      0.009622     -0.058567
      2.38458      4.70645     15.15309         0.018502     -0.007282     -0.079151
      0.26360      7.19730     20.52335        -0.001018     -0.010329      0.018925
      4.16693      2.60400     20.88567        -0.002580      0.013266      0.005620
 -----------------------------------------------------------------------------------
    total drift:                                0.051168      0.016726      0.074268
```

For each point the relaxation's driver returned the following. Its force is the largest on a free atom, after the crystal's are taken off.

| Point | Energy (eV) | Work added back (eV) | Largest force (eV/Å) | Surface energy (J/m²) | Expected further fall (J/m²) | Electronic cycles |
| --- | --- | --- | --- | --- | --- | --- |
| 1 | −484.8289 | −0.0009 | 0.121 | 0.0980 | 0.0008 | 15 |
| 2 | −484.8344 | −0.0021 | 0.034 | 0.0972 | 0.0002 | 13 |

At the lowest point, γ = (E_slab + W − N e_crystal)/2A = (−484.8344 + (−0.0021) − 42 × (−11.56254))/(2 × 65.12) = 0.00607 eV/Å², or 0.097 J/m². PET-MAD gave 0.090. The largest force on a held atom is 0.08 eV/Å. The relaxation ends here, since the forces on free atoms are under 0.04 eV/Å.

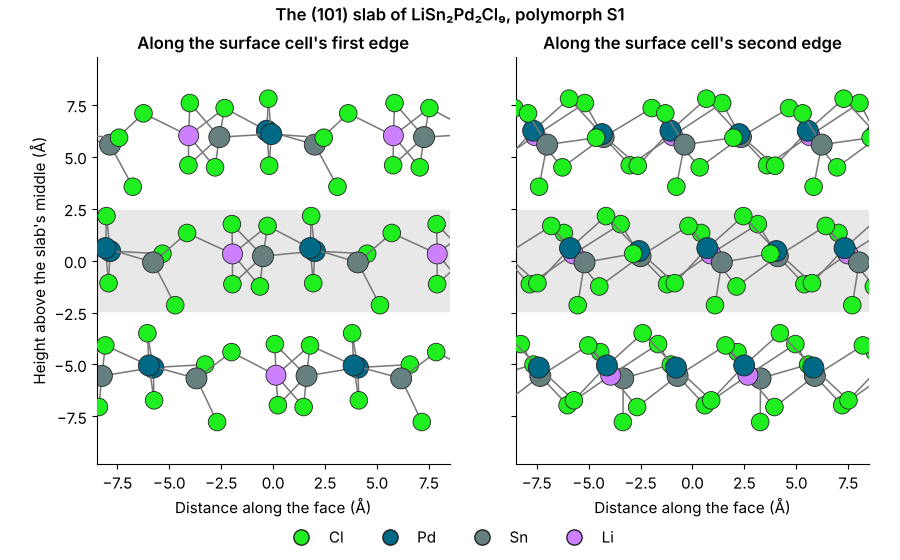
The (101) slab at its lowest point in DFT, seen edge on from two directions, with vacuum above and below. The grey band spans the atoms that were held where the crystal has them.

To test the thickness, the same cut is relaxed in PET-MAD with more repeats and a deeper skin of free atoms, in the cut's own symmetry. It returned:

| Atoms | Thickness (Å) | Energy (eV) | Crystal's energy per atom (eV) | γ (J/m²) |
| --- | --- | --- | --- | --- |
| 42 | 15.60 | −155.5291 | −3.720459 | 0.0898 |
| 56 | 21.25 | −207.6155 | −3.720459 | 0.0898 |
| 70 | 26.91 | −259.7026 | −3.720459 | 0.0897 |

Once relaxed it has Cl outermost. The atom that moved most is Cl 4, by 0.37 Å. The atoms are numbered in the order of VASP's output. In the table x and y lie in the face and z is the height above the slab's middle, all in Å. The move is from the atom's place in the crystal, and a positive outward move is away from the middle. Neighbours are counted out to the bonds' cutoffs.

| Atom | x | y | z | Move | Outward | Neighbours in the crystal, as cut and relaxed |
| --- | --- | --- | --- | --- | --- | --- |
| Li 1 | 3.821 | 5.330 | −5.517 | 0.186 | +0.185 | 5, 5, 5 |
| Li 2 | 5.621 | 3.238 | 0.323 | held |  | 5, 5, 5 |
| Li 3 | 0.849 | 1.128 | 6.014 | 0.043 | +0.036 | 5, 5, 5 |
| Cl 4 | 3.240 | 2.496 | −7.769 | 0.366 | −0.030 | 1, 1, 1 |
| Cl 5 | 2.541 | 6.661 | −7.047 | 0.148 | +0.148 | 2, 2, 2 |
| Cl 6 | 5.894 | 5.424 | −6.960 | 0.199 | +0.171 | 2, 2, 2 |
| Cl 7 | 5.577 | 9.318 | −6.725 | 0.122 | −0.015 | 2, 2, 2 |
| Cl 8 | 0.935 | 1.922 | −5.004 | 0.321 | −0.320 | 2, 2, 2 |
| Cl 9 | 4.329 | 3.189 | −4.403 | 0.116 | +0.079 | 2, 2, 2 |
| Cl 10 | 4.894 | 6.969 | −4.082 | 0.112 | +0.097 | 3, 3, 3 |
| Cl 11 | 1.537 | 5.278 | −4.018 | 0.122 | +0.120 | 2, 2, 2 |
| Cl 12 | 2.270 | 8.995 | −3.495 | 0.133 | −0.015 | 2, 2, 2 |
| Cl 13 | 5.422 | 0.481 | −2.145 | held |  | 1, 1, 1 |
| Cl 14 | 4.370 | 4.558 | −1.244 | held |  | 2, 2, 2 |
| Cl 15 | 1.110 | 3.234 | −1.133 | held |  | 2, 2, 2 |
| Cl 16 | 0.732 | 7.124 | −1.085 | held |  | 2, 2, 2 |
| Cl 17 | 2.722 | 9.718 | 0.331 | held |  | 2, 2, 2 |
| Cl 18 | 6.086 | 1.049 | 1.331 | held |  | 2, 2, 2 |
| Cl 19 | 0.075 | 4.923 | 1.670 | held |  | 3, 3, 3 |
| Cl 20 | 3.348 | 3.208 | 1.757 | held |  | 2, 2, 2 |
| Cl 21 | 4.040 | 7.025 | 2.145 | held |  | 2, 2, 2 |
| Cl 22 | 0.650 | 8.291 | 3.557 | 0.078 | +0.046 | 1, 1, 1 |
| Cl 23 | 6.151 | 2.398 | 4.491 | 0.116 | +0.080 | 2, 2, 2 |
| Cl 24 | 2.914 | 1.115 | 4.592 | 0.080 | +0.071 | 2, 2, 2 |
| Cl 25 | 2.516 | 5.004 | 4.567 | 0.051 | −0.002 | 2, 2, 2 |
| Cl 26 | 4.515 | 7.630 | 5.915 | 0.078 | −0.071 | 2, 2, 2 |
| Cl 27 | 1.179 | 8.808 | 7.089 | 0.139 | +0.104 | 2, 2, 2 |
| Cl 28 | 1.851 | 2.860 | 7.344 | 0.060 | +0.019 | 3, 3, 3 |
| Cl 29 | 5.072 | 1.185 | 7.585 | 0.212 | +0.174 | 2, 2, 2 |
| Cl 30 | 5.824 | 4.961 | 7.795 | 0.050 | −0.004 | 2, 2, 2 |
| Pd 31 | 0.659 | 9.275 | −5.147 | 0.064 | −0.048 | 4, 4, 4 |
| Pd 32 | 3.990 | 9.069 | −5.046 | 0.045 | −0.006 | 4, 4, 4 |
| Pd 33 | 2.445 | 7.199 | 0.460 | held |  | 4, 4, 4 |
| Pd 34 | 5.770 | 6.977 | 0.603 | held |  | 4, 4, 4 |
| Pd 35 | 4.246 | 5.106 | 6.090 | 0.035 | −0.024 | 4, 4, 4 |
| Pd 36 | 0.944 | 4.893 | 6.254 | 0.043 | −0.003 | 4, 4, 4 |
| Sn 37 | 3.226 | 1.503 | −5.668 | 0.085 | −0.072 | 4, 4, 4 |
| Sn 38 | 0.595 | 6.802 | −5.549 | 0.114 | +0.108 | 5, 5, 5 |
| Sn 39 | 5.066 | 9.270 | −0.084 | held |  | 4, 4, 4 |
| Sn 40 | 2.385 | 4.706 | 0.214 | held |  | 5, 5, 5 |
| Sn 41 | 0.264 | 7.197 | 5.584 | 0.029 | +0.013 | 4, 4, 4 |
| Sn 42 | 4.167 | 2.604 | 5.946 | 0.090 | +0.078 | 5, 5, 5 |

These are the cut slab's bonds that have an atom within 2 Å of the outermost ones, with the same pairs of atoms after relaxing.

| Bond | Count | Mean and range as cut (Å) | Relaxed (Å) |
| --- | --- | --- | --- |
| Li–Cl | 7 | 2.494 (2.40 to 2.69) | 2.503 (2.38 to 2.86) |
| Pd–Cl | 8 | 2.363 (2.31 to 2.54) | 2.365 (2.31 to 2.54) |
| Sn–Cl | 9 | 2.434 (2.34 to 2.74) | 2.429 (2.32 to 2.72) |
| Pd–Sn | 2 | 2.501 (2.50 to 2.51) | 2.501 (2.49 to 2.51) |

The surface stress f is the face's pull on the crystal along it. VASP printed these stresses for the slab's lowest point and then for the crystal, where a negative one is tension. x and y are those of the coordinates above, in which the surface cell's edges are (6.609, 0.000) and (−0.031, 9.854) Å.

```
  Direction    XX          YY          ZZ          XY          YZ          ZX
  in kB      -0.63909    -1.23755    -1.12928    -0.18447    -0.02562    -0.01589

  Direction    XX          YY          ZZ          XY          YZ          ZX
  in kB      -1.45301    -1.46263    -1.31847    -0.00440     0.03159     0.01958
```

With the slab's cell of 1945.8 Å³, and the 1104.8 Å³ that its atoms fill in the crystal, f = −0.01 (σ_slab V_slab − σ_crystal V_crystal)/2A in N/m. So f_xx = −0.01 × (−0.639 × 1945.8 − (−1.453) × 1104.8)/(2 × 65.12) = −0.03 N/m, and likewise f_yy = 0.06 and f_xy = 0.03. Its principal values are −0.04 and 0.07 N/m. A positive value means that the face would shrink, and each is the mean of the slab's two sides.

At point 1, one step from the lowest, the slab's stress was:

```
  Direction    XX          YY          ZZ          XY          YZ          ZX
  in kB      -1.06129    -1.27949    -1.78168    -0.14134     0.10221     0.19027
```

That step changes a principal value by at most 0.06 N/m.

The error bar of this face's principal stresses, in N/m, is 0.061 for the last step. It leaves out the mesh, the thickness and the held atoms.

By Tersoff and Hamann's rule, an STM's current follows the density of the states between the Fermi level and the bias, at the tip. The tip is set to follow the density that those states have on average 2.5 Å above the outermost atom, or 8 times their largest near 5 Å if that is more. From VASP's partial densities the program returned:

| States | Window on the slab's zero (eV) | Levels in it | Density followed (e/Å³) | Lowest and highest tip (Å) | Corrugation (Å) |
| --- | --- | --- | --- | --- | --- |
| filled | −2.50 to −1.99 | 14 | 9.08e−06 | −1.84 and 2.43 | at least 4.27 |
| empty | −0.83 to −0.32 | 35 | 3.73e−05 | −0.38 and 3.24 | at least 3.62 |

The tip is kept between −2.0 and 5 Å. An image that rests on few levels depends on the k-mesh. A crystal with a gap would have to be doped, or be a thin film on a conductor, to be imaged.

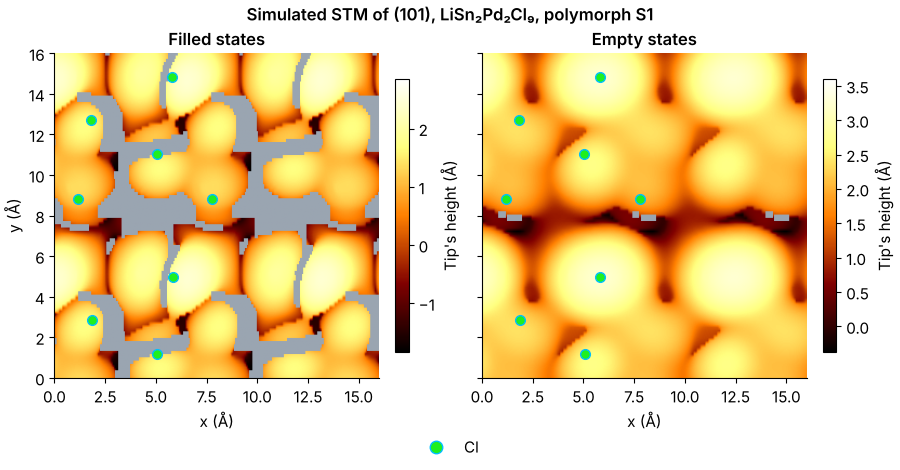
The (101) slab's upper side in a simulated constant-current STM, from its filled and empty states within 0.5 eV of the gap. Heights are from the outermost atom, and the atoms within 1.2 Å of that are marked in the left half. In the grey areas the tip came within 1.5 Å of an atom, or within 0.15 Å of its lowest allowed height, before it reached that current, and gaps of under about 1 Å between such areas are grey too.

#### The (001) face

The slab has 28 atoms in 2 repeats of the crystal, and as cut is 17.3 Å thick between its outermost atoms, with 14.3 Å of vacuum. Its surface cell is 6.299 by 6.609 Å at 73.2°, with an area of 39.84 Å², and its k-mesh is 4×4×1. The cut breaks 1 Li–Cl bond in each surface cell. Its two sides differ, so a dipole correction is applied, and the energy is the mean of the two. The 10 atoms nearest the middle are held.

The crystal itself is calculated first, in a cell with the same surface vectors and a 4×4×3 mesh, so that errors of the mesh cancel. VASP printed:

```
  FREE ENERGIE OF THE ION-ELECTRON SYSTEM (eV)
  ---------------------------------------------------
  free  energy   TOTEN  =      -161.87568470 eV

  energy  without entropy=     -161.87568470  energy(sigma->0) =     -161.87568470

 POSITION                                       TOTAL-FORCE (eV/Angst)
 -----------------------------------------------------------------------------------
      4.37231      2.64226      2.43309        -0.001683     -0.004144     -0.002866
      2.16530      2.00363      3.12784         0.000508      0.003147     -0.001827
      6.13862      2.59324      0.72913         0.003709      0.001770      0.003925
      9.60415      6.84133      8.51393        -0.001980     -0.001176      0.004167
      3.67456      5.04543      1.92395        -0.000369     -0.004128     -0.008004
      8.61641      5.06066      5.58954        -0.001149      0.000258     -0.003795
      6.03516      3.80571      8.23435        -0.000942      0.000629      0.004125
      5.33075      3.46237      4.48047         0.005861      0.001557      0.002248
      4.29351      1.01449      6.61614         0.005568     -0.002727      0.003867
      6.92608      6.39837      2.90167         0.003420      0.002479     -0.002392
      4.17563      6.28851      6.19597        -0.009235      0.005528     -0.006788
      3.42615      3.08433      6.03715        -0.005835      0.001862      0.000793
      4.76445      6.04668      3.77244         0.001209     -0.000039      0.006752
      8.14355      2.82754      7.95000         0.000920     -0.005016     -0.000205
 -----------------------------------------------------------------------------------
    total drift:                               -0.002153     -0.005701     -0.010075
```

Its 14 atoms have −161.8757 eV, or −11.56255 eV each, and its largest force is 0.013 eV/Å. Those leftover forces are taken off the slab's, and the work that they do is added back to its energy, so that only the face moves the atoms.

The slab's point 1:

```
       N       E                     dE             d eps       ncg     rms          rms(c)
DAV:   1    -0.322911239857E+03   -0.32291E+03   -0.57247E-06  2480   0.424E-02    0.141E-01
DAV:   2    -0.322911240444E+03   -0.58705E-06   -0.34172E-05  2360   0.567E-02    0.131E-01
DAV:   3    -0.322911293847E+03   -0.53403E-04   -0.16969E-04  3000   0.111E-01    0.139E-01
DAV:   4    -0.322911213399E+03    0.80448E-04   -0.49938E-04  5336   0.120E-01    0.419E-02
DAV:   5    -0.322911233610E+03   -0.20210E-04   -0.97584E-05  5016   0.573E-02    0.314E-02
DAV:   6    -0.322911227020E+03    0.65896E-05   -0.50401E-06  2592   0.384E-02
   1 F= -.32291123E+03 E0= -.32290898E+03  d E =-.450087E-02

  FREE ENERGIE OF THE ION-ELECTRON SYSTEM (eV)
  ---------------------------------------------------
  free  energy   TOTEN  =      -322.91122702 eV

  energy  without entropy=     -322.90672615  energy(sigma->0) =     -322.90897659

 dipolmoment           0.000000      0.000000      0.517227 electrons x Angstroem

 POSITION                                       TOTAL-FORCE (eV/Angst)
 -----------------------------------------------------------------------------------
      4.26972      2.61825      7.90702        -0.003125      0.002064     -0.019699
      1.09366      3.60266     16.89220        -0.057973      0.011028      0.234151
      3.80461      4.90191      7.12666         0.040879      0.027477      0.058277
      5.01381      0.22176      8.06659        -0.036228     -0.014498      0.021108
      2.03538      1.93364      8.17370        -0.004693     -0.016993      0.014820
      5.39575      3.46981      9.76137         0.012378      0.033958      0.002423
      2.32737      5.07221     10.79538         0.001835     -0.025370      0.002244
      4.29721      1.02610     11.87196        -0.022643      0.021218     -0.009575
      6.03516      3.80571     13.45040         0.034302     -0.019054     -0.075873
      1.39007      0.51627     13.72998         0.044586     -0.023537     -0.164080
      2.85997      3.55364     15.18824         0.003998     -0.066855     -0.290234
      6.69498      6.00584     16.38306        -0.052037     -0.062476     -0.218297
      1.73242      1.03371     17.36078         0.083017      0.036739     -0.137938
      5.18572      2.96404     17.58695        -0.014892      0.088903     -0.152846
      2.05210      4.42278     18.93958         0.028887      0.014118     -0.209718
      5.33676      6.01366     20.05898        -0.078753      0.041485     -0.014157
      1.00244      1.97809     21.07059         0.035023     -0.053707      0.032241
      2.79318      4.79722     22.57752        -0.071381      0.040066     -0.011584
      4.41729      1.48925     22.94087        -0.011184     -0.031864     -0.024611
      5.87243      4.47491     24.50277        -0.007691     -0.008477      0.009787
      3.45363      3.10614     11.28087        -0.007391     -0.024146     -0.007731
      4.17926      6.31386     11.41493        -0.006525      0.031120      0.077178
      6.44232      4.04929     20.52628         0.004754      0.013938      0.014094
      5.27598      0.92433     20.65107        -0.000453      0.057919      0.018660
      4.77349      6.06363      8.99075         0.025588     -0.043176     -0.105302
      1.84448      2.82754     13.16605        -0.026724      0.102764      0.457082
      5.86986      0.68203     18.23155         0.011770     -0.106162      0.411054
      4.91133      3.82763     22.49342         0.074676     -0.026484      0.088525
 -----------------------------------------------------------------------------------
    total drift:                               -0.008795     -0.021704     -0.057903
```

The slab's point 2, which is its lowest:

```
       N       E                     dE             d eps       ncg     rms          rms(c)
DAV:   1    -0.321468646239E+03   -0.32147E+03   -0.57844E+01  5584   0.422E+01    0.643E+00
DAV:   2    -0.322812597688E+03   -0.13440E+01   -0.13915E+01  6232   0.218E+01    0.168E+00
DAV:   3    -0.322908827891E+03   -0.96230E-01   -0.99579E-01  6400   0.673E+00    0.119E+00
DAV:   4    -0.322919206274E+03   -0.10378E-01   -0.14589E-01  6472   0.238E+00    0.126E+00
DAV:   5    -0.322921432428E+03   -0.22262E-02   -0.29596E-02  6552   0.111E+00    0.117E+00
DAV:   6    -0.322918593024E+03    0.28394E-02   -0.70629E-03  6184   0.731E-01    0.103E+00
DAV:   7    -0.322916601561E+03    0.19915E-02   -0.19240E-02  5600   0.847E-01    0.432E-01
DAV:   8    -0.322919013932E+03   -0.24124E-02   -0.10320E-02  6128   0.590E-01    0.464E-01
DAV:   9    -0.322918058866E+03    0.95507E-03   -0.18510E-03  5960   0.221E-01    0.292E-01
DAV:  10    -0.322918345752E+03   -0.28689E-03   -0.30511E-04  5456   0.133E-01    0.394E-01
DAV:  11    -0.322917130998E+03    0.12148E-02   -0.25993E-03  5400   0.294E-01    0.750E-02
DAV:  12    -0.322917454933E+03   -0.32393E-03   -0.96126E-04  5400   0.175E-01    0.690E-02
DAV:  13    -0.322917454523E+03    0.40929E-06   -0.90667E-05  5088   0.626E-02    0.554E-02
DAV:  14    -0.322917449924E+03    0.45995E-05   -0.26521E-05  2768   0.473E-02
   1 F= -.32291745E+03 E0= -.32291540E+03  d E =-.409134E-02

  FREE ENERGIE OF THE ION-ELECTRON SYSTEM (eV)
  ---------------------------------------------------
  free  energy   TOTEN  =      -322.91744992 eV

  energy  without entropy=     -322.91335858  energy(sigma->0) =     -322.91540425

 dipolmoment           0.000000      0.000000      0.518770 electrons x Angstroem

 POSITION                                       TOTAL-FORCE (eV/Angst)
 -----------------------------------------------------------------------------------
      4.26659      2.61336      7.90584         0.003004      0.009701      0.002696
      1.09366      3.60266     16.89220        -0.062788      0.010579      0.241703
      3.81355      4.90004      7.13642        -0.001302     -0.002767     -0.002652
      5.01655      0.21367      8.07846         0.003706      0.003890      0.001221
      2.03674      1.92281      8.19369         0.001426     -0.000368      0.004072
      5.40187      3.47061      9.76135         0.006480      0.000418      0.008582
      2.32845      5.06736     10.80298         0.001976      0.004389     -0.003045
      4.29686      1.02566     11.87385         0.008968     -0.006637      0.006534
      6.03516      3.80571     13.45040         0.034175     -0.019671     -0.075079
      1.39007      0.51627     13.72998         0.034791     -0.024988     -0.130313
      2.85997      3.55364     15.18824         0.004920     -0.066887     -0.295785
      6.69498      6.00584     16.38306        -0.053019     -0.064506     -0.219866
      1.73242      1.03371     17.36078         0.088034      0.038099     -0.139103
      5.18572      2.96404     17.58695        -0.014578      0.096765     -0.151556
      2.05210      4.42278     18.93958        -0.020703      0.024778     -0.163089
      5.33016      6.02545     20.06903         0.004656     -0.003974      0.000043
      1.00186      1.98419     21.09252         0.003429     -0.001096      0.001151
      2.79769      4.81343     22.58011        -0.000330     -0.000549      0.002058
      4.40445      1.49020     22.93525         0.000603     -0.001847      0.002590
      5.84862      4.44893     24.56517         0.003911      0.002021      0.006560
      3.45221      3.09997     11.27898        -0.002638      0.008779      0.007716
      4.18082      6.31043     11.42628        -0.016087      0.008433     -0.017229
      6.44896      4.06520     20.55575        -0.010108     -0.011238     -0.025418
      5.27270      0.94167     20.65250        -0.011089     -0.011080     -0.009889
      4.78217      6.04873      9.00038         0.000377     -0.000067      0.016455
      1.84448      2.82754     13.16605        -0.024271      0.108137      0.466524
      5.86986      0.68203     18.23155         0.004992     -0.098347      0.459858
      4.92206      3.83524     22.53208         0.011467     -0.001964      0.005259
 -----------------------------------------------------------------------------------
    total drift:                                0.000272     -0.021272     -0.117517
```

For each point the relaxation's driver returned the following. Its force is the largest on a free atom, after the crystal's are taken off.

| Point | Energy (eV) | Work added back (eV) | Largest force (eV/Å) | Surface energy (J/m²) | Expected further fall (J/m²) | Electronic cycles |
| --- | --- | --- | --- | --- | --- | --- |
| 1 | −322.9090 | 0.0008 | 0.123 | 0.1695 | 0.0011 | 6 |
| 2 | −322.9154 | 0.0009 | 0.030 | 0.1683 | 0.0001 | 14 |

At the lowest point, γ = (E_slab + W − N e_crystal)/2A = (−322.9154 + (0.0009) − 28 × (−11.56255))/(2 × 39.84) = 0.01050 eV/Å², or 0.168 J/m². PET-MAD gave 0.139. The largest force on a held atom is 0.48 eV/Å. The relaxation ends here, since the forces on free atoms are under 0.04 eV/Å.

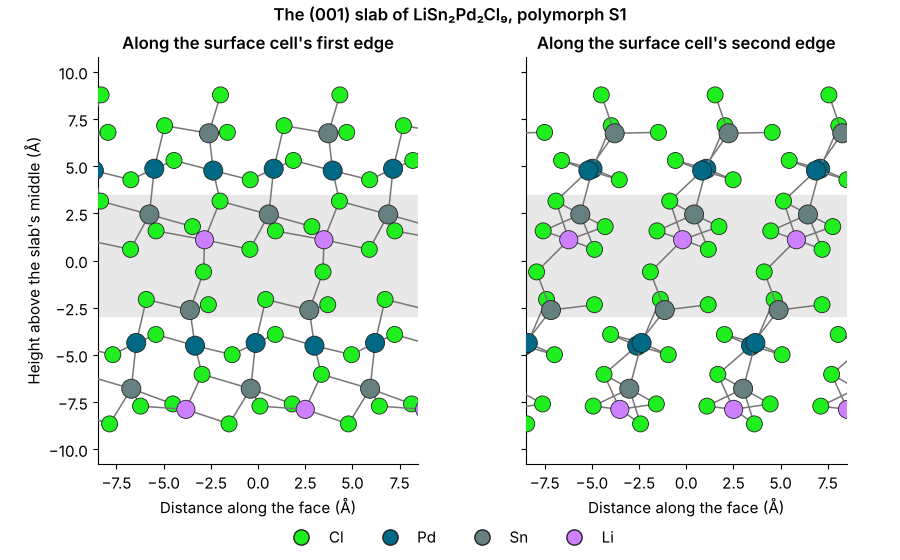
The (001) slab at its lowest point in DFT, seen edge on from two directions, with vacuum above and below. The grey band spans the atoms that were held where the crystal has them.

The crystal has a gap of 1.39 eV, but this slab has only 0.04 eV, from −1.228 to −1.185 eV. The vacuum levels of its two sides differ by 2.36 eV, so it is polar, and charge can cross it by an amount that depends on the thickness. PET-MAD has no long-range field and can't test that, so this γ is rough and has no error bar.

To test the mesh, the first point is run again on 5×5×1, with the crystal on 5×5×4. The crystal's energy and then the slab's:

```
  FREE ENERGIE OF THE ION-ELECTRON SYSTEM (eV)
  ---------------------------------------------------
  free  energy   TOTEN  =      -161.87562762 eV

  energy  without entropy=     -161.87562762  energy(sigma->0) =     -161.87562762

  FREE ENERGIE OF THE ION-ELECTRON SYSTEM (eV)
  ---------------------------------------------------
  free  energy   TOTEN  =      -322.91115866 eV

  energy  without entropy=     -322.90832675  energy(sigma->0) =     -322.90974271
```

With 0.0010 eV of work added back, they give 0.1694 J/m² against 0.1695, a change of −0.0001.

Once relaxed it has Cl outermost. The atom that moved most is Li 1, by 0.28 Å. The atoms are numbered in the order of VASP's output. In the table x and y lie in the face and z is the height above the slab's middle, all in Å. The move is from the atom's place in the crystal, and a positive outward move is away from the middle. Neighbours are counted out to the bonds' cutoffs.

| Atom | x | y | z | Move | Outward | Neighbours in the crystal, as cut and relaxed |
| --- | --- | --- | --- | --- | --- | --- |
| Li 1 | 4.267 | 2.613 | −7.880 | 0.279 | −0.257 | 5, 4, 4 |
| Li 2 | 1.094 | 3.603 | 1.107 | held |  | 5, 5, 5 |
| Cl 3 | 3.814 | 4.900 | −8.649 | 0.201 | +0.004 | 2, 2, 2 |
| Cl 4 | 5.017 | 0.214 | −7.707 | 0.146 | +0.039 | 2, 2, 2 |
| Cl 5 | 2.037 | 1.923 | −7.592 | 0.214 | +0.150 | 2, 2, 2 |
| Cl 6 | 5.402 | 3.471 | −6.024 | 0.097 | −0.065 | 3, 3, 3 |
| Cl 7 | 2.328 | 5.067 | −4.983 | 0.013 | +0.003 | 2, 2, 2 |
| Cl 8 | 4.297 | 1.026 | −3.912 | 0.043 | −0.042 | 2, 2, 2 |
| Cl 9 | 6.035 | 3.806 | −2.335 | held |  | 1, 1, 1 |
| Cl 10 | 1.390 | 0.516 | −2.056 | held |  | 2, 2, 2 |
| Cl 11 | 2.860 | 3.554 | −0.597 | held |  | 2, 2, 2 |
| Cl 12 | 6.695 | 6.006 | 0.597 | held |  | 2, 2, 2 |
| Cl 13 | 1.732 | 1.034 | 1.575 | held |  | 2, 2, 2 |
| Cl 14 | 5.186 | 2.964 | 1.801 | held |  | 2, 2, 2 |
| Cl 15 | 2.052 | 4.423 | 3.154 | held |  | 3, 3, 3 |
| Cl 16 | 5.330 | 6.025 | 4.283 | 0.022 | +0.020 | 2, 2, 2 |
| Cl 17 | 1.002 | 1.984 | 5.307 | 0.024 | +0.017 | 2, 2, 2 |
| Cl 18 | 2.798 | 4.813 | 6.794 | 0.130 | −0.113 | 1, 1, 1 |
| Cl 19 | 4.404 | 1.490 | 7.150 | 0.041 | −0.038 | 2, 2, 2 |
| Cl 20 | 5.849 | 4.449 | 8.780 | 0.152 | +0.134 | 2, 1, 1 |
| Pd 21 | 3.452 | 3.100 | −4.507 | 0.040 | −0.026 | 4, 4, 4 |
| Pd 22 | 4.181 | 6.310 | −4.359 | 0.027 | −0.014 | 4, 4, 4 |
| Pd 23 | 6.449 | 4.065 | 4.770 | 0.063 | +0.059 | 4, 4, 4 |
| Pd 24 | 5.273 | 0.942 | 4.867 | 0.020 | −0.003 | 4, 4, 4 |
| Sn 25 | 4.782 | 6.049 | −6.785 | 0.021 | −0.012 | 5, 5, 5 |
| Sn 26 | 1.844 | 2.828 | −2.620 | held |  | 4, 4, 4 |
| Sn 27 | 5.870 | 0.682 | 2.446 | held |  | 5, 5, 5 |
| Sn 28 | 4.922 | 3.835 | 6.746 | 0.144 | +0.123 | 4, 4, 4 |

These are the cut slab's bonds that have an atom within 2 Å of the outermost ones, with the same pairs of atoms after relaxing.

| Bond | Count | Mean and range as cut (Å) | Relaxed (Å) |
| --- | --- | --- | --- |
| Li–Cl | 4 | 2.512 (2.40 to 2.69) | 2.416 (2.34 to 2.52) |
| Pd–Cl | 1 | 2.537 (2.54) | 2.503 (2.50) |
| Sn–Cl | 7 | 2.439 (2.34 to 2.74) | 2.446 (2.32 to 2.76) |
| Pd–Sn | 1 | 2.506 (2.51) | 2.513 (2.51) |

#### The (100) face

The slab has 42 atoms in 3 repeats of the crystal, and as cut is 19.0 Å thick between its outermost atoms, with 14.3 Å of vacuum. Its surface cell is 6.609 by 9.771 Å at 79.4°, with an area of 63.48 Å², and its k-mesh is 4×3×1. The cut breaks 1 Li–Cl bond in each surface cell. Its two sides differ, so a dipole correction is applied, and the energy is the mean of the two. The 18 atoms nearest the middle are held.

The crystal itself is calculated first, in a cell with the same surface vectors and a 4×3×4 mesh, so that errors of the mesh cancel. VASP printed:

```
  FREE ENERGIE OF THE ION-ELECTRON SYSTEM (eV)
  ---------------------------------------------------
  free  energy   TOTEN  =      -161.87574215 eV

  energy  without entropy=     -161.87574215  energy(sigma->0) =     -161.87574215

 POSITION                                       TOTAL-FORCE (eV/Angst)
 -----------------------------------------------------------------------------------
      5.62119      9.25229      2.82347         0.004679      0.014029     -0.006581
      4.37043      9.39665      0.77990         0.001941     -0.003435      0.000600
      6.08611      8.07624      4.92739         0.001971      0.002466      0.002421
      2.75311      6.52971      4.81720        -0.002200      0.002450     -0.002090
      7.71907      8.39130      1.64918        -0.004928     -0.008630      0.003554
      7.37123      3.59878      5.19943        -0.000943     -0.005472      0.000283
      5.42214      5.57084      2.45265        -0.000422      0.002519     -0.001344
      4.88942      1.80217      2.92064         0.003023      0.002683      0.005066
      2.24599      3.78024      2.06704        -0.001472      0.004224      0.005167
      3.34756     10.07197      4.00068         0.002587     -0.003295      0.003635
      7.25957      2.92954      0.60209         0.002071     -0.010660     -0.008060
      3.97568      2.83415      0.84849        -0.000788     -0.001890     -0.005022
      7.19874      0.76972      1.87102        -0.000265      0.005939     -0.000450
      5.09690      5.92317      4.74460        -0.005255     -0.000929      0.002820
 -----------------------------------------------------------------------------------
    total drift:                                0.004279      0.008527     -0.003961
```

Its 14 atoms have −161.8757 eV, or −11.56255 eV each, and its largest force is 0.016 eV/Å. Those leftover forces are taken off the slab's, and the work that they do is added back to its energy, so that only the face moves the atoms.

The slab's point 1:

```
       N       E                     dE             d eps       ncg     rms          rms(c)
DAV:   1    -0.484222700800E+03   -0.48422E+03   -0.14337E-05  2816   0.514E-02    0.270E-01
DAV:   2    -0.484223124804E+03   -0.42400E-03   -0.50422E-04  5168   0.269E-01    0.455E-01
DAV:   3    -0.484222233836E+03    0.89097E-03   -0.52757E-04  5320   0.178E-01    0.190E-01
DAV:   4    -0.484222306696E+03   -0.72860E-04   -0.11637E-03  5912   0.226E-01    0.171E-01
DAV:   5    -0.484222214646E+03    0.92050E-04   -0.52316E-04  5704   0.958E-02    0.653E-02
DAV:   6    -0.484222246871E+03   -0.32224E-04   -0.71984E-05  4264   0.591E-02    0.484E-02
DAV:   7    -0.484222265369E+03   -0.18498E-04   -0.13317E-05  2704   0.450E-02    0.212E-02
DAV:   8    -0.484222289330E+03   -0.23962E-04   -0.18859E-05  2744   0.408E-02    0.590E-03
DAV:   9    -0.484222300472E+03   -0.11141E-04   -0.10106E-05  2512   0.464E-02
   1 F= -.48422230E+03 E0= -.48421971E+03  d E =-.517183E-02

  FREE ENERGIE OF THE ION-ELECTRON SYSTEM (eV)
  ---------------------------------------------------
  free  energy   TOTEN  =      -484.22230047 eV

  energy  without entropy=     -484.21712864  energy(sigma->0) =     -484.21971456

 dipolmoment           0.000000      0.000000     -0.770281 electrons x Angstroem

 POSITION                                       TOTAL-FORCE (eV/Angst)
 -----------------------------------------------------------------------------------
      5.62119      9.25229     13.31233         0.016116      0.095745     -0.156361
      5.65207      1.28689     19.11385         0.011340      0.068382     -0.158272
      0.79621      3.29708     24.81155        -0.003776     -0.004754      0.034533
      2.87933      3.36689      7.40209         0.005324     -0.017994      0.011922
      7.45179      5.10530      9.87057        -0.070200      0.011019      0.039696
      4.17306      6.34841      9.17798         0.047310      0.080609      0.016709
      5.54711      2.10855      9.88448         0.007848     -0.002631      0.011136
      4.36056      9.36634     11.26081         0.024927     -0.036655      0.051639
      7.70433      8.41920     12.05166        -0.046866     -0.064735      0.045985
      2.24593      3.74390     12.67869        -0.046668      0.081606      0.112778
      5.42214      5.57084     12.94152        -0.039356      0.037580      0.220914
      4.88942      1.80217     13.40951         0.069996     -0.119107      0.209100
      1.55312      0.46679     14.48954         0.017589     -0.086468      0.102713
      2.75311      6.52971     15.30607        -0.015277     -0.061852      0.098409
      6.08611      8.07624     15.41626         0.019533     -0.058026      0.083211
      0.76262      3.59878     15.68829        -0.033633      0.027940      0.068698
      4.40131      1.43126     17.07028        -0.018691      0.000585      0.111725
      1.14134      0.42590     17.93957        -0.021171     -0.021931      0.069274
      4.07131      5.42002     18.35743        -0.028382      0.048449      0.069824
      7.24746      7.21062     18.74304        -0.009801      0.036565      0.154392
      6.71473      3.44195     19.21103         0.004098     -0.040444      0.151005
      3.37844      2.10657     20.29106         0.049171      0.000438      0.252515
      4.55948      8.20163     21.06917         0.026748     -0.041063      0.033188
      6.13003      0.14279     21.22727        -0.025570     -0.094028      0.066874
      2.56556      5.29380     21.53654        -0.017188      0.014073      0.058202
      6.10331      3.09921     22.89887        -0.042620      0.057159      0.005432
      2.85347      2.23695     24.00570         0.034456      0.022360     -0.009829
      5.87181      7.23035     24.15461         0.008265     -0.031369     -0.041513
      1.92082      5.31414     25.11111         0.073532      0.028227     -0.030356
      5.30499      3.89709     26.16122        -0.046092      0.032658     -0.077350
      0.62919      2.98972     11.19413        -0.023161     -0.000604     -0.040224
      3.95390      2.89887     11.37796         0.066790     -0.014856     -0.025118
      2.47628      4.56932     16.89247        -0.020879      0.004643     -0.071234
      5.80100      4.47393     17.13888         0.013301     -0.014050     -0.089056
      4.28470      6.31124     22.70449         0.060933      0.056402     -0.038661
      7.61705      6.23602     22.97459        -0.050179     -0.041903      0.029727
      3.10692      4.31869      9.50466        -0.000897     -0.041802     -0.227613
      0.60701      0.76106     12.34419        -0.036211      0.120345     -0.238537
      5.09690      5.92317     15.23347         0.041500      0.025405     -0.371211
      2.41545      2.40950     18.16140        -0.014029      0.036553     -0.338844
      6.91081      7.60379     21.01846         0.010663      0.070162     -0.279720
      4.21571      4.20493     24.05096         0.001207     -0.162633      0.084298
 -----------------------------------------------------------------------------------
    total drift:                                0.021052      0.002570      0.010048
```

For each point the relaxation's driver returned the following. Its force is the largest on a free atom, after the crystal's are taken off.

| Point | Energy (eV) | Work added back (eV) | Largest force (eV/Å) | Surface energy (J/m²) | Expected further fall (J/m²) | Electronic cycles |
| --- | --- | --- | --- | --- | --- | --- |
| 1 | −484.2197 | 0.0020 | 0.292 | 0.1779 | 0.0026 | 9 |

At the lowest point, γ = (E_slab + W − N e_crystal)/2A = (−484.2197 + (0.0020) − 42 × (−11.56255))/(2 × 63.48) = 0.01110 eV/Å², or 0.178 J/m². PET-MAD gave 0.145. The largest force on a held atom is 0.37 eV/Å. No step was taken in DFT, so this is its energy at PET-MAD's geometry, and a step is expected to gain 0.0026 J/m².

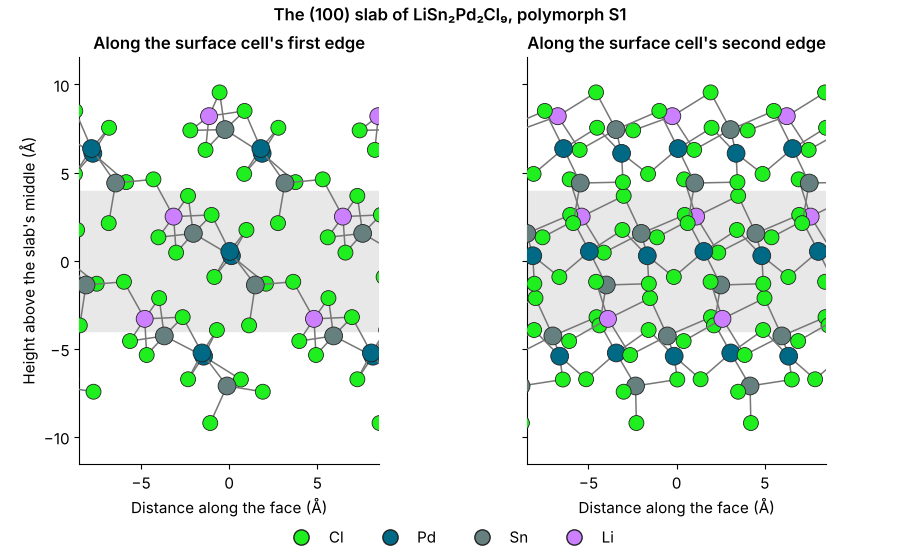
The (100) slab as PET-MAD relaxed it, seen edge on from two directions, with vacuum above and below. The grey band spans the atoms that were held where the crystal has them.

The crystal has a gap of 1.39 eV, but this slab has only 0.05 eV, from −1.768 to −1.715 eV. The vacuum levels of its two sides differ by 2.20 eV, so it is polar, and charge can cross it by an amount that depends on the thickness. PET-MAD has no long-range field and can't test that, so this γ is rough and has no error bar.

Once relaxed it has Cl outermost. The atom that moved most is Cl 4, by 0.95 Å. The atoms are numbered in the order of VASP's output. In the table x and y lie in the face and z is the height above the slab's middle, all in Å. The move is from the atom's place in the crystal, and a positive outward move is away from the middle. Neighbours are counted out to the bonds' cutoffs.

| Atom | x | y | z | Move | Outward | Neighbours in the crystal, as cut and relaxed |
| --- | --- | --- | --- | --- | --- | --- |
| Li 1 | 5.621 | 9.252 | −3.304 | held |  | 5, 5, 5 |
| Li 2 | 5.652 | 1.287 | 2.498 | held |  | 5, 5, 5 |
| Li 3 | 0.796 | 3.297 | 8.195 | 0.391 | −0.104 | 5, 4, 4 |
| Cl 4 | 2.879 | 3.367 | −9.214 | 0.950 | −0.262 | 1, 1, 1 |
| Cl 5 | 0.843 | 5.105 | −6.746 | 0.433 | −0.366 | 2, 2, 2 |
| Cl 6 | 4.173 | 6.348 | −7.438 | 0.454 | +0.437 | 2, 1, 1 |
| Cl 7 | 5.547 | 2.109 | −6.732 | 0.150 | +0.002 | 2, 2, 2 |
| Cl 8 | 4.361 | 9.366 | −5.355 | 0.033 | +0.008 | 2, 2, 2 |
| Cl 9 | 7.704 | 8.419 | −4.565 | 0.092 | +0.086 | 2, 2, 2 |
| Cl 10 | 2.246 | 3.744 | −3.938 | 0.128 | −0.123 | 2, 2, 2 |
| Cl 11 | 5.422 | 5.571 | −3.675 | held |  | 1, 1, 1 |
| Cl 12 | 4.889 | 1.802 | −3.207 | held |  | 3, 3, 3 |
| Cl 13 | 1.553 | 0.467 | −2.127 | held |  | 2, 2, 2 |
| Cl 14 | 2.753 | 6.530 | −1.310 | held |  | 2, 2, 2 |
| Cl 15 | 6.086 | 8.076 | −1.200 | held |  | 2, 2, 2 |
| Cl 16 | 0.763 | 3.599 | −0.928 | held |  | 2, 2, 2 |
| Cl 17 | 4.401 | 1.431 | 0.454 | held |  | 2, 2, 2 |
| Cl 18 | 1.141 | 0.426 | 1.323 | held |  | 2, 2, 2 |
| Cl 19 | 4.071 | 5.420 | 1.741 | held |  | 2, 2, 2 |
| Cl 20 | 7.247 | 7.211 | 2.127 | held |  | 1, 1, 1 |
| Cl 21 | 6.715 | 3.442 | 2.595 | held |  | 3, 3, 3 |
| Cl 22 | 3.378 | 2.107 | 3.675 | held |  | 2, 2, 2 |
| Cl 23 | 4.559 | 8.202 | 4.453 | 0.054 | −0.038 | 2, 2, 2 |
| Cl 24 | 6.130 | 0.143 | 4.611 | 0.036 | +0.009 | 2, 2, 2 |
| Cl 25 | 2.566 | 5.294 | 4.920 | 0.076 | +0.047 | 2, 2, 2 |
| Cl 26 | 6.103 | 3.099 | 6.283 | 0.129 | +0.027 | 2, 2, 2 |
| Cl 27 | 2.853 | 2.237 | 7.389 | 0.335 | +0.265 | 2, 2, 2 |
| Cl 28 | 5.872 | 7.230 | 7.538 | 0.172 | −0.004 | 2, 2, 2 |
| Cl 29 | 1.921 | 5.314 | 8.495 | 0.253 | +0.099 | 3, 3, 3 |
| Cl 30 | 5.305 | 3.897 | 9.545 | 0.194 | +0.069 | 2, 2, 2 |
| Pd 31 | 0.629 | 2.990 | −5.422 | 0.121 | −0.103 | 4, 4, 4 |
| Pd 32 | 3.954 | 2.899 | −5.238 | 0.079 | −0.041 | 4, 4, 4 |
| Pd 33 | 2.476 | 4.569 | 0.276 | held |  | 4, 4, 4 |
| Pd 34 | 5.801 | 4.474 | 0.523 | held |  | 4, 4, 4 |
| Pd 35 | 4.285 | 6.311 | 6.088 | 0.104 | +0.010 | 4, 4, 4 |
| Pd 36 | 7.617 | 6.236 | 6.358 | 0.127 | +0.034 | 4, 4, 4 |
| Sn 37 | 3.107 | 4.319 | −7.112 | 0.183 | −0.073 | 4, 4, 4 |
| Sn 38 | 0.607 | 0.761 | −4.272 | 0.025 | +0.016 | 5, 5, 5 |
| Sn 39 | 5.097 | 5.923 | −1.383 | held |  | 4, 4, 4 |
| Sn 40 | 2.415 | 2.409 | 1.545 | held |  | 5, 5, 5 |
| Sn 41 | 6.911 | 7.604 | 4.402 | 0.046 | −0.017 | 4, 4, 4 |
| Sn 42 | 4.216 | 4.205 | 7.435 | 0.181 | +0.088 | 5, 5, 5 |

These are the cut slab's bonds that have an atom within 2 Å of the outermost ones, with the same pairs of atoms after relaxing.

| Bond | Count | Mean and range as cut (Å) | Relaxed (Å) |
| --- | --- | --- | --- |
| Li–Cl | 4 | 2.512 (2.40 to 2.69) | 2.417 (2.32 to 2.57) |
| Pd–Cl | 1 | 2.489 (2.49) | 2.499 (2.50) |
| Sn–Cl | 4 | 2.453 (2.34 to 2.74) | 2.448 (2.32 to 2.76) |

### What the slabs give

| Face | DFT (J/m²) | PET-MAD (J/m²) | Ratio | 2γ in DFT (meV/Å²) |
| --- | --- | --- | --- | --- |
| (101) | 0.097 | 0.090 | 1.08 | 12.1 |
| (001) | 0.168 | 0.139 | 1.21 | 21.0 |
| (100) | 0.178 | 0.145 | 1.22 | 22.2 |

The errors of (101) in J/m² are 0.000 for further relaxation, 0.000 for the thickness and 0.000 for the mesh, which combine as √(0.000² + 0.000² + 0.000²) = 0.000 (rounded up to 0.01). The mesh's was found on (001), and is taken for every face. The error bars cover further relaxation, the thickness and the mesh. They don't cover the functional's own error.

The least work that parts the crystal along (101) is that of making two faces, 2γ = 0.194 J/m². A real crack takes more. Since that cut breaks no bond of the first shells, it is also the energy of peeling thick flakes apart there.

### Result

Of the 3 faces calculated in r²SCAN+rVV10, the lowest is (101) at 0.10 ± 0.01 J/m², with Cl outermost. Its cut breaks no bond of the crystal's first shells. Making two such faces takes 2γ = 0.19 J/m², or 12 meV/Å². Next come (001) at roughly 0.17 and (100) at roughly 0.18 J/m². PET-MAD gives 0.09, 0.14 and 0.15 for these. The error bars cover further relaxation, the thickness and the mesh. They don't cover the functional's own error. In PET-MAD the 11 faces run from 0.09 to 0.38 J/m².

By PET-MAD's energies the equilibrium crystal has the most area on (101) (42% of its area), (001) (25%) and (100) (9%), with a mean of 0.15 J/m².

### Limits

The faces are clean, in vacuum and at 0 K, and have the crystal's own composition. A rearrangement that one shake missed, a reconstruction in a larger cell, another termination or adsorbed molecules could lower them. The relaxation of (100) ended with forces of up to 0.29 eV/Å. Its next step was expected to gain 0.003 J/m², and later ones could gain more. (100) has one DFT point, at PET-MAD's geometry. The two sides of (101) differ, so its energy is their mean. The two sides of (001) differ, so its energy is their mean. The two sides of (100) differ, so its energy is their mean. In PET-MAD an atom moves over 2 Å on (110), (0 1 −1) and (113), which may be a reaction. DFT didn't check that, and the ranking depends on it. The (001) slab is polar and has lost the crystal's gap, so its γ may change with the thickness, and a real face would probably reconstruct or take up ions. The (100) slab is polar and has lost the crystal's gap, so its γ may change with the thickness, and a real face would probably reconstruct or take up ions.

Further known sources of error: forms, sites, paths or phases that the search missed.
